# Simulated properties of K2Rb2AgHgAs6S18, polymorph F1 (part 4 of 5)

The nominal charges in K2Rb2AgHgAs6S18 are K +1, Rb +1, Ag +1, Hg +1, As +5 and S -2. A structure search gave the polymorphs and their orderings their names. “The learned potential” is the interatomic potential of that search. PET-MAD and PET-OMat are open learned potentials, and are named wherever they're used. Our DFT code, like VASP, is a plane-wave DFT code. These logs supplement a report on the compound, whose other calculations supply the inputs that aren't derived here.

F1-1, one ordering of polymorph F1, as relaxed in r²SCAN+rVV10 with no U, in fractional coordinates:
P1; a 7.162, b 14.943, c 15.328, α 92.8, β 93.2, γ 101.4
K 0.239 0.969 0.879
K 0.019 0.575 0.701
K 0.675 0.770 0.289
K 0.072 0.591 0.153
Rb 0.885 0.126 0.257
Rb 0.801 0.226 0.753
Rb 0.503 0.402 0.163
Rb 0.610 0.778 0.821
Ag 0.884 0.974 0.715
Ag 0.343 0.907 0.338
Hg 0.409 0.414 0.648
Hg 0.333 0.458 0.378
As 0.297 0.001 0.122
As 0.206 0.002 0.551
As 0.706 0.912 0.530
As 0.748 0.048 0.945
As 0.945 0.310 0.050
As 0.879 0.390 0.493
As 0.361 0.261 0.486
As 0.373 0.344 0.877
As 0.601 0.605 0.987
As 0.522 0.647 0.584
As 0.128 0.667 0.392
As 0.086 0.747 0.987
S 0.646 0.007 0.806
S 0.344 0.054 0.257
S 0.567 0.160 0.946
S 0.400 0.828 0.003
S 0.688 0.960 0.398
S 0.184 0.943 0.679
S 0.352 0.756 0.624
S 0.398 0.828 0.512
S 0.460 0.881 0.131
S 0.508 0.091 0.578
S 0.649 0.220 0.070
S 0.526 0.148 0.458
S 0.307 0.282 0.743
S 0.997 0.363 0.184
S 0.205 0.460 0.868
S 0.043 0.138 0.926
S 0.348 0.299 0.348
S 0.764 0.385 0.624
S 0.034 0.115 0.586
S 0.050 0.184 0.473
S 0.119 0.192 0.052
S 0.180 0.471 0.533
S 0.291 0.521 0.991
S 0.346 0.604 0.321
S 0.080 0.747 0.846
S 0.638 0.626 0.126
S 0.927 0.869 0.003
S 0.676 0.422 0.856
S 0.109 0.767 0.292
S 0.513 0.582 0.711
S 0.752 0.518 0.464
S 0.845 0.562 0.346
S 0.755 0.482 0.980
S 0.822 0.735 0.619
S 0.989 0.919 0.131
S 0.873 0.796 0.503
Rb has 8 or 9 S at 3.21–3.98 Å; K has 7 or 8 S at 3.07–3.68 Å; Ag has 2 or 3 S at 2.38–2.58 Å; Hg has 3 or 4 S at 2.38–2.71 Å; As has 3 S at 2.14–2.36 Å; S–S contacts of 2.05–2.08 Å.
By those neighbours, the Rb polyhedra share corners, edges and faces with one another and form chains; the K polyhedra share corners and faces with one another and form chains; no two Ag share an anion; the Hg polyhedra share corners with one another and form isolated groups; no two As share an anion. All the bonds between cations and anions together form sheets.

F1-16, an ordering of polymorph F1, as relaxed in r²SCAN+rVV10 with no U, in fractional coordinates:
P1; a 7.193, b 14.941, c 15.321, α 92.3, β 92.1, γ 102.1
K 0.238 0.973 0.877
K 0.813 0.223 0.752
K 0.475 0.390 0.151
K 0.682 0.776 0.283
Rb 0.875 0.127 0.257
Rb 0.013 0.570 0.703
Rb 0.606 0.777 0.822
Rb 0.073 0.589 0.157
Ag 0.887 0.976 0.714
Ag 0.346 0.911 0.342
Hg 0.424 0.413 0.647
Hg 0.345 0.462 0.375
As 0.288 0.002 0.123
As 0.215 0.005 0.549
As 0.707 0.917 0.530
As 0.744 0.048 0.943
As 0.938 0.309 0.050
As 0.892 0.386 0.494
As 0.369 0.265 0.480
As 0.376 0.337 0.874
As 0.593 0.597 0.989
As 0.531 0.649 0.584
As 0.129 0.672 0.401
As 0.077 0.751 0.987
S 0.647 0.011 0.804
S 0.334 0.055 0.256
S 0.567 0.161 0.945
S 0.391 0.831 0.003
S 0.689 0.963 0.397
S 0.187 0.946 0.677
S 0.356 0.755 0.627
S 0.401 0.829 0.514
S 0.446 0.882 0.130
S 0.514 0.097 0.575
S 0.640 0.217 0.070
S 0.535 0.153 0.454
S 0.312 0.278 0.741
S 0.990 0.356 0.185
S 0.208 0.451 0.866
S 0.039 0.140 0.923
S 0.361 0.305 0.342
S 0.765 0.369 0.623
S 0.040 0.117 0.582
S 0.060 0.185 0.467
S 0.109 0.191 0.050
S 0.191 0.468 0.533
S 0.285 0.510 0.989
S 0.356 0.614 0.331
S 0.076 0.752 0.846
S 0.608 0.611 0.130
S 0.920 0.872 0.004
S 0.680 0.418 0.856
S 0.111 0.770 0.299
S 0.522 0.580 0.710
S 0.759 0.514 0.472
S 0.852 0.565 0.355
S 0.748 0.475 0.981
S 0.826 0.740 0.619
S 0.978 0.920 0.133
S 0.877 0.803 0.502
Rb has 8 or 10 S at 3.24–4.06 Å; K has 7 or 8 S at 3.07–3.87 Å (uncounted ones from 3.80); Ag has 2 or 3 S at 2.38–2.58 Å; Hg has 3 or 4 S at 2.37–2.71 Å; As has 3 S at 2.15–2.35 Å; S–S contacts of 2.05–2.08 Å.
By those neighbours, the Rb polyhedra share corners and faces with one another and form chains; the K polyhedra share corners and edges with one another and form chains; no two Ag share an anion; the Hg polyhedra share corners with one another and form isolated groups; no two As share an anion. All the bonds between cations and anions together form sheets.

A calculation below may use another cell or other axes, or relax the structure again.

## Thermal expansion and heat capacity of polymorph F1

The phonons here are calculated in the learned interatomic potential that was used for the structure search.

A harmonic crystal doesn't expand. A real one does because its frequencies change with strain, so that straining it can lower the phonons' free energy at the cost of some elastic energy. Two routes are taken. The first expands to first order about the static structure, which gives every direction. The second finds the least of the free energy over several volumes, which also gives the bulk modulus against temperature, but it keeps the static shape of the cell at each volume. Neither includes the change of frequency that the phonons' own amplitudes bring.

Polymorph F1 is an ensemble of orderings. The values are for ordering F1-1 (P1, 60 atoms) and ordering F1-16 (P1, 60 atoms), which stand for 80% and 20% of its weight at 300 K, each for itself and for any uncalculated orderings that are assigned to it. Its values are their averages with those weights, scaled to add up to one, at every temperature, and a spread is their weighted standard deviation. Each is a periodic ordering, so disorder within a crystal isn't included.

### Ordering F1-1

The ordering (P1, 60 atoms) was taken from DFT and relaxed again in the learned potential, since phonons need a structure at rest in the forces that are used. Its volume went from 26.706 to 26.338 Å³ per atom, a change of −1.4%, and the furthest that an atom moved within the cell was 0.094 Å. The conventional cell is then a = 7.057, b = 14.892 and c = 15.404 Å, with α = 92.6°, β = 93.4° and γ = 101.6°.

The force constants come from moving each of the 60 atoms of the primitive cell by ±0.02 Å along three axes, in a supercell of 1680 atoms whose shortest repeat is 36.7 Å. On a mesh of 10×6×4 wave vectors, which avoids Γ, the frequencies reach 15.03 THz and average 5.73 THz. The lowest is 0.10 THz, so none is imaginary.

The mesh's modes are spread as follows, per atom of the crystal. Each mode is divided among the elements by their shares of its kinetic energy.

| Frequency (THz) | All | S | K | As | Rb | Ag | Hg |
| --- | --- | --- | --- | --- | --- | --- | --- |
| 0.00 to 0.50 | 0.0200 | 0.0070 | 0.0011 | 0.0053 | 0.0026 | 0.0014 | 0.0026 |
| 0.50 to 1.00 | 0.1582 | 0.0463 | 0.0069 | 0.0311 | 0.0226 | 0.0212 | 0.0300 |
| 1.00 to 1.50 | 0.2603 | 0.0735 | 0.0105 | 0.0560 | 0.0603 | 0.0294 | 0.0305 |
| 1.50 to 2.00 | 0.2382 | 0.0824 | 0.0177 | 0.0648 | 0.0445 | 0.0157 | 0.0131 |
| 2.00 to 2.51 | 0.2122 | 0.0860 | 0.0304 | 0.0493 | 0.0314 | 0.0087 | 0.0065 |
| 2.51 to 3.01 | 0.1938 | 0.0879 | 0.0239 | 0.0473 | 0.0231 | 0.0068 | 0.0048 |
| 3.01 to 3.51 | 0.1956 | 0.0908 | 0.0315 | 0.0576 | 0.0096 | 0.0032 | 0.0028 |
| 3.51 to 4.01 | 0.1725 | 0.0951 | 0.0259 | 0.0460 | 0.0025 | 0.0018 | 0.0011 |
| 4.01 to 4.51 | 0.1162 | 0.0823 | 0.0155 | 0.0154 | 0.0012 | 0.0008 | 0.0010 |
| 4.51 to 5.01 | 0.1300 | 0.0910 | 0.0226 | 0.0134 | 0.0006 | 0.0012 | 0.0013 |
| 5.01 to 5.51 | 0.1267 | 0.1061 | 0.0067 | 0.0120 | 0.0007 | 0.0007 | 0.0004 |
| 5.51 to 6.01 | 0.0867 | 0.0733 | 0.0037 | 0.0081 | 0.0004 | 0.0005 | 0.0006 |
| 6.01 to 6.51 | 0.0897 | 0.0758 | 0.0018 | 0.0098 | 0.0002 | 0.0019 | 0.0002 |
| 6.51 to 7.01 | 0.0833 | 0.0658 | 0.0009 | 0.0158 | 0.0001 | 0.0002 | 0.0006 |
| 7.01 to 7.52 | 0.0033 | 0.0030 | 0.0000 | 0.0002 | 0.0000 | 0.0000 | 0.0001 |
| 7.52 to 8.02 | 0.0553 | 0.0492 | 0.0003 | 0.0022 | 0.0001 | 0.0017 | 0.0018 |
| 8.02 to 8.52 | 0.0247 | 0.0225 | 0.0003 | 0.0015 | 0.0001 | 0.0002 | 0.0002 |
| 8.52 to 9.02 | 0.0167 | 0.0119 | 0.0000 | 0.0010 | 0.0000 | 0.0038 | 0.0000 |
| 9.02 to 9.52 | 0.0167 | 0.0153 | 0.0000 | 0.0005 | 0.0000 | 0.0002 | 0.0006 |
| 9.52 to 10.02 | 0.0597 | 0.0422 | 0.0000 | 0.0174 | 0.0000 | 0.0001 | 0.0000 |
| 10.02 to 10.52 | 0.0903 | 0.0662 | 0.0001 | 0.0223 | 0.0000 | 0.0001 | 0.0015 |
| 10.52 to 11.02 | 0.1733 | 0.1282 | 0.0001 | 0.0448 | 0.0000 | 0.0001 | 0.0002 |
| 11.02 to 11.52 | 0.0933 | 0.0699 | 0.0000 | 0.0233 | 0.0000 | 0.0001 | 0.0000 |
| 11.52 to 12.02 | 0.0333 | 0.0240 | 0.0000 | 0.0093 | 0.0000 | 0.0000 | 0.0000 |
| 12.02 to 12.53 | 0.0667 | 0.0492 | 0.0000 | 0.0173 | 0.0000 | 0.0002 | 0.0000 |
| 12.53 to 13.03 | 0.0451 | 0.0327 | 0.0000 | 0.0124 | 0.0000 | 0.0000 | 0.0000 |
| 13.03 to 13.53 | 0.0542 | 0.0391 | 0.0000 | 0.0151 | 0.0000 | 0.0000 | 0.0000 |
| 13.53 to 14.03 | 0.0007 | 0.0005 | 0.0000 | 0.0002 | 0.0000 | 0.0000 | 0.0000 |
| 14.03 to 14.53 | 0.0167 | 0.0165 | 0.0000 | 0.0001 | 0.0000 | 0.0000 | 0.0000 |
| 14.53 to 15.03 | 0.1667 | 0.1661 | 0.0000 | 0.0005 | 0.0000 | 0.0000 | 0.0000 |

#### Heat capacity and entropy

With x = hν/kT, a mode adds k·x²eˣ/(eˣ − 1)² to the heat capacity, k[x/(eˣ − 1) − ln(1 − e⁻ˣ)] to the entropy, and hν/2 + kT ln(1 − e⁻ˣ) to the free energy. These are averaged over the mesh, and given per atom. The mean square frequency is 51.27 THz², which corresponds to a Debye temperature of (h/k)·√(5⟨ν²⟩/3) = 444 K.

| T (K) | Free energy (meV) | Energy (meV) | Entropy (k) | Cv (k) | Cv (J/(g K)) |
| --- | --- | --- | --- | --- | --- |
| 0 | 35.53 | 35.53 | 0.0000 | 0.0000 | 0.0000 |
| 30 | 35.18 | 36.21 | 0.3966 | 0.6592 | 0.1038 |
| 40 | 34.75 | 36.89 | 0.6210 | 0.9062 | 0.1427 |
| 50 | 34.11 | 37.76 | 0.8464 | 1.1165 | 0.1758 |
| 75 | 31.71 | 40.63 | 1.3800 | 1.5179 | 0.2390 |
| 100 | 28.21 | 44.22 | 1.8586 | 1.8104 | 0.2851 |
| 125 | 23.73 | 48.38 | 2.2880 | 2.0376 | 0.3208 |
| 150 | 18.38 | 52.97 | 2.6759 | 2.2161 | 0.3489 |
| 200 | 5.35 | 63.10 | 3.3505 | 2.4656 | 0.3882 |
| 250 | −10.34 | 74.08 | 3.9187 | 2.6204 | 0.4126 |
| 300 | −28.30 | 85.60 | 4.4058 | 2.7196 | 0.4282 |
| 350 | −48.22 | 97.47 | 4.8303 | 2.7857 | 0.4386 |
| 400 | −69.85 | 109.58 | 5.2055 | 2.8316 | 0.4458 |
| 450 | −93.02 | 121.85 | 5.5410 | 2.8644 | 0.4510 |
| 500 | −117.56 | 134.25 | 5.8441 | 2.8887 | 0.4548 |
| 600 | −170.26 | 159.29 | 6.3739 | 2.9213 | 0.4600 |
| 700 | −227.18 | 184.56 | 6.8259 | 2.9416 | 0.4632 |
| 800 | −287.74 | 209.97 | 7.2196 | 2.9549 | 0.4653 |
| 900 | −351.48 | 235.48 | 7.5682 | 2.9642 | 0.4667 |
| 1000 | −418.07 | 261.05 | 7.8809 | 2.9709 | 0.4678 |

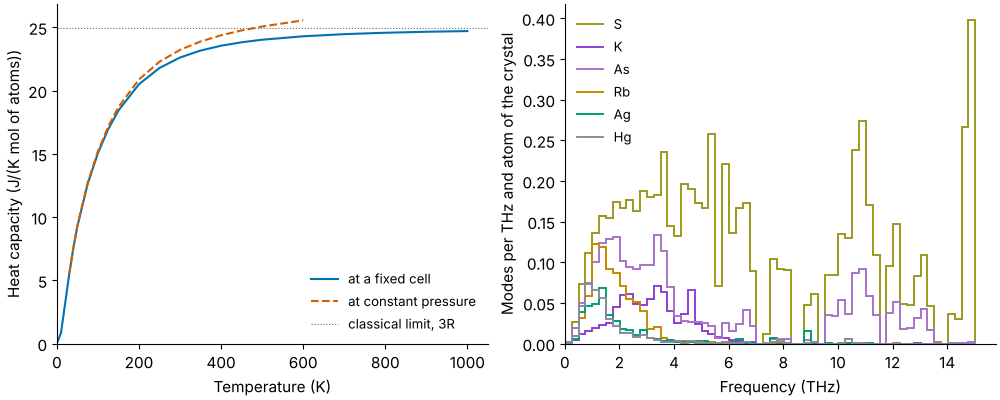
The lattice's heat capacity in ordering F1-1 (left), and the density of the phonons from which it comes, divided among the elements by their shares of each mode's kinetic energy (right). The curve at constant pressure ends before the strain from warming passes 1.7% in the mean or 3% in one direction.

#### Stiffness

The cell was strained by ±0.6% in each of the six Voigt directions, with shears as engineering strains, and its atoms were relaxed each time. x, y and z are the Cartesian axes in which the conventional cell's unit vectors are a = (1.000, 0.000, 0.000), b = (−0.201, 0.980, 0.000), c = (−0.060, −0.058, 0.996). Stresses are in GPa, and positive in tension.

| Strain | xx | yy | zz | yz | xz | xy | Energy (meV/atom) | Largest shift (Å) |
| --- | --- | --- | --- | --- | --- | --- | --- | --- |
| +xx | 0.142 | 0.068 | 0.065 | −0.001 | 0.008 | 0.006 | 0.071 | 0.026 |
| −xx | −0.152 | −0.071 | −0.069 | 0.000 | −0.009 | −0.006 | 0.075 | 0.028 |
| +yy | 0.067 | 0.144 | 0.064 | −0.018 | −0.004 | −0.014 | 0.073 | 0.032 |
| −yy | −0.072 | −0.151 | −0.069 | 0.018 | 0.005 | 0.016 | 0.075 | 0.032 |
| +zz | 0.066 | 0.064 | 0.130 | 0.000 | 0.004 | 0.009 | 0.066 | 0.030 |
| −zz | −0.069 | −0.069 | −0.138 | −0.002 | −0.005 | −0.008 | 0.068 | 0.031 |
| +yz | 0.000 | −0.019 | 0.000 | 0.051 | 0.003 | 0.004 | 0.026 | 0.023 |
| −yz | 0.000 | 0.017 | −0.003 | −0.052 | −0.003 | −0.004 | 0.026 | 0.024 |
| +xz | 0.008 | −0.005 | 0.005 | 0.003 | 0.032 | 0.004 | 0.017 | 0.022 |
| −xz | −0.009 | 0.004 | −0.005 | −0.003 | −0.031 | −0.004 | 0.017 | 0.019 |
| +xy | 0.005 | −0.016 | 0.008 | 0.004 | 0.004 | 0.044 | 0.023 | 0.021 |
| −xy | −0.006 | 0.014 | −0.008 | −0.004 | −0.004 | −0.043 | 0.022 | 0.019 |

Each column of the stiffness is the difference between two such stresses over 0.012. So C₁₁ = (0.142 − (−0.152))/0.012 = 24.5 GPa. Making the matrix symmetric and giving it the relaxed structure's symmetry changes no entry by more than 0.1 GPa.

| C (GPa) | xx | yy | zz | yz | xz | xy |
| --- | --- | --- | --- | --- | --- | --- |
| xx | 24.5 | 11.6 | 11.2 | 0.0 | 1.4 | 0.9 |
| yy | 11.6 | 24.6 | 11.1 | −3.0 | −0.8 | −2.5 |
| zz | 11.2 | 11.1 | 22.4 | 0.2 | 0.8 | 1.4 |
| yz | 0.0 | −3.0 | 0.2 | 8.6 | 0.6 | 0.7 |
| xz | 1.4 | −0.8 | 0.8 | 0.6 | 5.3 | 0.7 |
| xy | 0.9 | −2.5 | 1.4 | 0.7 | 0.7 | 7.3 |

Its least eigenvalue is 4.9 GPa, so it resists every strain. Its inverse is the compliance S, and one over the sum of S's upper left nine entries is the static bulk modulus under even pressure, 15.3 GPa.

#### Grüneisen parameters

The force constants were calculated again in each of the twelve strained cells. A mode with eigenvector e and angular frequency ω then has γᵢ = −⟨e|∂D/∂εᵢ|e⟩/(2ω²) = −∂ln ω/∂εᵢ, where D is the dynamical matrix, and its volume parameter is the mean of γ along x, y and z. The optical modes at Γ are these. Modes within 0.005 THz share their mean. No separate long-range electric term is added to the phonons, so the splitting of longitudinal from transverse optical modes is missing at Γ and rough near it.

| Mode | THz | Mostly | γ xx | γ yy | γ zz | γ volume |
| --- | --- | --- | --- | --- | --- | --- |
| 4 | 0.57 | S 27% | 4.10 | 3.46 | 3.55 | 3.70 |
| 5 | 0.68 | Ag 26% | −0.88 | 2.15 | 3.96 | 1.74 |
| 6 | 0.73 | S 33% | 2.01 | 1.39 | 0.72 | 1.37 |
| 7 | 0.80 | S 31% | 3.16 | 1.36 | 1.08 | 1.86 |
| 8 | 0.80 | S 33% | 3.16 | 1.36 | 1.08 | 1.86 |
| 9 | 0.88 | S 24% | −1.55 | 1.33 | 2.96 | 0.91 |
| 10 | 0.90 | Hg 32% | 3.25 | 1.23 | −0.32 | 1.39 |
| 11 | 0.93 | S 31% | 2.99 | 2.42 | 0.18 | 1.86 |
| 12 | 0.97 | S 32% | 2.50 | 1.42 | 1.72 | 1.88 |
| 13 | 0.99 | S 29% | 2.22 | 2.08 | 2.06 | 2.12 |
| 14 | 1.05 | S 33% | 0.79 | 1.36 | 1.52 | 1.23 |
| 15 | 1.07 | S 30% | −0.27 | 1.67 | 3.45 | 1.62 |
| 16 | 1.13 | S 34% | 2.55 | 1.92 | 0.53 | 1.67 |
| 17 | 1.15 | S 36% | 1.30 | 1.77 | 2.45 | 1.84 |
| 18 | 1.19 | Rb 39% | 1.63 | 1.47 | 1.86 | 1.65 |
| 19 | 1.24 | Rb 36% | 1.35 | 2.02 | 0.93 | 1.43 |
| 20 | 1.28 | S 23% | 0.82 | 1.65 | 1.64 | 1.37 |
| 21 | 1.30 | S 31% | 1.25 | 1.22 | 1.02 | 1.16 |
| 22 | 1.34 | Hg 30% | 1.63 | 1.43 | 1.72 | 1.59 |
| 23 | 1.37 | S 31% | 1.65 | 1.89 | 1.90 | 1.81 |
| 24 | 1.41 | S 32% | 3.06 | 1.03 | 0.63 | 1.57 |
| 25 | 1.45 | S 36% | 1.52 | 3.23 | 2.31 | 2.35 |
| 26 | 1.46 | S 30% | 1.34 | 1.67 | 1.58 | 1.53 |
| 27 | 1.50 | S 27% | 1.15 | 1.70 | 1.25 | 1.37 |
| 28 | 1.52 | S 28% | 1.35 | 1.59 | 1.25 | 1.40 |
| 29 | 1.55 | S 35% | 1.94 | 0.76 | 1.03 | 1.24 |
| 30 | 1.59 | S 33% | 2.84 | 2.16 | 1.56 | 2.19 |
| 31 | 1.62 | S 27% | 1.59 | 1.48 | 1.72 | 1.60 |
| 32 | 1.64 | S 34% | 1.38 | 1.53 | 2.17 | 1.69 |
| 33 | 1.68 | S 32% | 1.76 | 1.43 | 2.01 | 1.73 |
| 34 | 1.79 | Rb 35% | 2.19 | 1.78 | 2.07 | 2.01 |
| 35 | 1.79 | S 39% | 1.32 | 1.64 | 2.26 | 1.74 |
| 36 | 1.82 | S 36% | 1.46 | 1.41 | 1.59 | 1.49 |
| 37 | 1.86 | S 35% | 1.29 | 1.67 | 1.82 | 1.59 |
| 38 | 1.87 | S 39% | 1.44 | 1.57 | 2.09 | 1.70 |
| 39 | 1.89 | S 41% | 1.87 | 2.31 | 1.96 | 2.05 |
| 40 | 1.96 | S 35% | 1.81 | 2.01 | 2.42 | 2.08 |
| 41 | 1.96 | S 47% | 1.59 | 2.40 | 3.22 | 2.40 |
| 42 | 2.02 | S 37% | 1.91 | 1.81 | 1.62 | 1.78 |
| 43 | 2.05 | S 35% | 0.86 | 2.05 | 2.18 | 1.69 |
| 44 | 2.06 | K 32% | 1.84 | 1.99 | 1.81 | 1.88 |
| 45 | 2.14 | S 51% | 1.82 | 1.88 | 1.86 | 1.85 |
| 46 | 2.16 | S 44% | 1.11 | 1.09 | 1.72 | 1.31 |
| 47 | 2.18 | S 52% | 1.60 | 1.74 | 1.71 | 1.68 |
| 48 | 2.29 | S 34% | 1.08 | 2.10 | 2.06 | 1.75 |
| 49 | 2.31 | S 33% | 1.36 | 1.40 | 1.15 | 1.30 |
| 50 | 2.35 | S 39% | 1.26 | 1.97 | 2.04 | 1.76 |
| 51 | 2.38 | S 40% | 2.17 | 1.92 | 1.70 | 1.93 |
| 52 | 2.42 | S 43% | 1.64 | 1.73 | 1.82 | 1.73 |
| 53 | 2.48 | S 42% | 1.23 | 1.80 | 1.94 | 1.66 |
| 54 | 2.50 | S 35% | 1.90 | 1.65 | 2.42 | 1.99 |
| 55 | 2.56 | S 35% | 1.13 | 1.56 | 1.22 | 1.30 |
| 56 | 2.59 | S 40% | 1.11 | 1.60 | 1.70 | 1.47 |
| 57 | 2.63 | S 36% | 1.25 | 0.92 | 0.90 | 1.02 |
| 58 | 2.64 | S 37% | 1.27 | 1.50 | 1.33 | 1.37 |
| 59 | 2.67 | S 48% | 1.09 | 1.47 | 1.63 | 1.40 |
| 60 | 2.75 | S 51% | 0.98 | 1.42 | 1.04 | 1.15 |
| 61 | 2.82 | S 66% | 1.25 | 0.60 | 0.57 | 0.81 |
| 62 | 2.84 | S 56% | 1.45 | 0.49 | 0.45 | 0.80 |
| 63 | 2.87 | S 54% | 0.93 | 1.03 | 0.66 | 0.87 |
| 64 | 2.88 | S 58% | 0.87 | 0.78 | 0.71 | 0.79 |
| 65 | 2.96 | S 41% | 0.98 | 1.15 | 1.24 | 1.12 |
| 66 | 2.97 | S 47% | 1.89 | 1.35 | 1.06 | 1.43 |
| 67 | 3.04 | S 40% | 1.44 | 0.91 | 1.44 | 1.26 |
| 68 | 3.10 | S 38% | 2.22 | 0.87 | 0.71 | 1.27 |
| 69 | 3.16 | S 55% | 1.23 | 0.71 | 0.37 | 0.77 |
| 70 | 3.20 | S 49% | 0.64 | 1.72 | 0.98 | 1.11 |
| 71 | 3.22 | S 58% | 0.86 | 1.46 | 1.05 | 1.12 |
| 72 | 3.29 | S 41% | 0.80 | 1.29 | 0.66 | 0.92 |
| 73 | 3.32 | S 36% | 0.87 | 0.89 | 0.66 | 0.81 |
| 74 | 3.40 | As 37% | 1.04 | 0.89 | 0.40 | 0.78 |
| 75 | 3.42 | S 39% | 1.02 | 1.45 | 0.67 | 1.04 |
| 76 | 3.46 | S 55% | 1.12 | 0.89 | 0.75 | 0.92 |
| 77 | 3.47 | S 77% | 1.27 | 0.51 | 0.21 | 0.66 |
| 78 | 3.52 | S 48% | 1.06 | 0.79 | 0.79 | 0.88 |
| 79 | 3.54 | S 51% | 1.23 | 1.01 | 0.63 | 0.96 |
| 80 | 3.57 | S 41% | 1.09 | 1.16 | 0.75 | 1.00 |
| 81 | 3.62 | S 52% | 1.00 | 0.64 | 0.39 | 0.68 |
| 82 | 3.68 | S 45% | 0.65 | 0.51 | 0.51 | 0.56 |
| 83 | 3.73 | S 60% | 0.90 | 0.77 | 0.27 | 0.65 |
| 84 | 3.74 | S 53% | 0.98 | 0.72 | 0.62 | 0.77 |
| 85 | 3.81 | S 48% | 0.78 | 0.89 | 0.57 | 0.75 |
| 86 | 3.84 | S 51% | 0.96 | 0.69 | 0.09 | 0.58 |
| 87 | 3.98 | S 63% | 0.76 | 0.57 | 0.66 | 0.67 |
| 88 | 4.00 | S 63% | 1.04 | 0.67 | 0.60 | 0.77 |
| 89 | 4.03 | S 70% | 1.07 | 0.55 | 0.68 | 0.77 |
| 90 | 4.16 | S 66% | 0.93 | 0.65 | 1.01 | 0.86 |
| 91 | 4.21 | S 82% | 0.61 | 0.85 | 0.86 | 0.77 |
| 92 | 4.33 | S 61% | 0.77 | 1.00 | 1.01 | 0.93 |
| 93 | 4.35 | S 69% | 0.50 | 1.01 | 1.00 | 0.83 |
| 94 | 4.41 | S 82% | 0.69 | 1.87 | 0.82 | 1.12 |
| 95 | 4.53 | S 51% | 0.02 | 1.22 | 2.03 | 1.09 |
| 96 | 4.55 | S 65% | 1.40 | 1.84 | 1.19 | 1.48 |
| 97 | 4.64 | S 74% | 0.98 | 0.68 | 0.80 | 0.82 |
| 98 | 4.69 | S 57% | 1.35 | 0.82 | 0.83 | 1.00 |
| 99 | 4.76 | S 82% | 0.63 | 0.79 | 0.36 | 0.59 |
| 100 | 4.83 | S 67% | 0.69 | 1.08 | 0.76 | 0.84 |
| 101 | 4.92 | S 85% | 0.55 | 0.64 | 0.23 | 0.47 |
| 102 | 5.03 | S 73% | 0.77 | 0.86 | 0.25 | 0.63 |
| 103 | 5.10 | S 84% | 0.88 | 0.36 | 0.22 | 0.49 |
| 104 | 5.12 | S 78% | 0.55 | 0.47 | 0.27 | 0.43 |
| 105 | 5.20 | S 79% | 0.69 | 0.81 | 0.45 | 0.65 |
| 106 | 5.34 | S 83% | 0.63 | 0.66 | 0.41 | 0.57 |
| 107 | 5.36 | S 90% | 0.73 | 0.45 | 0.43 | 0.54 |
| 108 | 5.38 | S 85% | 0.83 | 0.57 | 0.64 | 0.68 |
| 109 | 5.42 | S 94% | 0.74 | −0.01 | 0.64 | 0.46 |
| 110 | 5.45 | S 82% | 1.24 | 0.41 | 0.29 | 0.64 |
| 111 | 5.67 | S 82% | 1.07 | 0.46 | 0.50 | 0.68 |
| 112 | 5.84 | S 86% | 0.32 | 0.30 | 0.52 | 0.38 |
| 113 | 5.89 | S 90% | 0.84 | 0.37 | −0.08 | 0.37 |
| 114 | 5.99 | S 85% | 0.56 | 0.20 | 0.27 | 0.34 |
| 115 | 6.06 | S 84% | 0.77 | 0.45 | 0.40 | 0.54 |
| 116 | 6.09 | S 80% | 0.75 | 0.36 | 0.36 | 0.49 |
| 117 | 6.20 | S 92% | 0.61 | 0.34 | 0.49 | 0.48 |
| 118 | 6.34 | S 86% | 0.12 | 0.40 | −0.14 | 0.13 |
| 119 | 6.40 | S 83% | 0.54 | 0.33 | 0.09 | 0.32 |
| 120 | 6.43 | S 83% | 0.67 | 0.33 | 0.12 | 0.38 |
| 121 | 6.62 | S 82% | 0.60 | 0.15 | 0.56 | 0.44 |
| 122 | 6.66 | S 76% | 0.35 | 0.09 | 0.28 | 0.24 |
| 123 | 6.77 | S 76% | 0.39 | 0.33 | 0.26 | 0.33 |
| 124 | 6.80 | S 81% | 0.40 | 0.10 | 0.34 | 0.28 |
| 125 | 6.86 | S 77% | 0.39 | 0.45 | 0.21 | 0.35 |
| 126 | 7.68 | S 88% | 0.93 | 0.27 | 0.09 | 0.43 |
| 127 | 7.72 | S 85% | 0.24 | 0.79 | −0.05 | 0.33 |
| 128 | 7.84 | S 91% | 0.02 | 0.52 | 0.19 | 0.24 |
| 129 | 8.05 | S 92% | 0.11 | 0.63 | 0.10 | 0.28 |
| 130 | 8.10 | S 91% | −0.16 | −0.06 | −0.33 | −0.19 |
| 131 | 8.94 | S 70% | −0.49 | −0.08 | −0.53 | −0.37 |
| 132 | 9.09 | S 92% | 0.27 | 0.61 | 0.16 | 0.35 |
| 133 | 9.54 | S 72% | 0.24 | −0.04 | 0.22 | 0.14 |
| 134 | 9.68 | S 68% | 0.22 | −0.10 | −0.30 | −0.06 |
| 135 | 9.91 | S 69% | 0.43 | 0.01 | −0.14 | 0.10 |
| 136 | 9.97 | S 71% | 0.40 | −0.03 | 0.05 | 0.14 |
| 137 | 10.06 | S 72% | 0.73 | −0.05 | 0.11 | 0.26 |
| 138 | 10.11 | S 71% | 0.33 | −0.10 | 0.01 | 0.08 |
| 139 | 10.18 | S 70% | 0.35 | −0.04 | −0.04 | 0.09 |
| 140 | 10.33 | S 67% | 0.14 | −0.09 | −0.08 | −0.01 |
| 141 | 10.42 | S 83% | 0.35 | 0.69 | 0.02 | 0.35 |
| 142 | 10.59 | S 67% | 0.22 | −0.07 | −0.09 | 0.02 |
| 143 | 10.63 | S 75% | 0.42 | 0.16 | 0.07 | 0.22 |
| 144 | 10.66 | S 74% | 0.44 | 0.04 | −0.02 | 0.15 |
| 145 | 10.68 | S 70% | 0.19 | 0.12 | −0.10 | 0.07 |
| 146 | 10.71 | S 69% | 0.28 | 0.05 | −0.02 | 0.10 |
| 147 | 10.78 | S 76% | 0.48 | −0.07 | 0.03 | 0.15 |
| 148 | 10.83 | S 77% | 0.37 | 0.14 | 0.10 | 0.20 |
| 149 | 10.88 | S 76% | 0.44 | 0.05 | 0.13 | 0.21 |
| 150 | 10.92 | S 77% | 0.49 | −0.01 | 0.11 | 0.20 |
| 151 | 10.96 | S 77% | 0.43 | 0.00 | 0.04 | 0.16 |
| 152 | 11.06 | S 77% | 0.39 | 0.13 | 0.03 | 0.19 |
| 153 | 11.10 | S 76% | 0.35 | 0.03 | 0.00 | 0.12 |
| 154 | 11.11 | S 70% | 0.35 | 0.34 | 0.10 | 0.27 |
| 155 | 11.29 | S 76% | 0.28 | 0.05 | 0.10 | 0.15 |
| 156 | 11.31 | S 76% | 0.22 | 0.17 | −0.01 | 0.13 |
| 157 | 11.46 | S 78% | 0.21 | 0.46 | 0.15 | 0.27 |
| 158 | 11.89 | S 72% | 0.05 | 0.25 | 0.04 | 0.11 |
| 159 | 11.96 | S 72% | 0.07 | −0.03 | 0.26 | 0.10 |
| 160 | 12.10 | S 74% | −0.03 | 0.22 | 0.17 | 0.12 |
| 161 | 12.14 | S 74% | 0.06 | 0.08 | 0.32 | 0.15 |
| 162 | 12.21 | S 74% | 0.07 | 0.23 | 0.20 | 0.17 |
| 163 | 12.31 | S 73% | 0.06 | 0.12 | 0.29 | 0.15 |
| 164 | 12.59 | S 72% | 0.16 | 0.09 | 0.37 | 0.21 |
| 165 | 12.82 | S 73% | 0.24 | 0.23 | 0.23 | 0.23 |
| 166 | 13.06 | S 72% | −0.06 | 0.21 | 0.24 | 0.13 |
| 167 | 13.07 | S 72% | −0.08 | 0.06 | 0.25 | 0.07 |
| 168 | 13.24 | S 72% | −0.08 | 0.10 | 0.35 | 0.12 |
| 169 | 13.47 | S 73% | −0.04 | 0.24 | 0.45 | 0.22 |
| 170 | 14.28 | S 99% | 0.14 | 0.21 | 0.13 | 0.16 |
| 171 | 14.58 | S 100% | 0.21 | 0.18 | 0.17 | 0.18 |
| 172 | 14.64 | S 100% | 0.23 | 0.06 | 0.17 | 0.15 |
| 173 | 14.65 | S 100% | 0.20 | 0.08 | 0.15 | 0.14 |
| 174 | 14.76 | S 100% | 0.13 | 0.32 | 0.16 | 0.20 |
| 175 | 14.85 | S 99% | 0.08 | 0.20 | 0.14 | 0.14 |
| 176 | 14.91 | S 99% | 0.24 | 0.03 | 0.11 | 0.12 |
| 177 | 14.93 | S 99% | 0.24 | 0.11 | 0.06 | 0.13 |
| 178 | 14.95 | S 100% | 0.15 | 0.11 | 0.08 | 0.11 |
| 179 | 15.01 | S 100% | 0.20 | 0.16 | 0.12 | 0.16 |
| 180 | 15.03 | S 100% | 0.19 | 0.16 | 0.11 | 0.15 |

Over the whole mesh, with the branches numbered by frequency at each wave vector:

| Branch | Range (THz) | Mean γ | Its standard deviation | Heat capacity at 300 K (k) | Mostly |
| --- | --- | --- | --- | --- | --- |
| 1 | 0.10 to 0.55 | 1.87 | 0.91 | 1.000 | S 35% |
| 2 | 0.17 to 0.62 | 2.25 | 0.58 | 0.999 | S 31% |
| 3 | 0.28 to 0.69 | 2.16 | 0.67 | 0.999 | S 30% |
| 4 | 0.55 to 0.74 | 2.21 | 0.57 | 0.999 | S 27% |
| 5 | 0.62 to 0.78 | 1.78 | 0.44 | 0.999 | S 26% |
| 6 | 0.69 to 0.82 | 1.98 | 0.49 | 0.999 | S 29% |
| 7 | 0.72 to 0.88 | 1.99 | 0.46 | 0.999 | S 30% |
| 8 | 0.78 to 0.95 | 1.86 | 0.36 | 0.998 | S 30% |
| 9 | 0.81 to 0.99 | 1.89 | 0.35 | 0.998 | S 30% |
| 10 | 0.86 to 1.02 | 1.84 | 0.31 | 0.998 | S 30% |
| 11 | 0.89 to 1.08 | 1.90 | 0.31 | 0.998 | S 30% |
| 12 | 0.94 to 1.14 | 1.87 | 0.28 | 0.998 | S 29% |
| 13 | 0.99 to 1.15 | 1.85 | 0.30 | 0.998 | S 29% |
| 14 | 1.04 to 1.19 | 1.92 | 0.30 | 0.997 | S 28% |
| 15 | 1.07 to 1.21 | 1.85 | 0.23 | 0.997 | Rb 27% |
| 16 | 1.11 to 1.23 | 1.83 | 0.24 | 0.997 | S 28% |
| 17 | 1.14 to 1.26 | 1.80 | 0.30 | 0.997 | S 26% |
| 18 | 1.17 to 1.29 | 1.77 | 0.31 | 0.997 | Rb 26% |
| 19 | 1.21 to 1.32 | 1.84 | 0.29 | 0.997 | Rb 28% |
| 20 | 1.24 to 1.34 | 1.72 | 0.28 | 0.996 | S 26% |
| 21 | 1.28 to 1.37 | 1.79 | 0.29 | 0.996 | S 29% |
| 22 | 1.32 to 1.40 | 1.72 | 0.24 | 0.996 | S 29% |
| 23 | 1.34 to 1.42 | 1.77 | 0.23 | 0.996 | S 29% |
| 24 | 1.39 to 1.45 | 1.71 | 0.27 | 0.996 | S 30% |
| 25 | 1.42 to 1.49 | 1.68 | 0.26 | 0.996 | S 30% |
| 26 | 1.45 to 1.51 | 1.78 | 0.26 | 0.995 | S 31% |
| 27 | 1.48 to 1.55 | 1.74 | 0.25 | 0.995 | S 31% |
| 28 | 1.50 to 1.58 | 1.72 | 0.22 | 0.995 | S 32% |
| 29 | 1.54 to 1.62 | 1.76 | 0.21 | 0.995 | S 34% |
| 30 | 1.56 to 1.66 | 1.81 | 0.26 | 0.995 | S 34% |
| 31 | 1.57 to 1.70 | 1.82 | 0.22 | 0.994 | S 33% |
| 32 | 1.62 to 1.72 | 1.80 | 0.22 | 0.994 | S 33% |
| 33 | 1.66 to 1.76 | 1.72 | 0.18 | 0.994 | S 35% |
| 34 | 1.72 to 1.80 | 1.73 | 0.17 | 0.993 | S 36% |
| 35 | 1.77 to 1.83 | 1.76 | 0.20 | 0.993 | S 36% |
| 36 | 1.79 to 1.87 | 1.80 | 0.17 | 0.993 | S 35% |
| 37 | 1.83 to 1.91 | 1.77 | 0.15 | 0.993 | S 35% |
| 38 | 1.87 to 1.93 | 1.78 | 0.17 | 0.992 | S 36% |
| 39 | 1.90 to 1.98 | 1.82 | 0.15 | 0.992 | S 36% |
| 40 | 1.93 to 2.01 | 1.93 | 0.17 | 0.992 | S 37% |
| 41 | 1.97 to 2.04 | 1.82 | 0.16 | 0.991 | S 35% |
| 42 | 1.99 to 2.09 | 1.87 | 0.17 | 0.991 | S 34% |
| 43 | 2.04 to 2.11 | 1.91 | 0.16 | 0.991 | S 38% |
| 44 | 2.07 to 2.14 | 1.83 | 0.16 | 0.991 | S 39% |
| 45 | 2.12 to 2.18 | 1.82 | 0.16 | 0.990 | S 41% |
| 46 | 2.14 to 2.22 | 1.78 | 0.17 | 0.990 | S 42% |
| 47 | 2.19 to 2.27 | 1.76 | 0.18 | 0.989 | S 41% |
| 48 | 2.24 to 2.31 | 1.73 | 0.16 | 0.989 | S 43% |
| 49 | 2.26 to 2.35 | 1.73 | 0.14 | 0.989 | S 43% |
| 50 | 2.32 to 2.38 | 1.76 | 0.18 | 0.988 | S 43% |
| 51 | 2.36 to 2.40 | 1.76 | 0.18 | 0.988 | S 41% |
| 52 | 2.38 to 2.44 | 1.68 | 0.17 | 0.988 | S 41% |
| 53 | 2.44 to 2.50 | 1.63 | 0.21 | 0.987 | S 43% |
| 54 | 2.47 to 2.54 | 1.57 | 0.15 | 0.987 | S 43% |
| 55 | 2.53 to 2.60 | 1.55 | 0.16 | 0.986 | S 43% |
| 56 | 2.56 to 2.65 | 1.50 | 0.13 | 0.986 | S 42% |
| 57 | 2.60 to 2.68 | 1.40 | 0.14 | 0.985 | S 42% |
| 58 | 2.63 to 2.72 | 1.35 | 0.12 | 0.985 | S 45% |
| 59 | 2.68 to 2.77 | 1.36 | 0.10 | 0.984 | S 46% |
| 60 | 2.74 to 2.81 | 1.21 | 0.12 | 0.984 | S 43% |
| 61 | 2.80 to 2.85 | 1.15 | 0.20 | 0.983 | S 47% |
| 62 | 2.84 to 2.89 | 1.09 | 0.16 | 0.983 | S 45% |
| 63 | 2.87 to 2.97 | 1.10 | 0.16 | 0.982 | S 48% |
| 64 | 2.89 to 3.02 | 1.11 | 0.17 | 0.982 | S 50% |
| 65 | 2.91 to 3.04 | 1.15 | 0.16 | 0.981 | S 48% |
| 66 | 2.97 to 3.11 | 1.11 | 0.12 | 0.981 | S 49% |
| 67 | 3.03 to 3.13 | 1.12 | 0.14 | 0.980 | S 48% |
| 68 | 3.08 to 3.17 | 1.04 | 0.16 | 0.979 | S 46% |
| 69 | 3.16 to 3.22 | 0.99 | 0.17 | 0.979 | S 52% |
| 70 | 3.18 to 3.25 | 1.18 | 0.21 | 0.978 | S 54% |
| 71 | 3.22 to 3.29 | 0.84 | 0.14 | 0.978 | S 46% |
| 72 | 3.26 to 3.32 | 0.86 | 0.11 | 0.977 | S 42% |
| 73 | 3.30 to 3.37 | 0.70 | 0.14 | 0.976 | S 41% |
| 74 | 3.35 to 3.41 | 0.91 | 0.12 | 0.976 | S 40% |
| 75 | 3.41 to 3.46 | 0.88 | 0.09 | 0.975 | S 42% |
| 76 | 3.43 to 3.49 | 0.78 | 0.11 | 0.975 | S 45% |
| 77 | 3.47 to 3.52 | 0.85 | 0.10 | 0.974 | S 54% |
| 78 | 3.51 to 3.58 | 0.89 | 0.11 | 0.974 | S 54% |
| 79 | 3.53 to 3.60 | 0.89 | 0.09 | 0.973 | S 57% |
| 80 | 3.56 to 3.68 | 0.86 | 0.12 | 0.973 | S 54% |
| 81 | 3.62 to 3.71 | 0.79 | 0.12 | 0.972 | S 54% |
| 82 | 3.66 to 3.74 | 0.80 | 0.12 | 0.971 | S 55% |
| 83 | 3.72 to 3.77 | 0.75 | 0.06 | 0.971 | S 59% |
| 84 | 3.74 to 3.81 | 0.67 | 0.06 | 0.970 | S 54% |
| 85 | 3.80 to 3.88 | 0.70 | 0.08 | 0.969 | S 51% |
| 86 | 3.83 to 3.95 | 0.69 | 0.07 | 0.968 | S 58% |
| 87 | 3.98 to 4.00 | 0.81 | 0.07 | 0.967 | S 56% |
| 88 | 4.00 to 4.06 | 0.74 | 0.09 | 0.966 | S 59% |
| 89 | 4.03 to 4.11 | 0.75 | 0.05 | 0.965 | S 68% |
| 90 | 4.15 to 4.29 | 0.80 | 0.07 | 0.963 | S 69% |
| 91 | 4.22 to 4.32 | 0.78 | 0.08 | 0.962 | S 75% |
| 92 | 4.29 to 4.37 | 0.94 | 0.10 | 0.961 | S 71% |
| 93 | 4.36 to 4.43 | 0.96 | 0.06 | 0.960 | S 78% |
| 94 | 4.40 to 4.46 | 1.02 | 0.06 | 0.959 | S 76% |
| 95 | 4.51 to 4.55 | 1.46 | 0.11 | 0.957 | S 61% |
| 96 | 4.55 to 4.61 | 1.15 | 0.13 | 0.957 | S 61% |
| 97 | 4.64 to 4.71 | 0.81 | 0.04 | 0.955 | S 71% |
| 98 | 4.68 to 4.74 | 0.86 | 0.08 | 0.954 | S 65% |
| 99 | 4.73 to 4.81 | 0.69 | 0.07 | 0.953 | S 73% |
| 100 | 4.82 to 4.90 | 0.67 | 0.10 | 0.951 | S 76% |
| 101 | 4.89 to 4.95 | 0.55 | 0.05 | 0.950 | S 79% |
| 102 | 4.96 to 5.03 | 0.59 | 0.03 | 0.949 | S 75% |
| 103 | 5.05 to 5.10 | 0.43 | 0.04 | 0.947 | S 78% |
| 104 | 5.10 to 5.13 | 0.51 | 0.06 | 0.946 | S 77% |
| 105 | 5.16 to 5.20 | 0.65 | 0.03 | 0.945 | S 81% |
| 106 | 5.32 to 5.34 | 0.52 | 0.05 | 0.942 | S 87% |
| 107 | 5.33 to 5.38 | 0.61 | 0.06 | 0.941 | S 87% |
| 108 | 5.36 to 5.42 | 0.52 | 0.08 | 0.940 | S 90% |
| 109 | 5.37 to 5.43 | 0.56 | 0.06 | 0.940 | S 90% |
| 110 | 5.46 to 5.56 | 0.61 | 0.02 | 0.938 | S 79% |
| 111 | 5.65 to 5.79 | 0.61 | 0.10 | 0.933 | S 85% |
| 112 | 5.81 to 5.87 | 0.43 | 0.07 | 0.930 | S 85% |
| 113 | 5.89 to 5.92 | 0.36 | 0.04 | 0.929 | S 88% |
| 114 | 5.91 to 5.99 | 0.32 | 0.03 | 0.928 | S 86% |
| 115 | 5.98 to 6.07 | 0.45 | 0.04 | 0.926 | S 82% |
| 116 | 6.00 to 6.09 | 0.52 | 0.03 | 0.926 | S 82% |
| 117 | 6.13 to 6.21 | 0.45 | 0.03 | 0.923 | S 91% |
| 118 | 6.30 to 6.35 | 0.22 | 0.11 | 0.919 | S 85% |
| 119 | 6.32 to 6.41 | 0.30 | 0.11 | 0.918 | S 87% |
| 120 | 6.33 to 6.46 | 0.21 | 0.06 | 0.917 | S 79% |
| 121 | 6.61 to 6.64 | 0.24 | 0.12 | 0.912 | S 78% |
| 122 | 6.65 to 6.68 | 0.32 | 0.07 | 0.910 | S 79% |
| 123 | 6.71 to 6.79 | 0.34 | 0.04 | 0.908 | S 79% |
| 124 | 6.74 to 6.83 | 0.28 | 0.02 | 0.908 | S 80% |
| 125 | 6.76 to 6.88 | 0.31 | 0.03 | 0.907 | S 79% |
| 126 | 7.50 to 7.71 | 0.42 | 0.02 | 0.885 | S 90% |
| 127 | 7.72 to 7.73 | 0.31 | 0.01 | 0.882 | S 85% |
| 128 | 7.78 to 7.85 | 0.27 | 0.01 | 0.879 | S 92% |
| 129 | 7.99 to 8.06 | 0.26 | 0.02 | 0.873 | S 91% |
| 130 | 8.09 to 8.10 | −0.17 | 0.01 | 0.871 | S 91% |
| 131 | 8.94 to 9.01 | −0.34 | 0.02 | 0.845 | S 71% |
| 132 | 9.08 to 9.10 | 0.33 | 0.02 | 0.841 | S 92% |
| 133 | 9.54 to 9.56 | 0.13 | 0.01 | 0.826 | S 72% |
| 134 | 9.68 to 9.78 | −0.05 | 0.01 | 0.820 | S 69% |
| 135 | 9.91 to 10.02 | 0.14 | 0.03 | 0.812 | S 71% |
| 136 | 9.97 to 10.05 | 0.14 | 0.03 | 0.811 | S 71% |
| 137 | 10.08 to 10.22 | 0.12 | 0.07 | 0.806 | S 71% |
| 138 | 10.11 to 10.28 | 0.12 | 0.04 | 0.805 | S 72% |
| 139 | 10.18 to 10.33 | 0.18 | 0.06 | 0.803 | S 73% |
| 140 | 10.33 to 10.42 | 0.21 | 0.14 | 0.798 | S 76% |
| 141 | 10.42 to 10.50 | 0.16 | 0.14 | 0.796 | S 76% |
| 142 | 10.57 to 10.62 | 0.10 | 0.04 | 0.792 | S 72% |
| 143 | 10.62 to 10.67 | 0.21 | 0.04 | 0.790 | S 75% |
| 144 | 10.66 to 10.72 | 0.13 | 0.03 | 0.788 | S 73% |
| 145 | 10.69 to 10.76 | 0.13 | 0.04 | 0.787 | S 73% |
| 146 | 10.72 to 10.78 | 0.12 | 0.02 | 0.786 | S 72% |
| 147 | 10.77 to 10.81 | 0.15 | 0.02 | 0.785 | S 74% |
| 148 | 10.81 to 10.86 | 0.17 | 0.04 | 0.783 | S 75% |
| 149 | 10.86 to 10.91 | 0.17 | 0.03 | 0.782 | S 75% |
| 150 | 10.87 to 10.93 | 0.16 | 0.03 | 0.781 | S 75% |
| 151 | 10.94 to 10.97 | 0.15 | 0.01 | 0.779 | S 75% |
| 152 | 10.97 to 11.10 | 0.14 | 0.04 | 0.776 | S 75% |
| 153 | 11.07 to 11.13 | 0.15 | 0.03 | 0.774 | S 75% |
| 154 | 11.12 to 11.24 | 0.19 | 0.04 | 0.771 | S 73% |
| 155 | 11.20 to 11.29 | 0.13 | 0.01 | 0.769 | S 75% |
| 156 | 11.27 to 11.32 | 0.18 | 0.05 | 0.768 | S 74% |
| 157 | 11.40 to 11.47 | 0.27 | 0.00 | 0.762 | S 76% |
| 158 | 11.86 to 11.90 | 0.11 | 0.01 | 0.747 | S 72% |
| 159 | 11.93 to 11.99 | 0.10 | 0.00 | 0.744 | S 72% |
| 160 | 12.09 to 12.12 | 0.13 | 0.01 | 0.738 | S 74% |
| 161 | 12.10 to 12.21 | 0.15 | 0.01 | 0.737 | S 74% |
| 162 | 12.19 to 12.23 | 0.16 | 0.01 | 0.735 | S 74% |
| 163 | 12.30 to 12.33 | 0.16 | 0.01 | 0.731 | S 73% |
| 164 | 12.56 to 12.61 | 0.21 | 0.00 | 0.721 | S 72% |
| 165 | 12.78 to 12.89 | 0.24 | 0.00 | 0.712 | S 73% |
| 166 | 13.00 to 13.07 | 0.12 | 0.01 | 0.705 | S 72% |
| 167 | 13.02 to 13.08 | 0.07 | 0.01 | 0.704 | S 72% |
| 168 | 13.18 to 13.25 | 0.12 | 0.01 | 0.698 | S 72% |
| 169 | 13.42 to 13.54 | 0.22 | 0.01 | 0.689 | S 73% |
| 170 | 14.27 to 14.29 | 0.16 | 0.00 | 0.659 | S 99% |
| 171 | 14.58 to 14.58 | 0.18 | 0.00 | 0.648 | S 100% |
| 172 | 14.64 to 14.64 | 0.16 | 0.00 | 0.645 | S 100% |
| 173 | 14.65 to 14.65 | 0.13 | 0.01 | 0.645 | S 100% |
| 174 | 14.76 to 14.77 | 0.20 | 0.00 | 0.641 | S 100% |
| 175 | 14.84 to 14.85 | 0.14 | 0.00 | 0.638 | S 99% |
| 176 | 14.92 to 14.92 | 0.13 | 0.00 | 0.635 | S 99% |
| 177 | 14.93 to 14.94 | 0.14 | 0.00 | 0.635 | S 99% |
| 178 | 14.94 to 14.95 | 0.11 | 0.00 | 0.634 | S 100% |
| 179 | 15.01 to 15.01 | 0.16 | 0.00 | 0.632 | S 100% |
| 180 | 15.01 to 15.03 | 0.15 | 0.00 | 0.631 | S 100% |

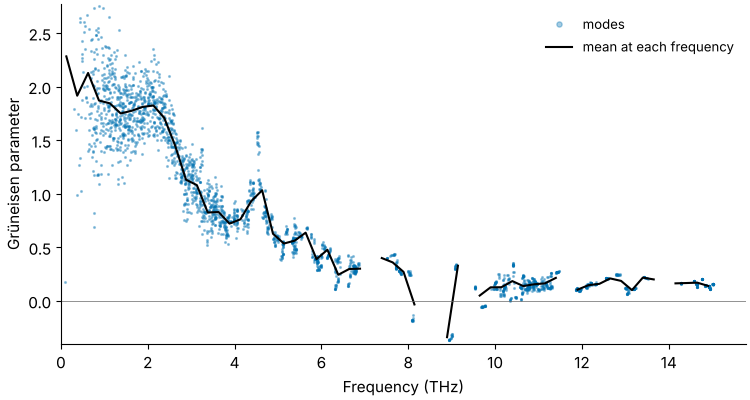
The volume Grüneisen parameters of 2,500 modes of ordering F1-1 picked at random from the mesh, of which 11 lie outside the plot. A positive one softens as the crystal swells. Modes with a negative one hold 1.6% of the heat capacity at 300 K.

#### Expansion to first order

Warming at a fixed cell builds up a thermal pressure, positive in compression, whose slope with temperature is Σ c·γᵢ/V over the modes, where c is a mode's heat capacity. Letting the cell yield turns that into α = S·Σ c·γ/V. At 300 K, Cv = 2.7196 k per atom and V = 26.338 Å³ per atom, so Cv/V = 1.4256 MPa/K.

| Direction | γ, weighted by heat capacity | Thermal pressure's slope (MPa/K) | α (10⁻⁶/K) |
| --- | --- | --- | --- |
| xx | 1.063 | 1.516 | 39.36 |
| yy | 0.939 | 1.338 | 21.61 |
| zz | 0.895 | 1.276 | 27.69 |
| yz | −0.045 | −0.064 | 0.39 |
| xz | 0.061 | 0.087 | 7.32 |
| xy | −0.088 | −0.126 | −20.76 |

The first three add up to a volume coefficient of 88.7×10⁻⁶/K, and the shears are engineering strains. The tensor's principal values are 16.6, 27.3, 44.8×10⁻⁶/K. Zero-point motion alone swells the static cell by 0.62% in volume. The heat capacity at constant pressure adds T·V·α·C·α, which is 0.0728 k per atom at 300 K.

| T (K) | γ = αBV/Cv | α along a (10⁻⁶/K) | along b | along c | α volume | Volume over the static one (%) | Cp (J/(K mol of atoms)) |
| --- | --- | --- | --- | --- | --- | --- | --- |
| 30 | 1.699 | 15.22 | 10.88 | 14.06 | 38.45 | 0.670 | 5.492 |
| 40 | 1.594 | 19.74 | 14.14 | 17.97 | 49.57 | 0.715 | 7.559 |
| 50 | 1.506 | 23.19 | 16.66 | 20.55 | 57.71 | 0.769 | 9.325 |
| 75 | 1.346 | 28.85 | 20.66 | 23.89 | 70.13 | 0.930 | 12.714 |
| 100 | 1.234 | 32.21 | 22.78 | 25.28 | 76.67 | 1.114 | 15.203 |
| 125 | 1.152 | 34.40 | 24.01 | 25.96 | 80.56 | 1.311 | 17.149 |
| 150 | 1.092 | 35.89 | 24.79 | 26.36 | 83.09 | 1.516 | 18.691 |
| 200 | 1.017 | 37.73 | 25.68 | 26.80 | 86.07 | 1.940 | 20.880 |
| 250 | 0.975 | 38.75 | 26.14 | 27.03 | 87.68 | 2.375 | 22.280 |
| 300 | 0.950 | 39.36 | 26.42 | 27.18 | 88.65 | 2.816 | 23.217 |
| 350 | 0.934 | 39.75 | 26.59 | 27.27 | 89.27 | 3.261 | 23.878 |
| 400 | 0.923 | 40.02 | 26.71 | 27.33 | 89.69 | 3.708 | 24.369 |
| 450 | 0.915 | 40.20 | 26.79 | 27.38 | 89.99 | 4.157 | 24.752 |
| 500 | 0.910 | 40.34 | 26.85 | 27.41 | 90.20 | 4.608 | 25.063 |
| 600 | 0.902 | 40.52 | 26.93 | 27.46 | 90.49 | 5.511 | 25.551 |

Under 30 K the mesh is too coarse for the few modes that count. By 700 K the strain from warming has passed 1.7% in the mean or 3% in one direction, and a theory of first order gives no value.

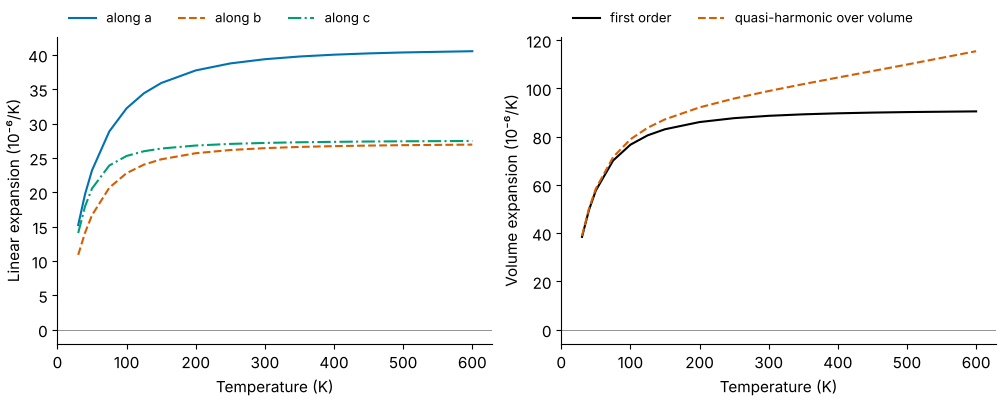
The coefficients of thermal expansion of ordering F1-1, along the conventional cell's axes to first order (left) and of its volume (right). The first-order curves end before the strain from warming passes 1.7% in the mean or 3% in one direction. The quasi-harmonic curve ends where its least free energy leaves the volumes in the fit, or at 1,000 K.

#### The quasi-harmonic approximation over volume

At each of these volumes the cell's shape and the atoms were relaxed in the static potential, and the phonons were calculated again. Energies are in meV per atom, the static one being measured from the static minimum.

| Change (%) | Volume (Å³/atom) | Static energy | Static pressure (GPa) | Lowest mode (THz) | Mean (THz) | Phonons' free energy at 0 K | 300 K | 600 K | 900 K | In the fit |
| --- | --- | --- | --- | --- | --- | --- | --- | --- | --- | --- |
| −3.5 | 25.416 | 1.70 | 0.619 | 0.11 | 5.822 | 36.12 | −25.82 | −165.41 | −344.24 | yes |
| −2.0 | 25.811 | 0.53 | 0.332 | 0.11 | 5.780 | 35.86 | −26.89 | −167.51 | −347.37 | yes |
| −1.0 | 26.075 | 0.13 | 0.159 | 0.11 | 5.753 | 35.69 | −27.62 | −168.93 | −349.49 | yes |
| 0.0 | 26.338 | 0.00 | 0.000 | 0.10 | 5.728 | 35.53 | −28.28 | −170.23 | −351.43 | yes |
| 1.0 | 26.602 | 0.12 | −0.147 | 0.10 | 5.703 | 35.38 | −29.01 | −171.65 | −353.55 | yes |
| 2.0 | 26.865 | 0.47 | −0.281 | 0.11 | 5.681 | 35.24 | −29.66 | −172.94 | −355.47 | yes |
| 3.5 | 27.260 | 1.39 | −0.460 | 0.09 | 5.647 | 35.03 | −30.69 | −174.94 | −358.47 | yes |
| 5.0 | 27.655 | 2.72 | −0.615 | 0.09 | 5.617 | 34.85 | −31.64 | −176.81 | −361.26 | yes |
| 7.0 | 28.182 | 5.03 | −0.786 | 0.07 | 5.582 | 34.63 | −32.85 | −179.19 | −364.81 | yes |
| 9.5 | 28.840 | 8.62 | −0.952 | 0.10i | 5.542 | 34.38 | −34.43 | −182.27 | −369.39 | no |

Modes that are imaginary or under 0.1 THz are left out of the sums, and take their entropy with them. So the fit uses the longest run of volumes round the static one in which a real lowest mode keeps a third of its frequency, the share that is left out changes by under 0.05%, the cell relaxed, and the results lie on smooth curves.

The static energy is fitted by a third-order Birch–Murnaghan curve, which gives the calculated pressures within 0.01 GPa, and the phonons' free energy by a parabola, which misses it at 300 K by at most 0.028 meV per atom. Their sum F is least at the equilibrium volume. There B = V·∂²F/∂V², α = (∂s/∂V)/B with s the entropy, and Cp = Cv + T·V·B·α².

| T (K) | Volume (Å³/atom) | B (GPa) | α volume (10⁻⁶/K) | The same to first order | Cp (J/(K mol of atoms)) |
| --- | --- | --- | --- | --- | --- |
| 0 | 26.4991 | 15.0 | 0.0 | 0.0 | 0.000 |
| 50 | 26.5385 | 14.8 | 58.5 | 57.7 | 9.387 |
| 75 | 26.5820 | 14.6 | 71.5 | 70.1 | 12.767 |
| 100 | 26.6318 | 14.4 | 78.9 | 76.7 | 15.248 |
| 125 | 26.6864 | 14.2 | 83.7 | 80.6 | 17.188 |
| 150 | 26.7438 | 14.0 | 87.2 | 83.1 | 18.726 |
| 200 | 26.8641 | 13.6 | 92.1 | 86.1 | 20.911 |
| 250 | 26.9906 | 13.2 | 95.8 | 87.7 | 22.312 |
| 300 | 27.1220 | 12.8 | 98.9 | 88.7 | 23.254 |
| 350 | 27.2589 | 12.4 | 101.8 | 89.3 | 23.925 |
| 400 | 27.3999 | 12.0 | 104.5 | 89.7 | 24.431 |
| 450 | 27.5451 | 11.6 | 107.2 | 90.0 | 24.833 |
| 500 | 27.6951 | 11.2 | 109.9 | 90.2 | 25.167 |
| 600 | 28.0090 | 10.5 | 115.4 | 90.5 | 25.717 |

By 700 K the least free energy has left the volumes in the fit, and no value is given.

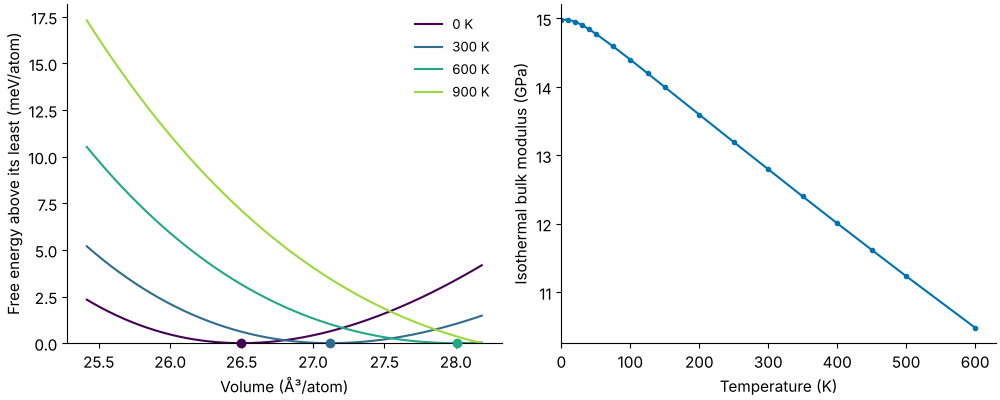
The fitted quasi-harmonic free energy of ordering F1-1 against volume, each curve measured from its own lowest value, with a dot on each minimum that lies inside the range (left). The bulk modulus is the curvature at the minimum (right).

#### Error bars

The first-order calculation was repeated with a supercell of 720 atoms, a mesh of 8×4×4 and strains of ±1.0%. Its lowest mode is 0.16 THz. At 300 K the two runs give the following.

| Run | α along a (10⁻⁶/K) | along b | along c | α volume | γ = αBV/Cv | Static B (GPa) | Cp (J/(K mol of atoms)) | Entropy (J/(K mol of atoms)) |
| --- | --- | --- | --- | --- | --- | --- | --- | --- |
| Main | 39.36 | 26.42 | 27.18 | 88.65 | 0.95 | 15.27 | 23.22 | 36.63 |
| Repeated | 36.47 | 28.36 | 26.82 | 88.62 | 0.95 | 15.27 | 23.23 | 36.63 |

The fit over volume was repeated without an outer volume.

| Fit | B (GPa) | α volume (10⁻⁶/K) |
| --- | --- | --- |
| All volumes | 12.80 | 98.93 |
| Without the smallest | 12.88 | 98.32 |
| Without the largest | 12.68 | 100.96 |

The potential was tested against r²SCAN+rVV10 in a cell of 60 atoms of ordering F1-1, at rest and with every atom moved at random by about 0.06 Å along each axis, one way and then the opposite way. The part of the forces that changes sign is harmonic, and the part that keeps its sign is anharmonic.

| Part | DFT's rms force (eV/Å) | The potential's over DFT's, by least squares | Rms miss |
| --- | --- | --- | --- |
| Harmonic | 0.7192 | 1.04 | 6% |
| Anharmonic | 0.2154 | 1.02 | 4% |

Scaling each set of constants to match DFT gives a further row. The expansion goes as the cubic constants over the square of the harmonic ones, γ as their plain ratio, B as the harmonic ones, and the entropy as −1.5R times their logarithm.

| Value | Source | Arithmetic | Change |
| --- | --- | --- | --- |
| Volume expansion, first order (10⁻⁶/K) | supercell, mesh and strain | 88.62 − 88.65 | −0.03 |
| Volume expansion, first order (10⁻⁶/K) | the two theories | 98.93 − 88.65 | 10.28 |
| Volume expansion, first order (10⁻⁶/K) | the overall force ratio to DFT | 88.65 × (1.04²/1.02 − 1) | 5.35 |
| Volume expansion, quasi-harmonic over volume (10⁻⁶/K) | the two theories | 88.65 − 98.93 | −10.28 |
| Volume expansion, quasi-harmonic over volume (10⁻⁶/K) | the fit's range | 100.96 − 98.93 | 2.03 |
| Volume expansion, quasi-harmonic over volume (10⁻⁶/K) | the overall force ratio to DFT | 98.93 × (1.04²/1.02 − 1) | 5.97 |
| Grüneisen parameter, αBV/Cv | supercell, mesh and strain | 0.95 − 0.95 | 0.00 |
| Grüneisen parameter, αBV/Cv | the two theories | 10.28 × 0.0107, which is BV/Cv in 10⁶ K | 0.11 |
| Grüneisen parameter, αBV/Cv | the overall force ratio to DFT | 0.95 × (1.04/1.02 − 1) | 0.02 |
| Cp (J/(K mol of atoms)) | supercell, mesh and strain | 23.23 − 23.22 | 0.01 |
| Cp (J/(K mol of atoms)) | the expansion's bar | 2 × 11.59/88.65 × 0.60, which is Cp − Cv | 0.16 |
| Vibrational entropy (J/(K mol of atoms)) | supercell, mesh and strain | 36.63 − 36.63 | 0.00 |
| Vibrational entropy (J/(K mol of atoms)) | the overall force ratio to DFT | 1.5R × ln 1.04 | 0.49 |
| Static bulk modulus (GPa) | supercell, mesh and strain | 15.27 − 15.27 | 0.00 |
| Static bulk modulus (GPa) | the overall force ratio to DFT | 15.27 × (1/1.04 − 1) | −0.59 |
| Bulk modulus, quasi-harmonic over volume (GPa) | the fit's range | 12.68 − 12.80 | −0.12 |
| Bulk modulus, quasi-harmonic over volume (GPa) | the overall force ratio to DFT | 12.80 × (1/1.04 − 1) | −0.49 |

A value's bar is the root of the sum of the squares of its changes, and at least one in the last place that is printed.

### Ordering F1-16

The ordering (P1, 60 atoms) was taken from DFT and relaxed again in the learned potential, since phonons need a structure at rest in the forces that are used. Its volume went from 26.785 to 26.361 Å³ per atom, a change of −1.6%, and the furthest that an atom moved within the cell was 0.114 Å. The conventional cell is then a = 7.081, b = 14.896 and c = 15.359 Å, with α = 92.1°, β = 92.5° and γ = 102.0°.

The force constants come from moving each of the 60 atoms of the primitive cell by ±0.02 Å along three axes, in a supercell of 1680 atoms whose shortest repeat is 36.6 Å. On a mesh of 10×6×4 wave vectors, which avoids Γ, the frequencies reach 15.05 THz and average 5.72 THz. The lowest is 0.09 THz, so none is imaginary.

The mesh's modes are spread as follows, per atom of the crystal. Each mode is divided among the elements by their shares of its kinetic energy.

| Frequency (THz) | All | S | K | As | Rb | Ag | Hg |
| --- | --- | --- | --- | --- | --- | --- | --- |
| 0.00 to 0.50 | 0.0237 | 0.0085 | 0.0014 | 0.0063 | 0.0028 | 0.0017 | 0.0030 |
| 0.50 to 1.00 | 0.1550 | 0.0463 | 0.0086 | 0.0305 | 0.0186 | 0.0218 | 0.0293 |
| 1.00 to 1.51 | 0.2572 | 0.0747 | 0.0212 | 0.0560 | 0.0444 | 0.0289 | 0.0319 |
| 1.51 to 2.01 | 0.2522 | 0.0809 | 0.0305 | 0.0613 | 0.0524 | 0.0150 | 0.0121 |
| 2.01 to 2.51 | 0.2103 | 0.0866 | 0.0212 | 0.0501 | 0.0369 | 0.0087 | 0.0067 |
| 2.51 to 3.01 | 0.1860 | 0.0833 | 0.0209 | 0.0474 | 0.0226 | 0.0074 | 0.0043 |
| 3.01 to 3.51 | 0.2044 | 0.0955 | 0.0318 | 0.0604 | 0.0111 | 0.0030 | 0.0026 |
| 3.51 to 4.01 | 0.1786 | 0.0969 | 0.0241 | 0.0477 | 0.0063 | 0.0017 | 0.0019 |
| 4.01 to 4.52 | 0.1158 | 0.0884 | 0.0115 | 0.0127 | 0.0019 | 0.0008 | 0.0006 |
| 4.52 to 5.02 | 0.1167 | 0.0831 | 0.0171 | 0.0128 | 0.0012 | 0.0013 | 0.0013 |
| 5.02 to 5.52 | 0.1333 | 0.1127 | 0.0053 | 0.0132 | 0.0008 | 0.0008 | 0.0006 |
| 5.52 to 6.02 | 0.0800 | 0.0672 | 0.0028 | 0.0087 | 0.0004 | 0.0006 | 0.0003 |
| 6.02 to 6.52 | 0.0867 | 0.0730 | 0.0020 | 0.0094 | 0.0002 | 0.0018 | 0.0003 |
| 6.52 to 7.02 | 0.0833 | 0.0661 | 0.0008 | 0.0155 | 0.0002 | 0.0002 | 0.0005 |
| 7.02 to 7.53 | 0.0161 | 0.0146 | 0.0000 | 0.0009 | 0.0000 | 0.0000 | 0.0005 |
| 7.53 to 8.03 | 0.0506 | 0.0450 | 0.0002 | 0.0020 | 0.0001 | 0.0016 | 0.0016 |
| 8.03 to 8.53 | 0.0167 | 0.0152 | 0.0003 | 0.0010 | 0.0000 | 0.0002 | 0.0000 |
| 8.53 to 9.03 | 0.0100 | 0.0070 | 0.0000 | 0.0007 | 0.0000 | 0.0023 | 0.0000 |
| 9.03 to 9.53 | 0.0233 | 0.0202 | 0.0000 | 0.0009 | 0.0000 | 0.0016 | 0.0006 |
| 9.53 to 10.04 | 0.0563 | 0.0396 | 0.0000 | 0.0165 | 0.0000 | 0.0001 | 0.0000 |
| 10.04 to 10.54 | 0.0938 | 0.0679 | 0.0001 | 0.0245 | 0.0000 | 0.0001 | 0.0012 |
| 10.54 to 11.04 | 0.1742 | 0.1296 | 0.0001 | 0.0437 | 0.0000 | 0.0001 | 0.0006 |
| 11.04 to 11.54 | 0.0925 | 0.0693 | 0.0000 | 0.0230 | 0.0000 | 0.0001 | 0.0001 |
| 11.54 to 12.04 | 0.0333 | 0.0240 | 0.0000 | 0.0092 | 0.0000 | 0.0000 | 0.0000 |
| 12.04 to 12.54 | 0.0667 | 0.0492 | 0.0000 | 0.0172 | 0.0000 | 0.0002 | 0.0001 |
| 12.54 to 13.05 | 0.0333 | 0.0243 | 0.0000 | 0.0090 | 0.0000 | 0.0000 | 0.0000 |
| 13.05 to 13.55 | 0.0667 | 0.0480 | 0.0000 | 0.0186 | 0.0000 | 0.0000 | 0.0000 |
| 14.05 to 14.55 | 0.0333 | 0.0332 | 0.0000 | 0.0001 | 0.0000 | 0.0000 | 0.0000 |
| 14.55 to 15.05 | 0.1500 | 0.1495 | 0.0000 | 0.0005 | 0.0000 | 0.0000 | 0.0000 |

#### Heat capacity and entropy

With x = hν/kT, a mode adds k·x²eˣ/(eˣ − 1)² to the heat capacity, k[x/(eˣ − 1) − ln(1 − e⁻ˣ)] to the entropy, and hν/2 + kT ln(1 − e⁻ˣ) to the free energy. These are averaged over the mesh, and given per atom. The mean square frequency is 51.13 THz², which corresponds to a Debye temperature of (h/k)·√(5⟨ν²⟩/3) = 443 K.

| T (K) | Free energy (meV) | Energy (meV) | Entropy (k) | Cv (k) | Cv (J/(g K)) |
| --- | --- | --- | --- | --- | --- |
| 0 | 35.46 | 35.46 | 0.0000 | 0.0000 | 0.0000 |
| 30 | 35.11 | 36.14 | 0.3984 | 0.6624 | 0.1043 |
| 40 | 34.67 | 36.82 | 0.6239 | 0.9104 | 0.1433 |
| 50 | 34.03 | 37.69 | 0.8503 | 1.1211 | 0.1765 |
| 75 | 31.61 | 40.57 | 1.3857 | 1.5220 | 0.2396 |
| 100 | 28.10 | 44.17 | 1.8654 | 1.8137 | 0.2856 |
| 125 | 23.61 | 48.34 | 2.2954 | 2.0401 | 0.3212 |
| 150 | 18.24 | 52.93 | 2.6838 | 2.2180 | 0.3492 |
| 200 | 5.18 | 63.07 | 3.3588 | 2.4668 | 0.3884 |
| 250 | −10.55 | 74.05 | 3.9272 | 2.6212 | 0.4127 |
| 300 | −28.55 | 85.58 | 4.4145 | 2.7202 | 0.4283 |
| 350 | −48.50 | 97.45 | 4.8391 | 2.7861 | 0.4387 |
| 400 | −70.18 | 109.56 | 5.2143 | 2.8319 | 0.4459 |
| 450 | −93.38 | 121.83 | 5.5498 | 2.8647 | 0.4510 |
| 500 | −117.96 | 134.23 | 5.8529 | 2.8889 | 0.4549 |
| 600 | −170.74 | 159.28 | 6.3828 | 2.9214 | 0.4600 |
| 700 | −227.74 | 184.54 | 6.8347 | 2.9416 | 0.4632 |
| 800 | −288.37 | 209.95 | 7.2285 | 2.9549 | 0.4653 |
| 900 | −352.19 | 235.46 | 7.5771 | 2.9642 | 0.4667 |
| 1000 | −418.85 | 261.03 | 7.8897 | 2.9709 | 0.4678 |

#### Stiffness

The cell was strained by ±0.6% in each of the six Voigt directions, with shears as engineering strains, and its atoms were relaxed each time. x, y and z are the Cartesian axes in which the conventional cell's unit vectors are a = (1.000, 0.001, 0.000), b = (−0.208, 0.978, 0.000), c = (−0.043, −0.047, 0.998). Stresses are in GPa, and positive in tension.

| Strain | xx | yy | zz | yz | xz | xy | Energy (meV/atom) | Largest shift (Å) |
| --- | --- | --- | --- | --- | --- | --- | --- | --- |
| +xx | 0.135 | 0.062 | 0.067 | −0.005 | 0.010 | 0.002 | 0.067 | 0.039 |
| −xx | −0.145 | −0.066 | −0.070 | 0.003 | −0.010 | −0.003 | 0.072 | 0.035 |
| +yy | 0.062 | 0.141 | 0.065 | −0.020 | −0.002 | −0.018 | 0.071 | 0.029 |
| −yy | −0.066 | −0.149 | −0.070 | 0.020 | 0.003 | 0.019 | 0.073 | 0.029 |
| +zz | 0.067 | 0.065 | 0.125 | 0.002 | 0.003 | 0.006 | 0.062 | 0.040 |
| −zz | −0.070 | −0.070 | −0.131 | −0.004 | −0.005 | −0.007 | 0.064 | 0.047 |
| +yz | −0.004 | −0.021 | 0.002 | 0.055 | 0.005 | 0.003 | 0.028 | 0.020 |
| −yz | 0.003 | 0.019 | −0.003 | −0.055 | −0.004 | −0.003 | 0.028 | 0.020 |
| +xz | 0.009 | −0.003 | 0.004 | 0.004 | 0.031 | 0.003 | 0.016 | 0.021 |
| −xz | −0.011 | 0.002 | −0.004 | −0.005 | −0.030 | −0.004 | 0.016 | 0.022 |
| +xy | 0.002 | −0.020 | 0.006 | 0.003 | 0.003 | 0.043 | 0.022 | 0.033 |
| −xy | −0.004 | 0.017 | −0.006 | −0.003 | −0.003 | −0.043 | 0.023 | 0.030 |

Each column of the stiffness is the difference between two such stresses over 0.012. So C₁₁ = (0.135 − (−0.145))/0.012 = 23.3 GPa. Making the matrix symmetric and giving it the relaxed structure's symmetry changes no entry by more than 0.1 GPa.

| C (GPa) | xx | yy | zz | yz | xz | xy |
| --- | --- | --- | --- | --- | --- | --- |
| xx | 23.3 | 10.7 | 11.4 | −0.7 | 1.6 | 0.5 |
| yy | 10.7 | 24.2 | 11.3 | −3.3 | −0.4 | −3.1 |
| zz | 11.4 | 11.3 | 21.3 | 0.4 | 0.6 | 1.1 |
| yz | −0.7 | −3.3 | 0.4 | 9.2 | 0.8 | 0.5 |
| xz | 1.6 | −0.4 | 0.6 | 0.8 | 5.0 | 0.5 |
| xy | 0.5 | −3.1 | 1.1 | 0.5 | 0.5 | 7.2 |

Its least eigenvalue is 4.6 GPa, so it resists every strain. Its inverse is the compliance S, and one over the sum of S's upper left nine entries is the static bulk modulus under even pressure, 14.8 GPa.

#### Grüneisen parameters

The force constants were calculated again in each of the twelve strained cells. A mode with eigenvector e and angular frequency ω then has γᵢ = −⟨e|∂D/∂εᵢ|e⟩/(2ω²) = −∂ln ω/∂εᵢ, where D is the dynamical matrix, and its volume parameter is the mean of γ along x, y and z. The optical modes at Γ are these. Modes within 0.005 THz share their mean. No separate long-range electric term is added to the phonons, so the splitting of longitudinal from transverse optical modes is missing at Γ and rough near it.

| Mode | THz | Mostly | γ xx | γ yy | γ zz | γ volume |
| --- | --- | --- | --- | --- | --- | --- |
| 4 | 0.52 | S 35% | 10.32 | 3.77 | −4.63 | 3.15 |
| 5 | 0.67 | S 32% | 1.69 | 2.70 | 3.27 | 2.55 |
| 6 | 0.73 | S 36% | 3.49 | 0.95 | 0.50 | 1.65 |
| 7 | 0.76 | S 28% | 1.70 | 0.70 | 0.67 | 1.02 |
| 8 | 0.80 | S 29% | 3.36 | 1.81 | −0.85 | 1.44 |
| 9 | 0.86 | Rb 29% | 1.26 | 2.36 | 1.70 | 1.77 |
| 10 | 0.90 | Hg 41% | 0.60 | 0.65 | 3.06 | 1.43 |
| 11 | 0.94 | S 29% | 0.55 | 0.89 | 0.75 | 0.73 |
| 12 | 0.99 | S 34% | 1.96 | 2.51 | 2.61 | 2.36 |
| 13 | 1.00 | S 30% | 0.20 | 2.05 | 2.94 | 1.73 |
| 14 | 1.06 | S 32% | 1.01 | 1.26 | 1.23 | 1.17 |
| 15 | 1.09 | S 35% | 2.14 | 1.99 | 2.41 | 2.18 |
| 16 | 1.12 | S 35% | −0.05 | 1.16 | 2.08 | 1.06 |
| 17 | 1.18 | S 26% | 0.94 | 1.36 | 2.85 | 1.72 |
| 18 | 1.21 | Hg 28% | 0.65 | 1.47 | 2.48 | 1.53 |
| 19 | 1.25 | S 32% | 0.79 | 1.21 | 1.41 | 1.14 |
| 20 | 1.28 | S 31% | 2.47 | 2.44 | 2.20 | 2.37 |
| 21 | 1.31 | S 27% | 1.80 | 2.72 | 1.38 | 1.97 |
| 22 | 1.33 | Hg 32% | 1.39 | 1.90 | 2.17 | 1.82 |
| 23 | 1.39 | S 27% | 2.25 | 2.39 | 2.38 | 2.34 |
| 24 | 1.40 | S 25% | 1.33 | 1.98 | 0.83 | 1.38 |
| 25 | 1.43 | S 36% | 1.58 | 2.09 | 1.85 | 1.84 |
| 26 | 1.46 | S 29% | 2.59 | 1.28 | 2.32 | 2.06 |
| 27 | 1.48 | S 28% | 0.78 | 1.88 | 1.32 | 1.33 |
| 28 | 1.54 | S 30% | 1.10 | 2.19 | 1.55 | 1.61 |
| 29 | 1.55 | S 32% | 1.30 | 1.47 | 1.52 | 1.43 |
| 30 | 1.59 | S 31% | 1.22 | 0.45 | 1.17 | 0.95 |
| 31 | 1.63 | S 30% | 0.90 | 1.34 | 2.05 | 1.43 |
| 32 | 1.69 | S 31% | 1.26 | 1.71 | 2.64 | 1.87 |
| 33 | 1.74 | Rb 43% | 0.64 | 1.52 | 2.73 | 1.63 |
| 34 | 1.75 | S 34% | 1.03 | 1.45 | 1.48 | 1.32 |
| 35 | 1.79 | S 37% | 1.76 | 1.65 | 2.31 | 1.90 |
| 36 | 1.81 | S 29% | 1.63 | 2.22 | 1.89 | 1.92 |
| 37 | 1.83 | S 34% | 1.11 | 0.87 | 1.84 | 1.27 |
| 38 | 1.86 | S 32% | 1.56 | 1.67 | 2.02 | 1.75 |
| 39 | 1.88 | S 30% | 1.29 | 0.51 | 2.24 | 1.35 |
| 40 | 1.91 | S 33% | 1.50 | 2.19 | 2.35 | 2.01 |
| 41 | 1.92 | S 35% | 1.54 | 2.87 | 2.31 | 2.24 |
| 42 | 2.00 | S 40% | 1.50 | 1.93 | 2.26 | 1.90 |
| 43 | 2.03 | S 46% | 1.23 | 2.59 | 2.52 | 2.11 |
| 44 | 2.08 | S 41% | 1.29 | 1.65 | 2.16 | 1.70 |
| 45 | 2.09 | S 39% | 1.55 | 1.58 | 2.17 | 1.77 |
| 46 | 2.13 | S 41% | 1.73 | 1.70 | 1.60 | 1.68 |
| 47 | 2.19 | S 40% | 1.14 | 0.80 | 1.43 | 1.12 |
| 48 | 2.19 | S 42% | 0.73 | 2.02 | 1.66 | 1.47 |
| 49 | 2.21 | S 44% | 1.51 | 1.70 | 1.35 | 1.52 |
| 50 | 2.26 | S 33% | 1.40 | 2.16 | 1.74 | 1.76 |
| 51 | 2.33 | S 38% | 1.36 | 1.98 | 2.10 | 1.81 |
| 52 | 2.37 | S 36% | 1.84 | 1.37 | 1.47 | 1.56 |
| 53 | 2.43 | S 43% | 1.31 | 1.18 | 0.99 | 1.16 |
| 54 | 2.48 | S 45% | 1.15 | 1.67 | 1.52 | 1.45 |
| 55 | 2.50 | S 40% | 0.46 | 1.56 | 1.89 | 1.31 |
| 56 | 2.56 | S 47% | 1.17 | 1.65 | 1.14 | 1.32 |
| 57 | 2.60 | S 35% | 1.00 | 1.50 | 0.98 | 1.16 |
| 58 | 2.65 | S 41% | 1.51 | 1.30 | 0.87 | 1.23 |
| 59 | 2.72 | S 48% | 1.33 | 1.35 | 1.29 | 1.33 |
| 60 | 2.76 | S 53% | 1.13 | 0.83 | 0.72 | 0.89 |
| 61 | 2.79 | S 60% | 1.26 | 0.76 | 0.33 | 0.78 |
| 62 | 2.80 | S 43% | 0.79 | 0.59 | 1.13 | 0.84 |
| 63 | 2.86 | S 61% | 1.26 | 0.59 | 0.63 | 0.83 |
| 64 | 2.88 | S 40% | 1.08 | 1.55 | 0.72 | 1.12 |
| 65 | 2.94 | S 42% | 0.66 | 0.73 | 0.47 | 0.62 |
| 66 | 3.01 | S 48% | 2.45 | 0.83 | 0.92 | 1.40 |
| 67 | 3.04 | S 49% | 1.16 | 0.87 | 1.13 | 1.05 |
| 68 | 3.09 | S 55% | 0.81 | 2.05 | 1.39 | 1.42 |
| 69 | 3.12 | S 45% | 1.33 | 0.81 | 0.96 | 1.03 |
| 70 | 3.19 | S 49% | 1.48 | 1.21 | 0.67 | 1.12 |
| 71 | 3.23 | S 41% | 0.77 | 1.23 | 0.97 | 0.99 |
| 72 | 3.29 | S 39% | 1.13 | 1.25 | 1.47 | 1.28 |
| 73 | 3.31 | S 43% | 0.74 | 1.24 | 0.74 | 0.91 |
| 74 | 3.37 | S 52% | 0.66 | 0.75 | 0.25 | 0.55 |
| 75 | 3.42 | S 46% | 0.95 | 1.02 | 0.55 | 0.84 |
| 76 | 3.44 | S 40% | 0.85 | 1.25 | 1.13 | 1.07 |
| 77 | 3.46 | S 45% | 0.85 | 0.76 | 0.41 | 0.67 |
| 78 | 3.49 | S 54% | 0.92 | 0.86 | 0.58 | 0.79 |
| 79 | 3.55 | S 67% | 1.36 | 0.77 | 0.75 | 0.96 |
| 80 | 3.59 | S 52% | 0.98 | 0.88 | 1.26 | 1.04 |
| 81 | 3.60 | As 45% | 0.86 | 0.74 | 0.28 | 0.63 |
| 82 | 3.70 | S 69% | 0.83 | 1.11 | 0.13 | 0.69 |
| 83 | 3.71 | S 44% | 0.73 | 0.84 | 0.67 | 0.75 |
| 84 | 3.74 | S 43% | 0.77 | 0.73 | 0.65 | 0.72 |
| 85 | 3.80 | S 55% | 1.53 | 1.19 | 0.50 | 1.07 |
| 86 | 3.85 | S 53% | 1.02 | 0.83 | 0.31 | 0.72 |
| 87 | 3.89 | As 47% | 0.68 | 1.14 | 0.52 | 0.78 |
| 88 | 3.96 | S 72% | 1.21 | 0.67 | 0.36 | 0.75 |
| 89 | 3.99 | S 75% | 0.92 | 0.53 | 0.33 | 0.59 |
| 90 | 4.06 | S 69% | 0.99 | 0.75 | 0.55 | 0.76 |
| 91 | 4.14 | S 72% | 0.56 | 0.59 | 0.96 | 0.70 |
| 92 | 4.26 | S 79% | 0.58 | 0.91 | 0.77 | 0.75 |
| 93 | 4.33 | S 79% | 0.52 | 1.43 | 1.20 | 1.05 |
| 94 | 4.44 | S 84% | 0.53 | 1.60 | 0.80 | 0.97 |
| 95 | 4.47 | S 65% | 1.22 | 1.84 | 1.22 | 1.43 |
| 96 | 4.54 | S 54% | 0.10 | 1.18 | 1.83 | 1.03 |
| 97 | 4.60 | S 73% | 0.72 | 0.75 | 0.84 | 0.77 |
| 98 | 4.67 | S 60% | 1.14 | 0.91 | 0.95 | 1.00 |
| 99 | 4.73 | S 77% | 0.68 | 0.91 | 0.43 | 0.67 |
| 100 | 4.77 | S 72% | 0.13 | 0.86 | 0.77 | 0.59 |
| 101 | 4.92 | S 83% | 0.51 | 0.59 | 0.28 | 0.46 |
| 102 | 5.00 | S 74% | 0.73 | 0.73 | 0.20 | 0.55 |
| 103 | 5.07 | S 84% | 0.76 | 0.36 | 0.20 | 0.44 |
| 104 | 5.14 | S 80% | 0.60 | 0.55 | 0.28 | 0.48 |
| 105 | 5.19 | S 77% | 0.62 | 0.82 | 0.42 | 0.62 |
| 106 | 5.25 | S 83% | 0.83 | 0.13 | 0.36 | 0.44 |
| 107 | 5.32 | S 93% | 0.66 | 0.15 | 0.30 | 0.37 |
| 108 | 5.35 | S 96% | 0.80 | −0.01 | 0.45 | 0.41 |
| 109 | 5.36 | S 81% | 0.66 | 0.75 | 0.56 | 0.66 |
| 110 | 5.37 | S 84% | 0.81 | 0.76 | 0.62 | 0.73 |
| 111 | 5.53 | S 82% | 0.71 | 0.65 | 0.22 | 0.53 |
| 112 | 5.87 | S 89% | 0.90 | 0.38 | −0.06 | 0.41 |
| 113 | 5.97 | S 85% | 0.54 | 0.19 | 0.34 | 0.36 |
| 114 | 5.99 | S 85% | 0.46 | 0.66 | 0.36 | 0.50 |
| 115 | 6.04 | S 82% | 0.66 | 0.18 | 0.28 | 0.37 |
| 116 | 6.12 | S 83% | 0.52 | 0.46 | 0.53 | 0.50 |
| 117 | 6.26 | S 88% | 0.48 | 0.40 | 0.45 | 0.44 |
| 118 | 6.34 | S 82% | 0.26 | 0.42 | −0.31 | 0.12 |
| 119 | 6.40 | S 83% | 0.27 | 0.42 | −0.09 | 0.20 |
| 120 | 6.43 | S 87% | 0.73 | 0.43 | 0.23 | 0.46 |
| 121 | 6.56 | S 83% | 0.49 | 0.17 | 0.59 | 0.42 |
| 122 | 6.67 | S 76% | 0.24 | 0.11 | 0.15 | 0.17 |
| 123 | 6.74 | S 78% | 0.38 | 0.28 | 0.27 | 0.31 |
| 124 | 6.76 | S 81% | 0.36 | 0.15 | 0.29 | 0.27 |
| 125 | 6.88 | S 77% | 0.40 | 0.49 | 0.24 | 0.37 |
| 126 | 7.49 | S 90% | 0.90 | 0.01 | 0.25 | 0.39 |
| 127 | 7.75 | S 92% | 0.04 | 0.59 | 0.02 | 0.22 |
| 128 | 7.78 | S 85% | 0.26 | 0.82 | −0.24 | 0.28 |
| 129 | 7.91 | S 91% | 0.10 | 0.70 | −0.03 | 0.26 |
| 130 | 8.14 | S 92% | −0.13 | 0.09 | −0.29 | −0.11 |
| 131 | 8.98 | S 70% | −0.45 | 0.13 | −0.49 | −0.27 |
| 132 | 9.15 | S 93% | 0.32 | 0.66 | 0.13 | 0.37 |
| 133 | 9.55 | S 72% | 0.33 | −0.08 | 0.25 | 0.17 |
| 134 | 9.72 | S 68% | 0.20 | −0.13 | −0.32 | −0.08 |
| 135 | 9.88 | S 69% | 0.52 | 0.01 | −0.12 | 0.14 |
| 136 | 9.98 | S 70% | 0.28 | −0.12 | 0.01 | 0.06 |
| 137 | 10.02 | S 71% | 0.56 | −0.03 | 0.12 | 0.21 |
| 138 | 10.08 | S 71% | 0.33 | 0.00 | 0.01 | 0.12 |
| 139 | 10.16 | S 70% | 0.31 | 0.01 | −0.06 | 0.09 |
| 140 | 10.32 | S 67% | 0.10 | −0.11 | −0.05 | −0.02 |
| 141 | 10.46 | S 79% | 0.52 | 0.61 | −0.06 | 0.36 |
| 142 | 10.60 | S 69% | 0.22 | 0.02 | −0.08 | 0.05 |
| 143 | 10.63 | S 70% | 0.10 | 0.11 | −0.11 | 0.04 |
| 144 | 10.64 | S 75% | 0.53 | 0.06 | −0.12 | 0.16 |
| 145 | 10.66 | S 77% | 0.24 | 0.10 | 0.21 | 0.18 |
| 146 | 10.72 | S 67% | 0.22 | 0.00 | 0.01 | 0.07 |
| 147 | 10.77 | S 76% | 0.36 | −0.13 | 0.05 | 0.09 |
| 148 | 10.84 | S 78% | 0.47 | 0.04 | 0.12 | 0.21 |
| 149 | 10.85 | S 76% | 0.38 | 0.14 | 0.13 | 0.22 |
| 150 | 10.87 | S 79% | 0.40 | 0.13 | 0.18 | 0.24 |
| 151 | 10.98 | S 78% | 0.43 | −0.01 | 0.05 | 0.16 |
| 152 | 11.03 | S 75% | 0.42 | 0.21 | −0.02 | 0.20 |
| 153 | 11.09 | S 72% | 0.35 | 0.21 | 0.14 | 0.23 |
| 154 | 11.12 | S 77% | 0.33 | 0.04 | 0.01 | 0.12 |
| 155 | 11.27 | S 76% | 0.25 | 0.17 | −0.02 | 0.13 |
| 156 | 11.34 | S 76% | 0.32 | 0.01 | 0.14 | 0.16 |
| 157 | 11.48 | S 78% | 0.15 | 0.43 | 0.25 | 0.28 |
| 158 | 11.81 | S 72% | 0.07 | 0.25 | 0.01 | 0.11 |
| 159 | 11.96 | S 73% | 0.07 | 0.03 | 0.27 | 0.12 |
| 160 | 12.08 | S 73% | −0.13 | 0.15 | 0.34 | 0.12 |
| 161 | 12.12 | S 74% | 0.05 | 0.06 | 0.33 | 0.15 |
| 162 | 12.20 | S 75% | −0.01 | 0.22 | 0.20 | 0.14 |
| 163 | 12.32 | S 73% | 0.00 | 0.01 | 0.30 | 0.10 |
| 164 | 12.59 | S 72% | 0.12 | 0.07 | 0.43 | 0.21 |
| 165 | 12.79 | S 73% | 0.27 | 0.19 | 0.26 | 0.24 |
| 166 | 13.10 | S 72% | −0.11 | 0.08 | 0.28 | 0.08 |
| 167 | 13.14 | S 72% | −0.08 | 0.26 | 0.27 | 0.15 |
| 168 | 13.22 | S 72% | −0.11 | 0.19 | 0.36 | 0.15 |
| 169 | 13.35 | S 72% | −0.12 | 0.16 | 0.35 | 0.13 |
| 170 | 14.31 | S 99% | 0.13 | 0.24 | 0.17 | 0.18 |
| 171 | 14.54 | S 100% | 0.23 | 0.17 | 0.15 | 0.18 |
| 172 | 14.57 | S 100% | 0.24 | 0.03 | 0.21 | 0.16 |
| 173 | 14.63 | S 100% | 0.18 | 0.11 | 0.10 | 0.13 |
| 174 | 14.76 | S 100% | 0.11 | 0.26 | 0.17 | 0.18 |
| 175 | 14.78 | S 99% | 0.11 | 0.18 | 0.13 | 0.14 |
| 176 | 14.92 | S 99% | 0.28 | 0.13 | 0.02 | 0.14 |
| 177 | 14.94 | S 99% | 0.29 | 0.00 | 0.03 | 0.11 |
| 178 | 15.00 | S 100% | 0.10 | 0.10 | 0.16 | 0.12 |
| 179 | 15.01 | S 100% | 0.12 | 0.13 | 0.16 | 0.13 |
| 180 | 15.05 | S 100% | 0.25 | 0.17 | 0.07 | 0.16 |

Over the whole mesh, with the branches numbered by frequency at each wave vector:

| Branch | Range (THz) | Mean γ | Its standard deviation | Heat capacity at 300 K (k) | Mostly |
| --- | --- | --- | --- | --- | --- |
| 1 | 0.09 to 0.53 | 1.73 | 1.02 | 0.991 | S 36% |
| 2 | 0.15 to 0.64 | 2.15 | 0.59 | 0.999 | S 33% |
| 3 | 0.28 to 0.70 | 2.23 | 0.47 | 0.999 | S 33% |
| 4 | 0.51 to 0.75 | 2.06 | 0.57 | 0.999 | S 29% |
| 5 | 0.62 to 0.80 | 2.05 | 0.43 | 0.999 | S 28% |
| 6 | 0.68 to 0.83 | 2.02 | 0.46 | 0.999 | S 28% |
| 7 | 0.71 to 0.90 | 1.93 | 0.53 | 0.999 | S 29% |
| 8 | 0.77 to 0.95 | 1.86 | 0.40 | 0.998 | S 30% |
| 9 | 0.81 to 1.00 | 1.92 | 0.34 | 0.998 | S 30% |
| 10 | 0.84 to 1.04 | 1.77 | 0.36 | 0.998 | S 31% |
| 11 | 0.89 to 1.07 | 1.79 | 0.40 | 0.998 | S 32% |
| 12 | 0.95 to 1.12 | 1.69 | 0.29 | 0.998 | S 31% |
| 13 | 1.00 to 1.15 | 1.76 | 0.30 | 0.998 | S 30% |
| 14 | 1.04 to 1.18 | 1.71 | 0.28 | 0.997 | S 29% |
| 15 | 1.06 to 1.21 | 1.69 | 0.23 | 0.997 | S 29% |
| 16 | 1.12 to 1.23 | 1.68 | 0.28 | 0.997 | S 29% |
| 17 | 1.16 to 1.26 | 1.60 | 0.28 | 0.997 | S 26% |
| 18 | 1.20 to 1.28 | 1.62 | 0.30 | 0.997 | S 26% |
| 19 | 1.22 to 1.31 | 1.75 | 0.28 | 0.997 | S 27% |
| 20 | 1.26 to 1.33 | 1.76 | 0.28 | 0.996 | S 28% |
| 21 | 1.29 to 1.39 | 1.82 | 0.22 | 0.996 | S 28% |
| 22 | 1.32 to 1.41 | 1.84 | 0.31 | 0.996 | S 29% |
| 23 | 1.35 to 1.44 | 1.87 | 0.33 | 0.996 | S 30% |
| 24 | 1.39 to 1.47 | 1.79 | 0.29 | 0.996 | S 30% |
| 25 | 1.42 to 1.50 | 1.75 | 0.27 | 0.995 | S 30% |
| 26 | 1.43 to 1.53 | 1.81 | 0.27 | 0.995 | S 31% |
| 27 | 1.47 to 1.56 | 1.81 | 0.28 | 0.995 | S 31% |
| 28 | 1.49 to 1.60 | 1.81 | 0.27 | 0.995 | S 31% |
| 29 | 1.54 to 1.63 | 1.81 | 0.24 | 0.995 | S 31% |
| 30 | 1.58 to 1.67 | 1.69 | 0.23 | 0.994 | S 30% |
| 31 | 1.61 to 1.71 | 1.59 | 0.23 | 0.994 | S 30% |
| 32 | 1.64 to 1.73 | 1.64 | 0.19 | 0.994 | S 31% |
| 33 | 1.69 to 1.76 | 1.67 | 0.20 | 0.994 | S 32% |
| 34 | 1.72 to 1.79 | 1.72 | 0.19 | 0.993 | S 32% |
| 35 | 1.76 to 1.83 | 1.65 | 0.17 | 0.993 | S 32% |
| 36 | 1.77 to 1.85 | 1.71 | 0.15 | 0.993 | S 33% |
| 37 | 1.82 to 1.89 | 1.64 | 0.17 | 0.993 | S 32% |
| 38 | 1.84 to 1.91 | 1.64 | 0.16 | 0.992 | S 31% |
| 39 | 1.87 to 1.95 | 1.64 | 0.19 | 0.992 | S 32% |
| 40 | 1.90 to 1.98 | 1.64 | 0.19 | 0.992 | S 34% |
| 41 | 1.93 to 2.01 | 1.77 | 0.20 | 0.992 | S 36% |
| 42 | 1.99 to 2.06 | 1.84 | 0.17 | 0.991 | S 36% |
| 43 | 2.02 to 2.09 | 1.85 | 0.19 | 0.991 | S 37% |
| 44 | 2.05 to 2.13 | 1.90 | 0.16 | 0.991 | S 38% |
| 45 | 2.08 to 2.17 | 1.87 | 0.15 | 0.990 | S 38% |
| 46 | 2.11 to 2.20 | 1.73 | 0.12 | 0.990 | S 44% |
| 47 | 2.15 to 2.25 | 1.63 | 0.15 | 0.990 | S 44% |
| 48 | 2.18 to 2.29 | 1.59 | 0.14 | 0.989 | S 45% |
| 49 | 2.21 to 2.33 | 1.62 | 0.16 | 0.989 | S 45% |
| 50 | 2.26 to 2.36 | 1.67 | 0.11 | 0.989 | S 43% |
| 51 | 2.30 to 2.40 | 1.57 | 0.17 | 0.988 | S 42% |
| 52 | 2.35 to 2.43 | 1.53 | 0.17 | 0.988 | S 42% |
| 53 | 2.39 to 2.48 | 1.51 | 0.16 | 0.988 | S 40% |
| 54 | 2.43 to 2.54 | 1.49 | 0.10 | 0.987 | S 40% |
| 55 | 2.49 to 2.58 | 1.32 | 0.14 | 0.986 | S 42% |
| 56 | 2.52 to 2.62 | 1.33 | 0.10 | 0.986 | S 45% |
| 57 | 2.58 to 2.65 | 1.26 | 0.12 | 0.985 | S 41% |
| 58 | 2.63 to 2.70 | 1.32 | 0.13 | 0.985 | S 44% |
| 59 | 2.68 to 2.77 | 1.34 | 0.14 | 0.984 | S 42% |
| 60 | 2.74 to 2.81 | 1.08 | 0.19 | 0.984 | S 45% |
| 61 | 2.79 to 2.84 | 1.13 | 0.21 | 0.983 | S 42% |
| 62 | 2.81 to 2.90 | 0.99 | 0.15 | 0.983 | S 43% |
| 63 | 2.86 to 2.99 | 0.89 | 0.09 | 0.982 | S 49% |
| 64 | 2.88 to 3.01 | 1.00 | 0.16 | 0.982 | S 49% |
| 65 | 2.93 to 3.05 | 1.02 | 0.14 | 0.981 | S 50% |
| 66 | 2.96 to 3.08 | 1.11 | 0.14 | 0.981 | S 50% |
| 67 | 3.03 to 3.12 | 1.13 | 0.12 | 0.980 | S 52% |
| 68 | 3.09 to 3.17 | 1.26 | 0.13 | 0.979 | S 49% |
| 69 | 3.12 to 3.24 | 1.03 | 0.16 | 0.979 | S 49% |
| 70 | 3.17 to 3.25 | 1.10 | 0.18 | 0.978 | S 48% |
| 71 | 3.21 to 3.28 | 1.05 | 0.18 | 0.978 | S 43% |
| 72 | 3.25 to 3.30 | 0.98 | 0.23 | 0.977 | S 44% |
| 73 | 3.29 to 3.34 | 0.89 | 0.10 | 0.977 | S 43% |
| 74 | 3.35 to 3.40 | 0.60 | 0.12 | 0.976 | S 42% |
| 75 | 3.38 to 3.43 | 0.88 | 0.13 | 0.976 | S 42% |
| 76 | 3.42 to 3.47 | 0.82 | 0.09 | 0.975 | S 45% |
| 77 | 3.46 to 3.53 | 0.78 | 0.11 | 0.974 | S 50% |
| 78 | 3.48 to 3.55 | 0.82 | 0.07 | 0.974 | S 56% |
| 79 | 3.53 to 3.59 | 0.89 | 0.08 | 0.973 | S 54% |
| 80 | 3.57 to 3.63 | 0.93 | 0.09 | 0.973 | S 55% |
| 81 | 3.61 to 3.67 | 0.80 | 0.11 | 0.972 | S 50% |
| 82 | 3.66 to 3.75 | 0.79 | 0.08 | 0.971 | S 57% |
| 83 | 3.70 to 3.78 | 0.81 | 0.05 | 0.971 | S 56% |
| 84 | 3.74 to 3.81 | 0.70 | 0.09 | 0.970 | S 46% |
| 85 | 3.79 to 3.86 | 0.86 | 0.13 | 0.969 | S 50% |
| 86 | 3.84 to 3.89 | 0.81 | 0.14 | 0.969 | S 49% |
| 87 | 3.87 to 3.97 | 0.76 | 0.06 | 0.968 | S 53% |
| 88 | 3.96 to 4.02 | 0.68 | 0.05 | 0.967 | S 69% |
| 89 | 3.99 to 4.12 | 0.69 | 0.06 | 0.966 | S 74% |
| 90 | 4.05 to 4.14 | 0.71 | 0.03 | 0.965 | S 77% |
| 91 | 4.14 to 4.19 | 0.71 | 0.04 | 0.964 | S 74% |
| 92 | 4.26 to 4.35 | 0.97 | 0.17 | 0.961 | S 78% |
| 93 | 4.32 to 4.41 | 1.08 | 0.09 | 0.960 | S 80% |
| 94 | 4.43 to 4.46 | 1.00 | 0.08 | 0.959 | S 81% |
| 95 | 4.45 to 4.48 | 1.31 | 0.09 | 0.959 | S 70% |
| 96 | 4.54 to 4.60 | 0.97 | 0.05 | 0.957 | S 60% |
| 97 | 4.59 to 4.66 | 0.90 | 0.07 | 0.956 | S 70% |
| 98 | 4.67 to 4.71 | 0.87 | 0.09 | 0.954 | S 62% |
| 99 | 4.70 to 4.77 | 0.62 | 0.04 | 0.953 | S 75% |
| 100 | 4.77 to 4.79 | 0.60 | 0.02 | 0.953 | S 73% |
| 101 | 4.88 to 4.96 | 0.44 | 0.03 | 0.950 | S 79% |
| 102 | 4.92 to 5.00 | 0.56 | 0.02 | 0.949 | S 80% |
| 103 | 5.02 to 5.08 | 0.45 | 0.01 | 0.947 | S 82% |
| 104 | 5.10 to 5.14 | 0.45 | 0.03 | 0.946 | S 78% |
| 105 | 5.14 to 5.20 | 0.63 | 0.03 | 0.945 | S 79% |
| 106 | 5.26 to 5.30 | 0.44 | 0.01 | 0.942 | S 87% |
| 107 | 5.31 to 5.32 | 0.37 | 0.03 | 0.942 | S 94% |
| 108 | 5.33 to 5.36 | 0.53 | 0.09 | 0.941 | S 91% |
| 109 | 5.36 to 5.39 | 0.63 | 0.05 | 0.941 | S 83% |
| 110 | 5.37 to 5.44 | 0.58 | 0.08 | 0.940 | S 82% |
| 111 | 5.53 to 5.73 | 0.60 | 0.02 | 0.935 | S 77% |
| 112 | 5.80 to 5.87 | 0.36 | 0.04 | 0.931 | S 88% |
| 113 | 5.88 to 5.97 | 0.29 | 0.05 | 0.928 | S 85% |
| 114 | 5.95 to 6.01 | 0.41 | 0.08 | 0.927 | S 84% |
| 115 | 5.97 to 6.04 | 0.44 | 0.06 | 0.926 | S 85% |
| 116 | 6.00 to 6.13 | 0.53 | 0.04 | 0.925 | S 85% |
| 117 | 6.21 to 6.27 | 0.44 | 0.02 | 0.921 | S 87% |
| 118 | 6.29 to 6.35 | 0.17 | 0.03 | 0.919 | S 79% |
| 119 | 6.33 to 6.42 | 0.32 | 0.10 | 0.918 | S 87% |
| 120 | 6.35 to 6.45 | 0.20 | 0.15 | 0.917 | S 85% |
| 121 | 6.56 to 6.61 | 0.31 | 0.10 | 0.912 | S 81% |
| 122 | 6.64 to 6.68 | 0.20 | 0.03 | 0.911 | S 77% |
| 123 | 6.68 to 6.76 | 0.31 | 0.02 | 0.909 | S 79% |
| 124 | 6.71 to 6.80 | 0.26 | 0.02 | 0.908 | S 81% |
| 125 | 6.77 to 6.90 | 0.32 | 0.04 | 0.906 | S 78% |
| 126 | 7.31 to 7.53 | 0.35 | 0.02 | 0.891 | S 91% |
| 127 | 7.69 to 7.76 | 0.24 | 0.01 | 0.882 | S 92% |
| 128 | 7.78 to 7.80 | 0.28 | 0.01 | 0.880 | S 86% |
| 129 | 7.85 to 7.92 | 0.25 | 0.01 | 0.877 | S 89% |
| 130 | 8.13 to 8.14 | −0.13 | 0.00 | 0.870 | S 91% |
| 131 | 8.98 to 9.05 | −0.25 | 0.02 | 0.843 | S 71% |
| 132 | 9.14 to 9.15 | 0.35 | 0.01 | 0.839 | S 92% |
| 133 | 9.55 to 9.59 | 0.12 | 0.03 | 0.825 | S 72% |
| 134 | 9.73 to 9.83 | −0.08 | 0.00 | 0.819 | S 69% |
| 135 | 9.89 to 10.04 | 0.15 | 0.01 | 0.813 | S 70% |
| 136 | 9.99 to 10.07 | 0.12 | 0.03 | 0.810 | S 72% |
| 137 | 10.03 to 10.22 | 0.11 | 0.05 | 0.807 | S 72% |
| 138 | 10.08 to 10.23 | 0.13 | 0.04 | 0.806 | S 71% |
| 139 | 10.16 to 10.29 | 0.15 | 0.04 | 0.804 | S 72% |
| 140 | 10.33 to 10.46 | 0.15 | 0.15 | 0.798 | S 72% |
| 141 | 10.45 to 10.50 | 0.22 | 0.13 | 0.796 | S 76% |
| 142 | 10.55 to 10.61 | 0.10 | 0.04 | 0.792 | S 73% |
| 143 | 10.62 to 10.67 | 0.12 | 0.05 | 0.790 | S 74% |
| 144 | 10.64 to 10.70 | 0.13 | 0.03 | 0.789 | S 74% |
| 145 | 10.66 to 10.73 | 0.13 | 0.03 | 0.788 | S 75% |
| 146 | 10.70 to 10.76 | 0.12 | 0.03 | 0.787 | S 72% |
| 147 | 10.74 to 10.80 | 0.14 | 0.04 | 0.785 | S 75% |
| 148 | 10.80 to 10.85 | 0.16 | 0.04 | 0.783 | S 75% |
| 149 | 10.82 to 10.89 | 0.17 | 0.04 | 0.783 | S 75% |
| 150 | 10.87 to 10.93 | 0.21 | 0.03 | 0.781 | S 76% |
| 151 | 10.97 to 10.99 | 0.16 | 0.01 | 0.778 | S 76% |
| 152 | 11.00 to 11.08 | 0.16 | 0.06 | 0.776 | S 75% |
| 153 | 11.06 to 11.13 | 0.14 | 0.04 | 0.774 | S 75% |
| 154 | 11.12 to 11.22 | 0.17 | 0.03 | 0.772 | S 74% |
| 155 | 11.21 to 11.27 | 0.17 | 0.04 | 0.769 | S 75% |
| 156 | 11.28 to 11.35 | 0.17 | 0.02 | 0.767 | S 75% |
| 157 | 11.41 to 11.49 | 0.27 | 0.00 | 0.762 | S 76% |
| 158 | 11.79 to 11.82 | 0.10 | 0.01 | 0.749 | S 71% |
| 159 | 11.94 to 11.98 | 0.12 | 0.01 | 0.744 | S 73% |
| 160 | 12.07 to 12.12 | 0.13 | 0.01 | 0.739 | S 73% |
| 161 | 12.09 to 12.19 | 0.15 | 0.00 | 0.738 | S 75% |
| 162 | 12.19 to 12.24 | 0.13 | 0.00 | 0.735 | S 74% |
| 163 | 12.30 to 12.33 | 0.10 | 0.00 | 0.731 | S 73% |
| 164 | 12.56 to 12.62 | 0.22 | 0.00 | 0.721 | S 72% |
| 165 | 12.75 to 12.86 | 0.24 | 0.00 | 0.714 | S 73% |
| 166 | 13.06 to 13.11 | 0.08 | 0.01 | 0.703 | S 72% |
| 167 | 13.10 to 13.15 | 0.14 | 0.00 | 0.701 | S 72% |
| 168 | 13.20 to 13.23 | 0.14 | 0.00 | 0.698 | S 72% |
| 169 | 13.24 to 13.44 | 0.13 | 0.00 | 0.694 | S 72% |
| 170 | 14.30 to 14.32 | 0.18 | 0.00 | 0.658 | S 99% |
| 171 | 14.54 to 14.54 | 0.18 | 0.00 | 0.649 | S 100% |
| 172 | 14.57 to 14.57 | 0.16 | 0.00 | 0.648 | S 100% |
| 173 | 14.63 to 14.63 | 0.13 | 0.00 | 0.646 | S 100% |
| 174 | 14.76 to 14.77 | 0.18 | 0.00 | 0.641 | S 100% |
| 175 | 14.78 to 14.79 | 0.14 | 0.00 | 0.640 | S 99% |
| 176 | 14.91 to 14.92 | 0.14 | 0.00 | 0.635 | S 99% |
| 177 | 14.94 to 14.95 | 0.11 | 0.00 | 0.634 | S 99% |
| 178 | 14.99 to 15.00 | 0.12 | 0.01 | 0.632 | S 100% |
| 179 | 15.00 to 15.01 | 0.13 | 0.00 | 0.632 | S 100% |
| 180 | 15.04 to 15.05 | 0.16 | 0.00 | 0.630 | S 100% |

#### Expansion to first order

Warming at a fixed cell builds up a thermal pressure, positive in compression, whose slope with temperature is Σ c·γᵢ/V over the modes, where c is a mode's heat capacity. Letting the cell yield turns that into α = S·Σ c·γ/V. At 300 K, Cv = 2.7202 k per atom and V = 26.361 Å³ per atom, so Cv/V = 1.4247 MPa/K.

| Direction | γ, weighted by heat capacity | Thermal pressure's slope (MPa/K) | α (10⁻⁶/K) |
| --- | --- | --- | --- |
| xx | 0.976 | 1.391 | 33.12 |
| yy | 0.932 | 1.327 | 31.71 |
| zz | 0.893 | 1.272 | 24.39 |
| yz | 0.004 | 0.006 | 12.48 |
| xz | 0.065 | 0.093 | 4.31 |
| xy | 0.010 | 0.014 | 8.66 |

The first three add up to a volume coefficient of 89.2×10⁻⁶/K, and the shears are engineering strains. The tensor's principal values are 20.8, 29.3, 39.1×10⁻⁶/K. Zero-point motion alone swells the static cell by 0.62% in volume. The heat capacity at constant pressure adds T·V·α·C·α, which is 0.0686 k per atom at 300 K.

| T (K) | γ = αBV/Cv | α along a (10⁻⁶/K) | along b | along c | α volume | Volume over the static one (%) | Cp (J/(K mol of atoms)) |
| --- | --- | --- | --- | --- | --- | --- | --- |
| 30 | 1.659 | 12.36 | 12.75 | 11.00 | 38.99 | 0.670 | 5.519 |
| 40 | 1.553 | 15.97 | 16.22 | 15.05 | 50.16 | 0.715 | 7.595 |
| 50 | 1.467 | 18.82 | 18.93 | 17.64 | 58.34 | 0.769 | 9.363 |
| 75 | 1.311 | 23.66 | 23.36 | 20.81 | 70.75 | 0.933 | 12.745 |
| 100 | 1.201 | 26.62 | 25.79 | 22.03 | 77.28 | 1.118 | 15.223 |
| 125 | 1.122 | 28.59 | 27.23 | 22.59 | 81.16 | 1.317 | 17.159 |
| 150 | 1.063 | 29.94 | 28.13 | 22.92 | 83.67 | 1.523 | 18.693 |
| 200 | 0.990 | 31.62 | 29.16 | 23.30 | 86.64 | 1.950 | 20.869 |
| 250 | 0.949 | 32.56 | 29.70 | 23.52 | 88.25 | 2.387 | 22.259 |
| 300 | 0.925 | 33.12 | 30.01 | 23.66 | 89.21 | 2.831 | 23.187 |
| 350 | 0.909 | 33.48 | 30.20 | 23.76 | 89.82 | 3.279 | 23.840 |
| 400 | 0.898 | 33.73 | 30.34 | 23.82 | 90.24 | 3.729 | 24.324 |
| 450 | 0.891 | 33.90 | 30.43 | 23.87 | 90.53 | 4.181 | 24.699 |
| 500 | 0.886 | 34.03 | 30.49 | 23.90 | 90.75 | 4.634 | 25.003 |
| 600 | 0.878 | 34.20 | 30.58 | 23.95 | 91.03 | 5.543 | 25.478 |

Under 30 K the mesh is too coarse for the few modes that count. By 700 K the strain from warming has passed 1.7% in the mean or 3% in one direction, and a theory of first order gives no value.

#### The quasi-harmonic approximation over volume

At each of these volumes the cell's shape and the atoms were relaxed in the static potential, and the phonons were calculated again. Energies are in meV per atom, the static one being measured from the static minimum.

| Change (%) | Volume (Å³/atom) | Static energy | Static pressure (GPa) | Lowest mode (THz) | Mean (THz) | Phonons' free energy at 0 K | 300 K | 600 K | 900 K | In the fit |
| --- | --- | --- | --- | --- | --- | --- | --- | --- | --- | --- |
| −3.5 | 25.438 | 1.64 | 0.597 | 0.10 | 5.809 | 36.04 | −26.06 | −165.89 | −344.95 | yes |
| −2.0 | 25.834 | 0.51 | 0.320 | 0.10 | 5.767 | 35.78 | −27.13 | −167.98 | −348.06 | yes |
| −1.0 | 26.097 | 0.12 | 0.154 | 0.09 | 5.740 | 35.61 | −27.86 | −169.39 | −350.17 | yes |
| 0.0 | 26.361 | 0.00 | 0.000 | 0.09 | 5.716 | 35.46 | −28.55 | −170.74 | −352.19 | yes |
| 1.0 | 26.625 | 0.12 | −0.142 | 0.08 | 5.692 | 35.31 | −29.22 | −172.05 | −354.14 | yes |
| 2.0 | 26.888 | 0.46 | −0.272 | 0.08 | 5.670 | 35.17 | −29.87 | −173.34 | −356.07 | yes |
| 3.5 | 27.284 | 1.35 | −0.446 | 0.05 | 5.636 | 34.96 | −30.96 | −175.48 | −359.28 | yes |
| 5.0 | 27.679 | 2.64 | −0.594 | 0.05 | 5.608 | 34.79 | −31.89 | −177.30 | −362.00 | yes |
| 7.0 | 28.206 | 4.87 | −0.758 | 0.05 | 5.573 | 34.57 | −33.11 | −179.71 | −365.59 | yes |
| 9.5 | 28.865 | 8.33 | −0.920 | 0.04i | 5.538 | 34.36 | −34.42 | −182.29 | −369.46 | no |

Modes that are imaginary or under 0.1 THz are left out of the sums, and take their entropy with them. So the fit uses the longest run of volumes round the static one in which a real lowest mode keeps a third of its frequency, the share that is left out changes by under 0.05%, the cell relaxed, and the results lie on smooth curves.

The static energy is fitted by a third-order Birch–Murnaghan curve, which gives the calculated pressures within 0.01 GPa, and the phonons' free energy by a parabola, which misses it at 300 K by at most 0.058 meV per atom. Their sum F is least at the equilibrium volume. There B = V·∂²F/∂V², α = (∂s/∂V)/B with s the entropy, and Cp = Cv + T·V·B·α².

| T (K) | Volume (Å³/atom) | B (GPa) | α volume (10⁻⁶/K) | The same to first order | Cp (J/(K mol of atoms)) |
| --- | --- | --- | --- | --- | --- |
| 0 | 26.5233 | 14.5 | 0.0 | 0.0 | 0.000 |
| 50 | 26.5648 | 14.3 | 61.3 | 58.3 | 9.427 |
| 75 | 26.6105 | 14.1 | 74.8 | 70.8 | 12.806 |
| 100 | 26.6631 | 13.9 | 82.5 | 77.3 | 15.282 |
| 125 | 26.7198 | 13.6 | 87.5 | 81.2 | 17.220 |
| 150 | 26.7793 | 13.4 | 91.3 | 83.7 | 18.756 |
| 200 | 26.9059 | 13.0 | 96.8 | 86.6 | 20.943 |
| 250 | 27.0395 | 12.6 | 101.0 | 88.2 | 22.350 |
| 300 | 27.1793 | 12.2 | 104.8 | 89.2 | 23.302 |
| 350 | 27.3246 | 11.7 | 108.4 | 89.8 | 23.985 |
| 400 | 27.4754 | 11.3 | 112.0 | 90.2 | 24.506 |
| 450 | 27.6318 | 10.9 | 115.6 | 90.5 | 24.927 |
| 500 | 27.7944 | 10.5 | 119.4 | 90.7 | 25.285 |
| 600 | 28.1397 | 9.6 | 127.5 | 91.0 | 25.894 |

By 700 K the least free energy has left the volumes in the fit, and no value is given.

#### Error bars

The first-order calculation was repeated with a supercell of 600 atoms, a mesh of 8×4×4 and strains of ±1.0%. Its lowest mode is 0.13 THz. At 300 K the two runs give the following.

| Run | α along a (10⁻⁶/K) | along b | along c | α volume | γ = αBV/Cv | Static B (GPa) | Cp (J/(K mol of atoms)) | Entropy (J/(K mol of atoms)) |
| --- | --- | --- | --- | --- | --- | --- | --- | --- |
| Main | 33.12 | 30.01 | 23.66 | 89.21 | 0.92 | 14.77 | 23.19 | 36.70 |
| Repeated | 33.86 | 27.62 | 24.58 | 87.52 | 0.91 | 14.76 | 23.17 | 36.71 |

The fit over volume was repeated without an outer volume.

| Fit | B (GPa) | α volume (10⁻⁶/K) |
| --- | --- | --- |
| All volumes | 12.15 | 104.81 |
| Without the smallest | 12.21 | 104.35 |
| Without the largest | 12.04 | 107.44 |

The potential was tested against r²SCAN+rVV10 in a cell of 60 atoms of ordering F1-16, at rest and with every atom moved at random by about 0.06 Å along each axis, one way and then the opposite way. The part of the forces that changes sign is harmonic, and the part that keeps its sign is anharmonic.

| Part | DFT's rms force (eV/Å) | The potential's over DFT's, by least squares | Rms miss |
| --- | --- | --- | --- |
| Harmonic | 0.7311 | 1.04 | 6% |
| Anharmonic | 0.2197 | 1.02 | 4% |

Scaling each set of constants to match DFT gives a further row. The expansion goes as the cubic constants over the square of the harmonic ones, γ as their plain ratio, B as the harmonic ones, and the entropy as −1.5R times their logarithm.

| Value | Source | Arithmetic | Change |
| --- | --- | --- | --- |
| Volume expansion, first order (10⁻⁶/K) | supercell, mesh and strain | 87.52 − 89.21 | −1.69 |
| Volume expansion, first order (10⁻⁶/K) | the two theories | 104.81 − 89.21 | 15.60 |
| Volume expansion, first order (10⁻⁶/K) | the overall force ratio to DFT | 89.21 × (1.04²/1.02 − 1) | 5.39 |
| Volume expansion, quasi-harmonic over volume (10⁻⁶/K) | the two theories | 89.21 − 104.81 | −15.60 |
| Volume expansion, quasi-harmonic over volume (10⁻⁶/K) | the fit's range | 107.44 − 104.81 | 2.63 |
| Volume expansion, quasi-harmonic over volume (10⁻⁶/K) | the overall force ratio to DFT | 104.81 × (1.04²/1.02 − 1) | 6.33 |
| Grüneisen parameter, αBV/Cv | supercell, mesh and strain | 0.91 − 0.92 | −0.01 |
| Grüneisen parameter, αBV/Cv | the two theories | 15.60 × 0.0104, which is BV/Cv in 10⁶ K | 0.16 |
| Grüneisen parameter, αBV/Cv | the overall force ratio to DFT | 0.92 × (1.04/1.02 − 1) | 0.02 |
| Cp (J/(K mol of atoms)) | supercell, mesh and strain | 23.17 − 23.19 | −0.02 |
| Cp (J/(K mol of atoms)) | the expansion's bar | 2 × 16.59/89.21 × 0.57, which is Cp − Cv | 0.21 |
| Vibrational entropy (J/(K mol of atoms)) | supercell, mesh and strain | 36.71 − 36.70 | 0.01 |
| Vibrational entropy (J/(K mol of atoms)) | the overall force ratio to DFT | 1.5R × ln 1.04 | 0.49 |
| Static bulk modulus (GPa) | supercell, mesh and strain | 14.76 − 14.77 | −0.01 |
| Static bulk modulus (GPa) | the overall force ratio to DFT | 14.77 × (1/1.04 − 1) | −0.57 |
| Bulk modulus, quasi-harmonic over volume (GPa) | the fit's range | 12.04 − 12.15 | −0.11 |
| Bulk modulus, quasi-harmonic over volume (GPa) | the overall force ratio to DFT | 12.15 × (1/1.04 − 1) | −0.47 |

A value's bar is the root of the sum of the squares of its changes, and at least one in the last place that is printed.

### The polymorph's values

| At 300 K | Value | Error bar | The bar covers | Spread among orderings |
| --- | --- | --- | --- | --- |
| Volume expansion, first order (10⁻⁶/K) | 88.8 | ±12.6 | supercell, mesh and strain; the two theories; the overall force ratio to DFT | 0.2 |
| Volume expansion, quasi-harmonic over volume (10⁻⁶/K) | 100.1 | ±13.0 | the two theories; the fit's range; the overall force ratio to DFT | 2.3 |
| Grüneisen parameter, αBV/Cv | 0.94 | ±0.12 | supercell, mesh and strain; the two theories; the overall force ratio to DFT | 0.01 |
| Cp (J/(K mol of atoms)) | 23.21 | ±0.17 | supercell, mesh and strain; the expansion's bar | 0.01 |
| Vibrational entropy (J/(K mol of atoms)) | 36.65 | ±0.49 | supercell, mesh and strain; the overall force ratio to DFT | 0.03 |
| Static bulk modulus (GPa) | 15.2 | ±0.6 | supercell, mesh and strain; the overall force ratio to DFT | 0.2 |
| Bulk modulus, quasi-harmonic over volume (GPa) | 12.7 | ±0.5 | the fit's range; the overall force ratio to DFT | 0.3 |
| Cp (J/(g K)) | 0.440 | ±0.003 | supercell, mesh and strain; the expansion's bar | 0.000 |
| Debye temperature of the hot limit, from the mean square frequency (K) | 444 | not calculated | nothing | 0 |

The linear expansion of ordering F1-1 at 300 K, to first order and in 10⁻⁶/K, is:

| Run | Along a | Along b | Along c | Least principal value | Middle | Greatest |
| --- | --- | --- | --- | --- | --- | --- |
| Main | 39.4 | 26.4 | 27.2 | 16.6 | 27.3 | 44.8 |
| Repeated with other settings | 36.5 | 28.4 | 26.8 | 18.1 | 24.0 | 46.5 |

As a test, six supercells were drawn from the harmonic phonons' own distribution of displacements, with zero-point motion. This is the rms force that the harmonic constants miss in them, as a share of the whole, at the first of 100, 300 and 600 K where it passes 40%. The test's supercell is smaller than the phonons', and has harmonic constants of its own. A large share need not shift an element's mean frequency much.

| T (K) | All atoms of ordering F1-1 | S | K | As | Rb | Ag | Hg |
| --- | --- | --- | --- | --- | --- | --- | --- |
| 300 | 35% | 30% | 44% | 35% | 52% | 78% | 40% |
| 600 | 50% | 43% | 63% | 51% | 59% | 87% | 59% |

| T (K) | All atoms of ordering F1-16 | S | K | As | Rb | Ag | Hg |
| --- | --- | --- | --- | --- | --- | --- | --- |
| 300 | 32% | 32% | 48% | 29% | 54% | 45% | 35% |
| 600 | 44% | 43% | 61% | 41% | 57% | 69% | 52% |

Each error bar is the weighted mean of the orderings' own. No bar covers anharmonicity beyond the quasi-harmonic level or the functional's error. The test against DFT enters only as overall ratios of the forces in a fixed cell, and strains nothing, so the potential's error can be far over these bars, most of all in the bulk modulus. In ordering F1-1 50% of the rms force at 600 K isn't harmonic, so its values at that temperature and above are rough. For Ag in ordering F1-1 78% of the rms force isn't harmonic at 300 K, so that element's motion is rough from there. In ordering F1-16 44% of the rms force at 600 K isn't harmonic, so its values at that temperature and above are rough. For Rb in ordering F1-16 54% of the rms force isn't harmonic at 300 K, so that element's motion is rough from there. No separate long-range electric term is added to the phonons, so the splitting of longitudinal from transverse optical modes is missing at Γ and rough near it. Values above room temperature assume that the phase survives.

The route over volume fits a parabola to the phonons' free energy and entropy. On the same volumes, other polynomials give:

| T (K) | Fit | Volume expansion (10⁻⁶/K) | Bulk modulus (GPa) |
| --- | --- | --- | --- |
| 600 | Parabola, as above | 117.8 | 10.3 |
| 600 | Cubic | 100.0 | 11.8 |
| 600 | Quartic | 88.3 | 13.4 |

So these quasi-harmonic values hang on the fit's order, which no bar covers. The higher orders also follow the noise more, so they don't replace the parabola's.

## Local structure and the atoms' vibrations of polymorph F1

The phonons here are calculated in the learned interatomic potential that was used for the structure search.

Total scattering and X-ray absorption fine structure see distances between atoms, blurred by vibration. Neighbours tend to move together, so the blur is less than their separate motions would give. For two atoms joined by the unit vector d, the mean square relative displacement is σ² = d·U₁·d + d·U₂·d − 2⟨(d·u₁)(d·u₂)⟩, where U is an atom's own mean square displacement and the last term is summed over all the phonons with their phases.

Polymorph F1 is an ensemble of orderings. This covers ordering F1-1 (P1, 60 atoms) and ordering F1-16 (P1, 60 atoms), which stand for 80% and 20% of its weight at 300 K, each for itself and for any uncalculated orderings that are assigned to it.

### Ordering F1-1

The phonons are the learned potential's, from a supercell of 1680 atoms and a mesh of 10×6×4 wave vectors. Distances are those of its static structure, with no thermal expansion.

#### Near contacts

Each row is a set of contacts that symmetry makes equal, in the first shell of its two elements. Two elements are listed if their shortest distance is within 1.25 times the larger of their nearest-neighbour distances. A shell ends at the widest gap in their distances that begins within 1.35 times the shortest. σ² is in Å². The last column is the share of the two atoms' separate motion at 300 K that their moving together removes.

| Pair | Length (Å) | In the primitive cell | σ² at 20 K | σ² at 100 K | σ² at 200 K | σ² at 300 K | σ² at 450 K | σ² at 600 K | Correlation |
| --- | --- | --- | --- | --- | --- | --- | --- | --- | --- |
| S–S | 2.062 | 1 | 0.0021 | 0.0021 | 0.0023 | 0.0026 | 0.0032 | 0.0040 | 94% |
| S–S | 2.066 | 1 | 0.0021 | 0.0021 | 0.0023 | 0.0026 | 0.0033 | 0.0041 | 96% |
| S–S | 2.066 | 1 | 0.0021 | 0.0021 | 0.0022 | 0.0026 | 0.0032 | 0.0040 | 95% |
| S–S | 2.067 | 1 | 0.0021 | 0.0021 | 0.0023 | 0.0026 | 0.0033 | 0.0041 | 97% |
| S–S | 2.068 | 1 | 0.0021 | 0.0021 | 0.0023 | 0.0026 | 0.0033 | 0.0041 | 96% |
| S–S | 2.070 | 1 | 0.0021 | 0.0021 | 0.0022 | 0.0026 | 0.0032 | 0.0040 | 96% |
| S–S | 2.071 | 1 | 0.0021 | 0.0021 | 0.0023 | 0.0026 | 0.0033 | 0.0041 | 95% |
| S–S | 2.071 | 1 | 0.0022 | 0.0022 | 0.0023 | 0.0026 | 0.0033 | 0.0041 | 95% |
| S–S | 2.071 | 1 | 0.0021 | 0.0022 | 0.0023 | 0.0026 | 0.0033 | 0.0041 | 94% |
| S–S | 2.077 | 1 | 0.0022 | 0.0022 | 0.0024 | 0.0028 | 0.0035 | 0.0044 | 93% |
| S–S | 2.077 | 1 | 0.0022 | 0.0022 | 0.0023 | 0.0026 | 0.0033 | 0.0041 | 96% |
| K–S | 3.053 | 1 | 0.0054 | 0.0077 | 0.0126 | 0.0180 | 0.0264 | 0.0349 | 65% |
| K–S | 3.102 | 1 | 0.0057 | 0.0075 | 0.0120 | 0.0171 | 0.0250 | 0.0331 | 79% |
| K–S | 3.104 | 1 | 0.0052 | 0.0071 | 0.0114 | 0.0162 | 0.0237 | 0.0312 | 66% |
| K–S | 3.111 | 1 | 0.0058 | 0.0075 | 0.0119 | 0.0170 | 0.0248 | 0.0328 | 78% |
| K–S | 3.132 | 1 | 0.0057 | 0.0083 | 0.0137 | 0.0196 | 0.0288 | 0.0381 | 70% |
| K–S | 3.149 | 1 | 0.0062 | 0.0084 | 0.0138 | 0.0197 | 0.0290 | 0.0384 | 77% |
| K–S | 3.182 | 1 | 0.0060 | 0.0093 | 0.0158 | 0.0228 | 0.0336 | 0.0446 | 53% |
| K–S | 3.191 | 1 | 0.0059 | 0.0083 | 0.0137 | 0.0196 | 0.0288 | 0.0381 | 68% |
| K–S | 3.194 | 1 | 0.0060 | 0.0083 | 0.0136 | 0.0195 | 0.0286 | 0.0378 | 65% |
| K–S | 3.198 | 1 | 0.0063 | 0.0087 | 0.0143 | 0.0206 | 0.0302 | 0.0400 | 62% |
| K–S | 3.222 | 1 | 0.0065 | 0.0103 | 0.0177 | 0.0257 | 0.0379 | 0.0502 | 57% |
| K–S | 3.232 | 1 | 0.0061 | 0.0095 | 0.0162 | 0.0235 | 0.0346 | 0.0458 | 60% |
| K–S | 3.237 | 1 | 0.0067 | 0.0101 | 0.0172 | 0.0250 | 0.0368 | 0.0488 | 59% |
| K–S | 3.238 | 1 | 0.0064 | 0.0097 | 0.0165 | 0.0238 | 0.0351 | 0.0465 | 56% |
| K–S | 3.240 | 1 | 0.0067 | 0.0099 | 0.0167 | 0.0242 | 0.0356 | 0.0472 | 66% |
| K–S | 3.254 | 1 | 0.0080 | 0.0129 | 0.0225 | 0.0329 | 0.0487 | 0.0646 | 75% |
| K–S | 3.257 | 1 | 0.0072 | 0.0105 | 0.0179 | 0.0259 | 0.0383 | 0.0507 | 65% |
| K–S | 3.370 | 1 | 0.0074 | 0.0139 | 0.0247 | 0.0362 | 0.0537 | 0.0713 | 39% |
| K–S | 3.386 | 1 | 0.0094 | 0.0169 | 0.0306 | 0.0449 | 0.0667 | 0.0887 | 50% |
| K–S | 3.405 | 1 | 0.0085 | 0.0168 | 0.0305 | 0.0448 | 0.0665 | 0.0884 | 34% |
| K–S | 3.412 | 1 | 0.0099 | 0.0185 | 0.0338 | 0.0498 | 0.0740 | 0.0984 | 45% |
| K–S | 3.436 | 1 | 0.0087 | 0.0178 | 0.0328 | 0.0482 | 0.0717 | 0.0954 | 43% |
| K–S | 3.441 | 1 | 0.0084 | 0.0167 | 0.0306 | 0.0449 | 0.0668 | 0.0888 | 40% |
| K–S | 3.451 | 1 | 0.0083 | 0.0173 | 0.0317 | 0.0467 | 0.0694 | 0.0922 | 30% |
| K–S | 3.489 | 1 | 0.0090 | 0.0188 | 0.0346 | 0.0511 | 0.0760 | 0.1010 | 31% |
| K–S | 3.512 | 1 | 0.0080 | 0.0171 | 0.0313 | 0.0461 | 0.0685 | 0.0910 | 27% |
| K–S | 3.521 | 1 | 0.0091 | 0.0182 | 0.0334 | 0.0492 | 0.0732 | 0.0974 | 31% |
| K–S | 3.650 | 1 | 0.0131 | 0.0314 | 0.0595 | 0.0884 | 0.1319 | 0.1756 | 4% |
| K–S | 3.761 | 1 | 0.0131 | 0.0325 | 0.0618 | 0.0918 | 0.1370 | 0.1824 | −3% |
| K–S | 3.811 | 1 | 0.0108 | 0.0263 | 0.0496 | 0.0735 | 0.1096 | 0.1458 | 10% |
| K–S | 3.923 | 1 | 0.0203 | 0.0653 | 0.1273 | 0.1900 | 0.2844 | 0.3789 | −26% |
| K–S | 3.948 | 1 | 0.0114 | 0.0281 | 0.0533 | 0.0791 | 0.1180 | 0.1570 | 9% |
| K–S | 3.961 | 1 | 0.0118 | 0.0312 | 0.0592 | 0.0879 | 0.1312 | 0.1746 | −7% |
| K–S | 4.003 | 1 | 0.0101 | 0.0218 | 0.0404 | 0.0597 | 0.0890 | 0.1183 | 14% |
| As–S | 2.148 | 1 | 0.0017 | 0.0017 | 0.0019 | 0.0023 | 0.0030 | 0.0037 | 96% |
| As–S | 2.152 | 1 | 0.0017 | 0.0018 | 0.0019 | 0.0023 | 0.0030 | 0.0038 | 96% |
| As–S | 2.157 | 1 | 0.0018 | 0.0018 | 0.0020 | 0.0023 | 0.0030 | 0.0038 | 96% |
| As–S | 2.162 | 1 | 0.0018 | 0.0018 | 0.0020 | 0.0024 | 0.0031 | 0.0039 | 97% |
| As–S | 2.173 | 1 | 0.0018 | 0.0018 | 0.0020 | 0.0024 | 0.0032 | 0.0041 | 94% |
| As–S | 2.185 | 1 | 0.0018 | 0.0018 | 0.0021 | 0.0025 | 0.0032 | 0.0041 | 94% |
| As–S | 2.201 | 1 | 0.0019 | 0.0019 | 0.0022 | 0.0026 | 0.0035 | 0.0044 | 94% |
| As–S | 2.208 | 1 | 0.0019 | 0.0020 | 0.0023 | 0.0028 | 0.0038 | 0.0048 | 95% |
| As–S | 2.208 | 1 | 0.0019 | 0.0019 | 0.0022 | 0.0027 | 0.0036 | 0.0045 | 93% |
| As–S | 2.216 | 1 | 0.0019 | 0.0020 | 0.0022 | 0.0027 | 0.0037 | 0.0046 | 95% |
| As–S | 2.219 | 1 | 0.0019 | 0.0020 | 0.0022 | 0.0027 | 0.0036 | 0.0046 | 94% |
| As–S | 2.220 | 1 | 0.0019 | 0.0019 | 0.0022 | 0.0027 | 0.0035 | 0.0045 | 96% |
| As–S | 2.264 | 1 | 0.0021 | 0.0021 | 0.0025 | 0.0031 | 0.0041 | 0.0053 | 94% |
| As–S | 2.267 | 1 | 0.0021 | 0.0022 | 0.0026 | 0.0032 | 0.0043 | 0.0056 | 94% |
| As–S | 2.272 | 1 | 0.0021 | 0.0022 | 0.0026 | 0.0032 | 0.0044 | 0.0056 | 94% |
| As–S | 2.278 | 1 | 0.0022 | 0.0022 | 0.0026 | 0.0033 | 0.0045 | 0.0058 | 96% |
| As–S | 2.279 | 1 | 0.0022 | 0.0022 | 0.0027 | 0.0033 | 0.0045 | 0.0058 | 94% |
| As–S | 2.281 | 1 | 0.0021 | 0.0022 | 0.0026 | 0.0033 | 0.0045 | 0.0057 | 93% |
| As–S | 2.281 | 1 | 0.0021 | 0.0022 | 0.0026 | 0.0033 | 0.0045 | 0.0058 | 93% |
| As–S | 2.283 | 1 | 0.0022 | 0.0023 | 0.0028 | 0.0036 | 0.0049 | 0.0063 | 91% |
| As–S | 2.284 | 1 | 0.0022 | 0.0023 | 0.0027 | 0.0034 | 0.0047 | 0.0060 | 92% |
| As–S | 2.287 | 1 | 0.0022 | 0.0023 | 0.0027 | 0.0034 | 0.0046 | 0.0059 | 92% |
| As–S | 2.288 | 1 | 0.0022 | 0.0023 | 0.0027 | 0.0034 | 0.0046 | 0.0060 | 93% |
| As–S | 2.289 | 1 | 0.0022 | 0.0023 | 0.0027 | 0.0034 | 0.0047 | 0.0060 | 93% |
| As–S | 2.290 | 1 | 0.0022 | 0.0023 | 0.0028 | 0.0035 | 0.0048 | 0.0062 | 94% |
| As–S | 2.298 | 1 | 0.0022 | 0.0024 | 0.0029 | 0.0037 | 0.0051 | 0.0065 | 95% |
| As–S | 2.299 | 1 | 0.0022 | 0.0024 | 0.0029 | 0.0037 | 0.0050 | 0.0065 | 95% |
| As–S | 2.300 | 1 | 0.0023 | 0.0024 | 0.0029 | 0.0037 | 0.0050 | 0.0065 | 94% |
| As–S | 2.301 | 1 | 0.0023 | 0.0024 | 0.0029 | 0.0037 | 0.0051 | 0.0066 | 96% |
| As–S | 2.301 | 1 | 0.0023 | 0.0024 | 0.0029 | 0.0037 | 0.0051 | 0.0065 | 94% |
| As–S | 2.303 | 1 | 0.0023 | 0.0024 | 0.0029 | 0.0037 | 0.0051 | 0.0066 | 91% |
| As–S | 2.305 | 1 | 0.0023 | 0.0025 | 0.0030 | 0.0039 | 0.0054 | 0.0069 | 92% |
| As–S | 2.307 | 1 | 0.0023 | 0.0024 | 0.0030 | 0.0038 | 0.0052 | 0.0067 | 93% |
| As–S | 2.311 | 1 | 0.0023 | 0.0024 | 0.0030 | 0.0039 | 0.0053 | 0.0069 | 93% |
| As–S | 2.324 | 1 | 0.0024 | 0.0026 | 0.0032 | 0.0041 | 0.0057 | 0.0074 | 93% |
| As–S | 2.335 | 1 | 0.0024 | 0.0026 | 0.0032 | 0.0042 | 0.0058 | 0.0075 | 91% |
| Rb–S | 3.194 | 1 | 0.0044 | 0.0062 | 0.0102 | 0.0146 | 0.0215 | 0.0284 | 71% |
| Rb–S | 3.220 | 1 | 0.0042 | 0.0063 | 0.0104 | 0.0149 | 0.0219 | 0.0289 | 64% |
| Rb–S | 3.338 | 1 | 0.0049 | 0.0088 | 0.0156 | 0.0228 | 0.0337 | 0.0447 | 59% |
| Rb–S | 3.352 | 1 | 0.0061 | 0.0095 | 0.0165 | 0.0241 | 0.0356 | 0.0473 | 77% |
| Rb–S | 3.354 | 1 | 0.0054 | 0.0109 | 0.0197 | 0.0289 | 0.0430 | 0.0571 | 56% |
| Rb–S | 3.378 | 1 | 0.0055 | 0.0101 | 0.0179 | 0.0262 | 0.0389 | 0.0516 | 64% |
| Rb–S | 3.381 | 1 | 0.0059 | 0.0093 | 0.0163 | 0.0237 | 0.0351 | 0.0466 | 61% |
| Rb–S | 3.394 | 1 | 0.0056 | 0.0095 | 0.0168 | 0.0245 | 0.0363 | 0.0481 | 57% |
| Rb–S | 3.395 | 1 | 0.0059 | 0.0097 | 0.0171 | 0.0250 | 0.0370 | 0.0491 | 59% |
| Rb–S | 3.438 | 1 | 0.0065 | 0.0130 | 0.0238 | 0.0350 | 0.0520 | 0.0692 | 65% |
| Rb–S | 3.452 | 1 | 0.0074 | 0.0135 | 0.0246 | 0.0361 | 0.0537 | 0.0714 | 57% |
| Rb–S | 3.508 | 1 | 0.0058 | 0.0122 | 0.0223 | 0.0329 | 0.0488 | 0.0649 | 37% |
| Rb–S | 3.517 | 1 | 0.0070 | 0.0172 | 0.0324 | 0.0479 | 0.0714 | 0.0950 | 27% |
| Rb–S | 3.532 | 1 | 0.0069 | 0.0152 | 0.0282 | 0.0417 | 0.0620 | 0.0825 | 42% |
| Rb–S | 3.532 | 1 | 0.0082 | 0.0171 | 0.0318 | 0.0469 | 0.0699 | 0.0930 | 49% |
| Rb–S | 3.538 | 1 | 0.0068 | 0.0135 | 0.0248 | 0.0365 | 0.0542 | 0.0721 | 44% |
| Rb–S | 3.547 | 1 | 0.0069 | 0.0137 | 0.0252 | 0.0371 | 0.0552 | 0.0733 | 45% |
| Rb–S | 3.547 | 1 | 0.0069 | 0.0131 | 0.0239 | 0.0352 | 0.0523 | 0.0696 | 46% |
| Rb–S | 3.556 | 1 | 0.0079 | 0.0171 | 0.0318 | 0.0470 | 0.0700 | 0.0932 | 45% |
| Rb–S | 3.576 | 1 | 0.0067 | 0.0138 | 0.0254 | 0.0375 | 0.0557 | 0.0741 | 43% |
| Rb–S | 3.590 | 1 | 0.0092 | 0.0213 | 0.0402 | 0.0595 | 0.0888 | 0.1182 | 54% |
| Rb–S | 3.613 | 1 | 0.0069 | 0.0143 | 0.0264 | 0.0390 | 0.0580 | 0.0771 | 35% |
| Rb–S | 3.634 | 1 | 0.0093 | 0.0215 | 0.0405 | 0.0600 | 0.0895 | 0.1192 | 35% |
| Rb–S | 3.637 | 1 | 0.0073 | 0.0178 | 0.0335 | 0.0496 | 0.0739 | 0.0983 | 30% |
| Rb–S | 3.691 | 1 | 0.0102 | 0.0248 | 0.0472 | 0.0700 | 0.1046 | 0.1392 | 27% |
| Rb–S | 3.697 | 1 | 0.0095 | 0.0233 | 0.0443 | 0.0658 | 0.0982 | 0.1308 | 31% |
| Rb–S | 3.707 | 1 | 0.0100 | 0.0242 | 0.0459 | 0.0682 | 0.1018 | 0.1355 | 21% |
| Rb–S | 3.717 | 1 | 0.0095 | 0.0225 | 0.0425 | 0.0630 | 0.0940 | 0.1252 | 31% |
| Rb–S | 3.733 | 1 | 0.0086 | 0.0201 | 0.0379 | 0.0561 | 0.0837 | 0.1114 | 35% |
| Rb–S | 3.750 | 1 | 0.0114 | 0.0310 | 0.0595 | 0.0885 | 0.1322 | 0.1761 | 26% |
| Rb–S | 3.753 | 1 | 0.0088 | 0.0210 | 0.0398 | 0.0590 | 0.0880 | 0.1171 | 31% |
| Rb–S | 3.808 | 1 | 0.0099 | 0.0274 | 0.0526 | 0.0781 | 0.1167 | 0.1554 | 28% |
| Rb–S | 3.873 | 1 | 0.0149 | 0.0471 | 0.0919 | 0.1371 | 0.2052 | 0.2733 | −3% |
| Rb–S | 3.921 | 1 | 0.0109 | 0.0332 | 0.0641 | 0.0955 | 0.1428 | 0.1902 | 10% |
| Rb–S | 3.980 | 1 | 0.0111 | 0.0348 | 0.0674 | 0.1005 | 0.1502 | 0.2001 | 3% |
| Rb–S | 4.115 | 1 | 0.0099 | 0.0302 | 0.0582 | 0.0867 | 0.1296 | 0.1726 | 5% |
| Rb–S | 4.138 | 1 | 0.0104 | 0.0320 | 0.0619 | 0.0922 | 0.1378 | 0.1835 | −9% |
| Ag–S | 2.387 | 1 | 0.0024 | 0.0030 | 0.0043 | 0.0058 | 0.0082 | 0.0108 | 88% |
| Ag–S | 2.391 | 1 | 0.0025 | 0.0031 | 0.0045 | 0.0061 | 0.0087 | 0.0114 | 88% |
| Ag–S | 2.466 | 1 | 0.0029 | 0.0034 | 0.0049 | 0.0068 | 0.0097 | 0.0128 | 88% |
| Ag–S | 2.563 | 1 | 0.0038 | 0.0050 | 0.0080 | 0.0113 | 0.0165 | 0.0218 | 82% |
| Ag–S | 2.568 | 1 | 0.0037 | 0.0047 | 0.0074 | 0.0104 | 0.0152 | 0.0201 | 82% |
| Hg–S | 2.378 | 1 | 0.0019 | 0.0021 | 0.0026 | 0.0034 | 0.0048 | 0.0062 | 92% |
| Hg–S | 2.411 | 1 | 0.0021 | 0.0024 | 0.0031 | 0.0041 | 0.0058 | 0.0075 | 92% |
| Hg–S | 2.498 | 1 | 0.0025 | 0.0030 | 0.0043 | 0.0059 | 0.0085 | 0.0112 | 86% |
| Hg–S | 2.576 | 1 | 0.0029 | 0.0042 | 0.0067 | 0.0095 | 0.0139 | 0.0183 | 78% |
| Hg–S | 2.599 | 1 | 0.0032 | 0.0050 | 0.0082 | 0.0117 | 0.0172 | 0.0228 | 78% |
| Hg–S | 2.619 | 1 | 0.0032 | 0.0047 | 0.0076 | 0.0109 | 0.0159 | 0.0211 | 82% |
| Hg–S | 2.657 | 1 | 0.0037 | 0.0064 | 0.0109 | 0.0158 | 0.0234 | 0.0310 | 79% |
| Hg–S | 3.110 | 1 | 0.0057 | 0.0122 | 0.0225 | 0.0331 | 0.0492 | 0.0655 | 49% |
| K–As | 3.551 | 1 | 0.0067 | 0.0129 | 0.0237 | 0.0350 | 0.0520 | 0.0692 | 51% |
| K–As | 3.692 | 1 | 0.0057 | 0.0103 | 0.0185 | 0.0271 | 0.0402 | 0.0534 | 52% |
| K–As | 3.760 | 1 | 0.0063 | 0.0128 | 0.0236 | 0.0347 | 0.0516 | 0.0686 | 33% |
| K–As | 3.764 | 1 | 0.0051 | 0.0079 | 0.0137 | 0.0199 | 0.0294 | 0.0390 | 61% |
| K–As | 3.765 | 1 | 0.0049 | 0.0073 | 0.0125 | 0.0181 | 0.0267 | 0.0354 | 71% |
| K–As | 3.994 | 1 | 0.0064 | 0.0129 | 0.0237 | 0.0349 | 0.0519 | 0.0691 | 34% |
| K–As | 4.030 | 1 | 0.0078 | 0.0161 | 0.0299 | 0.0443 | 0.0660 | 0.0878 | 44% |
| K–As | 4.099 | 1 | 0.0060 | 0.0108 | 0.0195 | 0.0286 | 0.0425 | 0.0564 | 52% |
| K–As | 4.167 | 1 | 0.0069 | 0.0140 | 0.0259 | 0.0382 | 0.0568 | 0.0756 | 46% |
| K–As | 4.170 | 1 | 0.0068 | 0.0143 | 0.0264 | 0.0390 | 0.0581 | 0.0772 | 52% |
| K–As | 4.176 | 1 | 0.0062 | 0.0114 | 0.0207 | 0.0304 | 0.0452 | 0.0601 | 43% |
| K–As | 4.230 | 1 | 0.0073 | 0.0148 | 0.0275 | 0.0405 | 0.0604 | 0.0803 | 34% |
| K–As | 4.286 | 1 | 0.0076 | 0.0180 | 0.0339 | 0.0502 | 0.0748 | 0.0995 | 26% |
| K–As | 4.321 | 1 | 0.0075 | 0.0162 | 0.0303 | 0.0448 | 0.0668 | 0.0888 | 34% |
| K–As | 4.580 | 1 | 0.0093 | 0.0247 | 0.0471 | 0.0701 | 0.1047 | 0.1394 | 20% |
| K–Ag | 3.471 | 1 | 0.0080 | 0.0208 | 0.0397 | 0.0589 | 0.0880 | 0.1171 | 51% |
| K–Ag | 3.546 | 1 | 0.0071 | 0.0155 | 0.0290 | 0.0429 | 0.0639 | 0.0850 | 50% |
| Rb–As | 3.705 | 1 | 0.0052 | 0.0120 | 0.0226 | 0.0335 | 0.0500 | 0.0666 | 46% |
| Rb–Ag | 3.675 | 1 | 0.0055 | 0.0132 | 0.0251 | 0.0373 | 0.0557 | 0.0741 | 47% |
| Rb–Ag | 3.970 | 1 | 0.0063 | 0.0166 | 0.0320 | 0.0476 | 0.0712 | 0.0948 | 39% |
| Rb–Hg | 3.749 | 1 | 0.0050 | 0.0132 | 0.0253 | 0.0377 | 0.0564 | 0.0751 | 49% |

Where a shell is narrow, a measurement sees its thermal σ² and the static variance of its lengths added together. By kind, and split at any gap of over 0.2 Å, these are:

| Pair | Contacts in the primitive cell | Mean length (Å) | Static variance (Å²) | Thermal σ² at 20 K (Å²) | At 300 K | Range of lengths (Å) | Range of σ² at 300 K |
| --- | --- | --- | --- | --- | --- | --- | --- |
| S–S | 11 | 2.070 | 0.0000 | 0.0021 | 0.0026 | 2.062 to 2.077 | 0.0026 to 0.0028 |
| K–S | 34 | 3.399 | 0.0743 | 0.0083 | 0.0442 | 3.053 to 4.003 | 0.0162 to 0.1900 |
| As–S | 36 | 2.258 | 0.0029 | 0.0021 | 0.0032 | 2.148 to 2.335 | 0.0023 to 0.0042 |
| Rb–S | 37 | 3.597 | 0.0485 | 0.0079 | 0.0515 | 3.194 to 4.138 | 0.0146 to 0.1371 |
| Ag–S | 5 | 2.475 | 0.0063 | 0.0031 | 0.0081 | 2.387 to 2.568 | 0.0058 to 0.0113 |
| Hg–S from 2.38 Å | 7 | 2.534 | 0.0099 | 0.0028 | 0.0088 | 2.378 to 2.657 | 0.0034 to 0.0158 |
| Hg–S from 3.11 Å | 1 | 3.110 | 0.0000 | 0.0057 | 0.0331 | 3.110 to 3.110 | 0.0331 to 0.0331 |
| K–As from 3.55 Å | 5 | 3.706 | 0.0068 | 0.0057 | 0.0269 | 3.551 to 3.765 | 0.0181 to 0.0350 |
| K–As from 3.99 Å | 9 | 4.164 | 0.0106 | 0.0069 | 0.0390 | 3.994 to 4.321 | 0.0286 to 0.0502 |
| K–As from 4.58 Å | 1 | 4.580 | 0.0000 | 0.0093 | 0.0701 | 4.580 to 4.580 | 0.0701 to 0.0701 |
| K–Ag | 2 | 3.508 | 0.0014 | 0.0075 | 0.0509 | 3.471 to 3.546 | 0.0429 to 0.0589 |
| Rb–As | 1 | 3.705 | 0.0000 | 0.0052 | 0.0335 | 3.705 to 3.705 | 0.0335 to 0.0335 |
| Rb–Ag from 3.67 Å | 1 | 3.675 | 0.0000 | 0.0055 | 0.0373 | 3.675 to 3.675 | 0.0373 to 0.0373 |
| Rb–Ag from 3.97 Å | 1 | 3.970 | 0.0000 | 0.0063 | 0.0476 | 3.970 to 3.970 | 0.0476 to 0.0476 |
| Rb–Hg | 1 | 3.749 | 0.0000 | 0.0050 | 0.0377 | 3.749 to 3.749 | 0.0377 to 0.0377 |

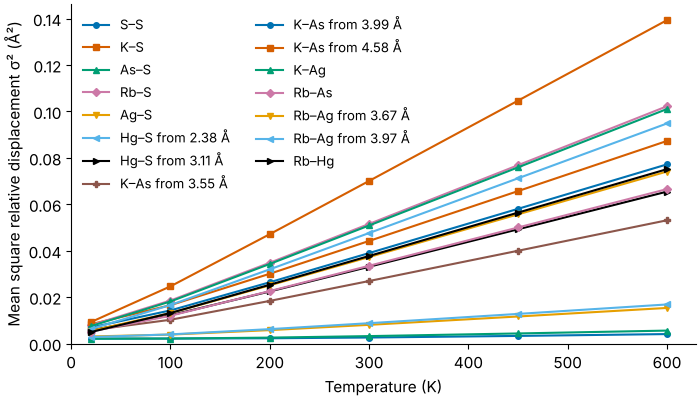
The mean σ² of each kind of near contact in ordering F1-1. A stiff bond has a small value that rises slowly.

#### Pair distribution

Every pair within 13.5 Å adds a Gaussian of variance σ² at its distance. With ρᵢⱼ(r) the pairs of two elements per Å and per atom, each counted from both of its atoms, ρ the atoms per Å³ and w an element's weight, G(r) = Σ wᵢ·wⱼ·ρᵢⱼ(r)/(⟨w⟩²·r) − 4πr·ρ. Here ρ = 1/26.338. For X-rays w is taken as the atomic number, and for neutrons it is the natural element's scattering length in pymatgen's table. At 300 K, in 1/Å²:

| r (Å) | X-rays | neutrons |
| --- | --- | --- |
| 1.20 | −0.57 | −0.57 |
| 1.30 | −0.62 | −0.62 |
| 1.40 | −0.67 | −0.67 |
| 1.50 | −0.72 | −0.72 |
| 1.60 | −0.76 | −0.76 |
| 1.70 | −0.81 | −0.81 |
| 1.80 | −0.86 | −0.86 |
| 1.90 | −0.90 | −0.90 |
| 2.00 | −0.70 | −0.71 |
| 2.10 | −0.10 | −0.08 |
| 2.20 | 0.78 | 0.93 |
| 2.30 | 1.34 | 1.48 |
| 2.40 | 0.10 | −0.02 |
| 2.50 | −0.42 | −0.57 |
| 2.60 | −0.61 | −0.72 |
| 2.70 | −0.92 | −0.98 |
| 2.80 | −1.15 | −1.18 |
| 2.90 | −1.16 | −1.18 |
| 3.00 | −0.95 | −0.97 |
| 3.10 | −0.47 | −0.47 |
| 3.20 | 0.22 | 0.24 |
| 3.30 | 0.78 | 0.82 |
| 3.40 | 1.01 | 1.03 |
| 3.50 | 1.00 | 0.99 |
| 3.60 | 0.92 | 0.88 |
| 3.70 | 0.81 | 0.75 |
| 3.80 | 0.64 | 0.60 |
| 3.90 | 0.55 | 0.55 |
| 4.00 | 0.57 | 0.62 |
| 4.10 | 0.53 | 0.59 |
| 4.20 | 0.34 | 0.39 |
| 4.30 | 0.10 | 0.14 |
| 4.40 | −0.11 | −0.08 |
| 4.50 | −0.29 | −0.27 |
| 4.60 | −0.48 | −0.46 |
| 4.70 | −0.64 | −0.64 |
| 4.80 | −0.73 | −0.73 |
| 4.90 | −0.66 | −0.67 |
| 5.00 | −0.45 | −0.47 |
| 5.10 | −0.27 | −0.30 |
| 5.20 | −0.25 | −0.27 |
| 5.30 | −0.21 | −0.21 |
| 5.40 | −0.11 | −0.07 |
| 5.50 | 0.03 | 0.09 |
| 5.60 | 0.18 | 0.24 |
| 5.70 | 0.28 | 0.33 |
| 5.80 | 0.26 | 0.31 |
| 5.90 | 0.13 | 0.17 |
| 6.00 | −0.04 | −0.01 |
| 6.10 | −0.17 | −0.15 |
| 6.20 | −0.24 | −0.22 |
| 6.30 | −0.26 | −0.24 |
| 6.40 | −0.24 | −0.22 |
| 6.50 | −0.19 | −0.18 |
| 6.60 | −0.13 | −0.12 |
| 6.70 | −0.04 | −0.05 |
| 6.80 | 0.07 | 0.04 |
| 6.90 | 0.21 | 0.17 |
| 7.00 | 0.33 | 0.29 |
| 7.10 | 0.38 | 0.34 |
| 7.20 | 0.33 | 0.29 |
| 7.30 | 0.23 | 0.19 |
| 7.40 | 0.16 | 0.11 |
| 7.50 | 0.14 | 0.08 |
| 7.60 | 0.14 | 0.07 |
| 7.70 | 0.14 | 0.07 |
| 7.80 | 0.14 | 0.08 |
| 7.90 | 0.14 | 0.09 |
| 8.00 | 0.12 | 0.07 |

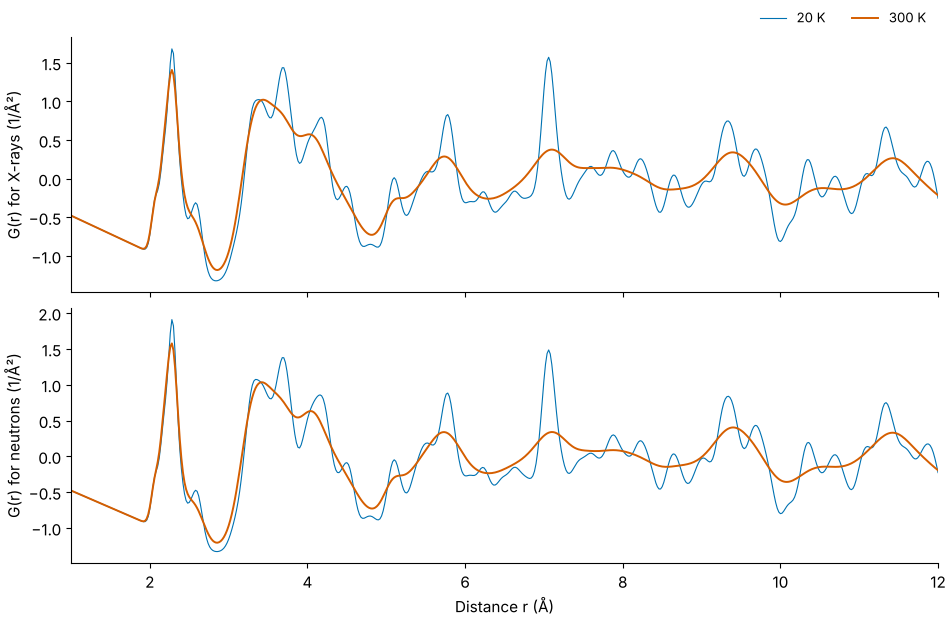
The reduced pair distribution function of ordering F1-1 at 20 and 300 K, weighted for X-rays and for neutrons. The peaks' widths come from harmonic vibration alone, with no instrument's blur.

#### Kinetic energies and isotopes

An atom's kinetic energy K is half of its share of every mode's energy, and its mean force constant is its mass times its mean square angular frequency. K exceeds the classical 3kT/2 by an amount that, when hot, goes as the force constant over the mass, so among one element's sites the stiffest draws the heavy isotopes most. Modes too soft to count elsewhere are given their classical energy here. For a nominal isotope one unit heavier than the element's mean mass m, whether or not it has one, ln β = (K/kT − 3/2)/(m + 1), to first order in the mass. For the first site below at 300 K that is (43.805/25.852 − 1.5)/(32.06 + 1) = 5.88×10⁻³. Between two phases at equilibrium the difference of their 1000 ln β is the vibrational part of the fractionation, per thousand. In the heaviest elements the nucleus's size matters more.

| Element | Atoms | Nearest neighbour (Å) | K at 20 K (meV) | K at 300 K | K at 600 K | Force constant (N/m) | 1000 ln β at 300 K | At 600 K |
| --- | --- | --- | --- | --- | --- | --- | --- | --- |
| S | 1 | 2.216 | 21.922 | 43.805 | 80.154 | 134 | 5.88 | 1.52 |
| S | 1 | 2.157 | 19.982 | 43.309 | 79.909 | 121 | 5.30 | 1.38 |
| S | 1 | 2.071 | 23.237 | 44.715 | 80.659 | 160 | 6.95 | 1.82 |
| S | 1 | 2.066 | 23.180 | 44.743 | 80.676 | 161 | 6.98 | 1.83 |
| S | 1 | 2.173 | 20.429 | 43.294 | 79.895 | 120 | 5.28 | 1.37 |
| S | 1 | 2.185 | 22.170 | 44.103 | 80.319 | 142 | 6.23 | 1.62 |
| S | 1 | 2.077 | 23.373 | 44.664 | 80.625 | 158 | 6.89 | 1.80 |
| S | 1 | 2.077 | 23.638 | 44.718 | 80.653 | 160 | 6.95 | 1.81 |
| S | 1 | 2.066 | 21.687 | 44.259 | 80.422 | 148 | 6.41 | 1.68 |
| S | 1 | 2.070 | 23.070 | 44.683 | 80.646 | 160 | 6.91 | 1.81 |
| S | 1 | 2.071 | 22.654 | 44.545 | 80.570 | 156 | 6.75 | 1.76 |
| S | 1 | 2.070 | 23.121 | 44.859 | 80.743 | 165 | 7.12 | 1.86 |
| S | 1 | 2.201 | 21.344 | 43.552 | 80.020 | 127 | 5.59 | 1.44 |
| S | 1 | 2.152 | 17.922 | 42.848 | 79.678 | 109 | 4.76 | 1.24 |
| S | 1 | 2.068 | 22.411 | 44.532 | 80.567 | 156 | 6.73 | 1.76 |
| S | 1 | 2.077 | 23.070 | 44.663 | 80.630 | 159 | 6.89 | 1.80 |
| S | 1 | 2.220 | 21.536 | 43.938 | 80.227 | 137 | 6.04 | 1.56 |
| S | 1 | 2.208 | 20.177 | 43.141 | 79.808 | 116 | 5.11 | 1.32 |
| S | 1 | 2.067 | 22.199 | 44.393 | 80.492 | 152 | 6.57 | 1.72 |
| S | 1 | 2.067 | 22.728 | 44.726 | 80.671 | 161 | 6.96 | 1.82 |
| S | 1 | 2.077 | 21.818 | 44.170 | 80.371 | 145 | 6.31 | 1.65 |
| S | 1 | 2.283 | 21.278 | 43.170 | 79.807 | 115 | 5.14 | 1.32 |
| S | 1 | 2.068 | 22.607 | 44.633 | 80.620 | 158 | 6.85 | 1.79 |
| S | 1 | 2.267 | 22.898 | 44.149 | 80.327 | 142 | 6.28 | 1.62 |
| S | 1 | 2.162 | 18.331 | 42.934 | 79.719 | 112 | 4.86 | 1.27 |
| S | 1 | 2.148 | 18.491 | 43.114 | 79.820 | 117 | 5.07 | 1.32 |
| S | 1 | 2.071 | 23.019 | 44.587 | 80.590 | 157 | 6.80 | 1.78 |
| S | 1 | 2.071 | 22.673 | 44.583 | 80.591 | 157 | 6.79 | 1.78 |
| S | 1 | 2.208 | 21.344 | 43.530 | 80.008 | 126 | 5.56 | 1.43 |
| S | 1 | 2.219 | 20.820 | 43.420 | 79.951 | 123 | 5.43 | 1.40 |
| S | 1 | 2.062 | 23.379 | 44.725 | 80.665 | 161 | 6.96 | 1.82 |
| S | 1 | 2.062 | 20.822 | 43.996 | 80.288 | 141 | 6.11 | 1.60 |
| S | 1 | 2.071 | 22.605 | 44.509 | 80.551 | 155 | 6.71 | 1.75 |
| S | 1 | 2.066 | 23.640 | 44.926 | 80.774 | 166 | 7.19 | 1.88 |
| S | 1 | 2.071 | 21.962 | 44.361 | 80.475 | 151 | 6.53 | 1.71 |
| S | 1 | 2.066 | 22.724 | 44.486 | 80.540 | 154 | 6.68 | 1.75 |
| K | 1 | 3.053 | 11.670 | 40.065 | 78.204 | 40 | 1.24 | 0.31 |
| K | 1 | 3.149 | 8.900 | 39.550 | 77.944 | 24 | 0.75 | 0.19 |
| K | 1 | 3.102 | 9.753 | 39.716 | 78.028 | 29 | 0.90 | 0.23 |
| K | 1 | 3.111 | 9.641 | 39.690 | 78.014 | 28 | 0.88 | 0.22 |
| As | 1 | 2.157 | 16.281 | 42.293 | 79.377 | 219 | 1.79 | 0.46 |
| As | 1 | 2.185 | 16.085 | 42.131 | 79.290 | 208 | 1.71 | 0.44 |
| As | 1 | 2.173 | 16.522 | 42.212 | 79.331 | 213 | 1.75 | 0.45 |
| As | 1 | 2.216 | 16.016 | 42.100 | 79.271 | 206 | 1.69 | 0.44 |
| As | 1 | 2.152 | 16.020 | 42.211 | 79.335 | 214 | 1.75 | 0.45 |
| As | 1 | 2.208 | 15.660 | 41.886 | 79.159 | 192 | 1.58 | 0.41 |
| As | 1 | 2.220 | 16.516 | 42.292 | 79.374 | 219 | 1.79 | 0.46 |
| As | 1 | 2.201 | 16.310 | 42.235 | 79.343 | 215 | 1.76 | 0.46 |
| As | 1 | 2.148 | 15.891 | 42.216 | 79.339 | 215 | 1.75 | 0.45 |
| As | 1 | 2.219 | 16.426 | 42.204 | 79.326 | 213 | 1.75 | 0.45 |
| As | 1 | 2.208 | 16.181 | 42.045 | 79.241 | 202 | 1.66 | 0.43 |
| As | 1 | 2.162 | 15.745 | 42.136 | 79.295 | 209 | 1.71 | 0.44 |
| Rb | 1 | 3.438 | 4.679 | 38.957 | 77.645 | 12 | 0.08 | 0.02 |
| Rb | 1 | 3.194 | 6.240 | 39.157 | 77.746 | 26 | 0.17 | 0.04 |
| Rb | 1 | 3.352 | 5.953 | 39.110 | 77.723 | 23 | 0.15 | 0.04 |
| Rb | 1 | 3.220 | 6.916 | 39.231 | 77.783 | 31 | 0.20 | 0.05 |
| Ag | 1 | 2.387 | 7.438 | 39.653 | 78.003 | 77 | 0.31 | 0.08 |
| Ag | 1 | 2.466 | 7.092 | 39.400 | 77.870 | 54 | 0.22 | 0.06 |
| Hg | 1 | 2.498 | 5.914 | 39.240 | 77.790 | 75 | 0.09 | 0.02 |
| Hg | 1 | 2.378 | 6.721 | 39.477 | 77.912 | 114 | 0.13 | 0.03 |

### Ordering F1-16

The phonons are the learned potential's, from a supercell of 1680 atoms and a mesh of 10×6×4 wave vectors. Distances are those of its static structure, with no thermal expansion.

#### Near contacts

Each row is a set of contacts that symmetry makes equal, in the first shell of its two elements. Two elements are listed if their shortest distance is within 1.25 times the larger of their nearest-neighbour distances. A shell ends at the widest gap in their distances that begins within 1.35 times the shortest. σ² is in Å². The last column is the share of the two atoms' separate motion at 300 K that their moving together removes.

| Pair | Length (Å) | In the primitive cell | σ² at 20 K | σ² at 100 K | σ² at 200 K | σ² at 300 K | σ² at 450 K | σ² at 600 K | Correlation |
| --- | --- | --- | --- | --- | --- | --- | --- | --- | --- |
| S–S | 2.062 | 1 | 0.0021 | 0.0021 | 0.0022 | 0.0026 | 0.0032 | 0.0040 | 94% |
| S–S | 2.065 | 1 | 0.0021 | 0.0021 | 0.0022 | 0.0025 | 0.0032 | 0.0040 | 94% |
| S–S | 2.066 | 1 | 0.0021 | 0.0021 | 0.0023 | 0.0026 | 0.0033 | 0.0041 | 96% |
| S–S | 2.066 | 1 | 0.0021 | 0.0021 | 0.0023 | 0.0026 | 0.0033 | 0.0041 | 95% |
| S–S | 2.067 | 1 | 0.0021 | 0.0021 | 0.0023 | 0.0026 | 0.0033 | 0.0041 | 97% |
| S–S | 2.070 | 1 | 0.0021 | 0.0021 | 0.0022 | 0.0026 | 0.0032 | 0.0040 | 96% |
| S–S | 2.072 | 1 | 0.0022 | 0.0022 | 0.0023 | 0.0026 | 0.0033 | 0.0041 | 95% |
| S–S | 2.074 | 1 | 0.0022 | 0.0022 | 0.0023 | 0.0026 | 0.0033 | 0.0041 | 95% |
| S–S | 2.074 | 1 | 0.0022 | 0.0022 | 0.0023 | 0.0026 | 0.0033 | 0.0042 | 94% |
| S–S | 2.077 | 1 | 0.0022 | 0.0022 | 0.0024 | 0.0028 | 0.0035 | 0.0044 | 93% |
| S–S | 2.077 | 1 | 0.0022 | 0.0022 | 0.0023 | 0.0026 | 0.0033 | 0.0042 | 96% |
| K–S | 3.049 | 1 | 0.0054 | 0.0076 | 0.0124 | 0.0176 | 0.0259 | 0.0342 | 67% |
| K–S | 3.060 | 1 | 0.0051 | 0.0065 | 0.0101 | 0.0143 | 0.0209 | 0.0275 | 70% |
| K–S | 3.096 | 1 | 0.0056 | 0.0075 | 0.0119 | 0.0170 | 0.0249 | 0.0329 | 80% |
| K–S | 3.104 | 1 | 0.0052 | 0.0071 | 0.0114 | 0.0162 | 0.0237 | 0.0313 | 67% |
| K–S | 3.108 | 1 | 0.0055 | 0.0077 | 0.0126 | 0.0180 | 0.0263 | 0.0348 | 70% |
| K–S | 3.179 | 1 | 0.0058 | 0.0081 | 0.0133 | 0.0190 | 0.0279 | 0.0369 | 71% |
| K–S | 3.207 | 1 | 0.0062 | 0.0087 | 0.0143 | 0.0205 | 0.0302 | 0.0399 | 65% |
| K–S | 3.216 | 1 | 0.0066 | 0.0093 | 0.0156 | 0.0224 | 0.0330 | 0.0437 | 62% |
| K–S | 3.237 | 1 | 0.0067 | 0.0099 | 0.0167 | 0.0241 | 0.0355 | 0.0471 | 68% |
| K–S | 3.237 | 1 | 0.0070 | 0.0101 | 0.0170 | 0.0246 | 0.0362 | 0.0480 | 68% |
| K–S | 3.245 | 1 | 0.0070 | 0.0125 | 0.0223 | 0.0325 | 0.0482 | 0.0639 | 54% |
| K–S | 3.261 | 1 | 0.0075 | 0.0110 | 0.0189 | 0.0274 | 0.0404 | 0.0536 | 72% |
| K–S | 3.270 | 1 | 0.0072 | 0.0109 | 0.0186 | 0.0269 | 0.0398 | 0.0527 | 63% |
| K–S | 3.271 | 1 | 0.0068 | 0.0115 | 0.0201 | 0.0293 | 0.0433 | 0.0575 | 46% |
| K–S | 3.283 | 1 | 0.0069 | 0.0108 | 0.0187 | 0.0271 | 0.0400 | 0.0531 | 62% |
| K–S | 3.364 | 1 | 0.0073 | 0.0136 | 0.0242 | 0.0353 | 0.0524 | 0.0696 | 42% |
| K–S | 3.427 | 1 | 0.0087 | 0.0180 | 0.0330 | 0.0486 | 0.0723 | 0.0962 | 43% |
| K–S | 3.439 | 1 | 0.0084 | 0.0146 | 0.0261 | 0.0382 | 0.0567 | 0.0753 | 45% |
| K–S | 3.441 | 1 | 0.0117 | 0.0250 | 0.0466 | 0.0690 | 0.1029 | 0.1369 | 52% |
| K–S | 3.459 | 1 | 0.0089 | 0.0178 | 0.0325 | 0.0478 | 0.0711 | 0.0945 | 40% |
| K–S | 3.522 | 1 | 0.0098 | 0.0201 | 0.0371 | 0.0548 | 0.0815 | 0.1084 | 37% |
| K–S | 3.525 | 1 | 0.0114 | 0.0275 | 0.0520 | 0.0771 | 0.1151 | 0.1532 | 28% |
| K–S | 3.552 | 1 | 0.0137 | 0.0340 | 0.0647 | 0.0962 | 0.1436 | 0.1912 | 29% |
| K–S | 3.566 | 1 | 0.0117 | 0.0272 | 0.0512 | 0.0759 | 0.1133 | 0.1507 | 29% |
| K–S | 3.591 | 1 | 0.0098 | 0.0208 | 0.0385 | 0.0569 | 0.0847 | 0.1126 | 25% |
| K–S | 3.599 | 1 | 0.0106 | 0.0237 | 0.0444 | 0.0657 | 0.0979 | 0.1302 | 30% |
| K–S | 3.616 | 1 | 0.0121 | 0.0310 | 0.0590 | 0.0876 | 0.1308 | 0.1741 | 20% |
| K–S | 3.625 | 1 | 0.0099 | 0.0224 | 0.0419 | 0.0620 | 0.0923 | 0.1228 | 19% |
| K–S | 3.736 | 1 | 0.0160 | 0.0427 | 0.0821 | 0.1222 | 0.1827 | 0.2433 | 10% |
| K–S | 3.773 | 1 | 0.0144 | 0.0420 | 0.0810 | 0.1206 | 0.1803 | 0.2401 | 6% |
| K–S | 3.775 | 1 | 0.0192 | 0.0576 | 0.1118 | 0.1668 | 0.2496 | 0.3325 | −10% |
| K–S | 3.843 | 1 | 0.0130 | 0.0327 | 0.0622 | 0.0924 | 0.1379 | 0.1836 | −5% |
| K–S | 4.010 | 1 | 0.0123 | 0.0334 | 0.0637 | 0.0946 | 0.1413 | 0.1880 | −10% |
| As–S | 2.150 | 1 | 0.0017 | 0.0018 | 0.0019 | 0.0023 | 0.0030 | 0.0038 | 96% |
| As–S | 2.153 | 1 | 0.0017 | 0.0018 | 0.0019 | 0.0023 | 0.0030 | 0.0038 | 96% |
| As–S | 2.154 | 1 | 0.0018 | 0.0018 | 0.0020 | 0.0023 | 0.0030 | 0.0038 | 96% |
| As–S | 2.158 | 1 | 0.0018 | 0.0018 | 0.0020 | 0.0023 | 0.0030 | 0.0038 | 97% |
| As–S | 2.175 | 1 | 0.0018 | 0.0018 | 0.0020 | 0.0025 | 0.0032 | 0.0041 | 94% |
| As–S | 2.186 | 1 | 0.0018 | 0.0018 | 0.0021 | 0.0025 | 0.0033 | 0.0041 | 95% |
| As–S | 2.197 | 1 | 0.0019 | 0.0019 | 0.0022 | 0.0026 | 0.0035 | 0.0044 | 94% |
| As–S | 2.209 | 1 | 0.0020 | 0.0020 | 0.0023 | 0.0028 | 0.0038 | 0.0048 | 95% |
| As–S | 2.209 | 1 | 0.0019 | 0.0020 | 0.0022 | 0.0027 | 0.0036 | 0.0045 | 93% |
| As–S | 2.217 | 1 | 0.0019 | 0.0020 | 0.0023 | 0.0027 | 0.0037 | 0.0046 | 95% |
| As–S | 2.222 | 1 | 0.0019 | 0.0020 | 0.0023 | 0.0028 | 0.0037 | 0.0047 | 94% |
| As–S | 2.223 | 1 | 0.0019 | 0.0020 | 0.0022 | 0.0027 | 0.0036 | 0.0046 | 96% |
| As–S | 2.265 | 1 | 0.0021 | 0.0021 | 0.0025 | 0.0031 | 0.0041 | 0.0053 | 93% |
| As–S | 2.269 | 1 | 0.0021 | 0.0022 | 0.0026 | 0.0032 | 0.0044 | 0.0056 | 94% |
| As–S | 2.273 | 1 | 0.0021 | 0.0022 | 0.0026 | 0.0032 | 0.0044 | 0.0056 | 96% |
| As–S | 2.274 | 1 | 0.0021 | 0.0022 | 0.0026 | 0.0033 | 0.0044 | 0.0057 | 94% |
| As–S | 2.282 | 1 | 0.0021 | 0.0022 | 0.0026 | 0.0033 | 0.0045 | 0.0057 | 93% |
| As–S | 2.283 | 1 | 0.0022 | 0.0023 | 0.0027 | 0.0034 | 0.0046 | 0.0059 | 94% |
| As–S | 2.284 | 1 | 0.0022 | 0.0023 | 0.0027 | 0.0034 | 0.0047 | 0.0060 | 92% |
| As–S | 2.286 | 1 | 0.0023 | 0.0024 | 0.0029 | 0.0037 | 0.0051 | 0.0066 | 90% |
| As–S | 2.287 | 1 | 0.0022 | 0.0022 | 0.0027 | 0.0034 | 0.0046 | 0.0059 | 92% |
| As–S | 2.287 | 1 | 0.0022 | 0.0023 | 0.0027 | 0.0034 | 0.0047 | 0.0060 | 93% |
| As–S | 2.288 | 1 | 0.0022 | 0.0023 | 0.0027 | 0.0034 | 0.0046 | 0.0059 | 93% |
| As–S | 2.288 | 1 | 0.0022 | 0.0023 | 0.0027 | 0.0034 | 0.0047 | 0.0060 | 92% |
| As–S | 2.294 | 1 | 0.0022 | 0.0023 | 0.0028 | 0.0036 | 0.0049 | 0.0064 | 95% |
| As–S | 2.296 | 1 | 0.0023 | 0.0024 | 0.0029 | 0.0036 | 0.0050 | 0.0064 | 94% |
| As–S | 2.300 | 1 | 0.0023 | 0.0024 | 0.0029 | 0.0037 | 0.0051 | 0.0065 | 96% |
| As–S | 2.300 | 1 | 0.0023 | 0.0024 | 0.0030 | 0.0038 | 0.0052 | 0.0067 | 92% |
| As–S | 2.301 | 1 | 0.0023 | 0.0024 | 0.0029 | 0.0037 | 0.0051 | 0.0066 | 96% |
| As–S | 2.302 | 1 | 0.0023 | 0.0024 | 0.0029 | 0.0038 | 0.0052 | 0.0067 | 94% |
| As–S | 2.304 | 1 | 0.0023 | 0.0024 | 0.0029 | 0.0037 | 0.0051 | 0.0066 | 91% |
| As–S | 2.304 | 1 | 0.0023 | 0.0024 | 0.0029 | 0.0038 | 0.0052 | 0.0067 | 94% |
| As–S | 2.309 | 1 | 0.0023 | 0.0024 | 0.0030 | 0.0038 | 0.0052 | 0.0068 | 93% |
| As–S | 2.309 | 1 | 0.0023 | 0.0024 | 0.0030 | 0.0038 | 0.0053 | 0.0068 | 94% |
| As–S | 2.320 | 1 | 0.0024 | 0.0025 | 0.0032 | 0.0041 | 0.0057 | 0.0073 | 94% |
| As–S | 2.328 | 1 | 0.0024 | 0.0025 | 0.0032 | 0.0041 | 0.0056 | 0.0073 | 92% |
| Rb–S | 3.226 | 1 | 0.0050 | 0.0071 | 0.0118 | 0.0170 | 0.0250 | 0.0331 | 76% |
| Rb–S | 3.258 | 1 | 0.0044 | 0.0069 | 0.0116 | 0.0167 | 0.0246 | 0.0325 | 61% |
| Rb–S | 3.274 | 1 | 0.0055 | 0.0080 | 0.0136 | 0.0197 | 0.0291 | 0.0386 | 72% |
| Rb–S | 3.313 | 1 | 0.0046 | 0.0078 | 0.0136 | 0.0198 | 0.0292 | 0.0387 | 61% |
| Rb–S | 3.333 | 1 | 0.0053 | 0.0088 | 0.0154 | 0.0224 | 0.0331 | 0.0439 | 60% |
| Rb–S | 3.335 | 1 | 0.0050 | 0.0082 | 0.0143 | 0.0208 | 0.0307 | 0.0408 | 56% |
| Rb–S | 3.343 | 1 | 0.0052 | 0.0092 | 0.0163 | 0.0237 | 0.0351 | 0.0466 | 58% |
| Rb–S | 3.347 | 1 | 0.0050 | 0.0090 | 0.0159 | 0.0232 | 0.0344 | 0.0457 | 59% |
| Rb–S | 3.375 | 1 | 0.0055 | 0.0092 | 0.0163 | 0.0237 | 0.0351 | 0.0466 | 60% |
| Rb–S | 3.408 | 1 | 0.0069 | 0.0119 | 0.0214 | 0.0314 | 0.0467 | 0.0620 | 66% |
| Rb–S | 3.414 | 1 | 0.0059 | 0.0126 | 0.0232 | 0.0341 | 0.0508 | 0.0675 | 37% |
| Rb–S | 3.421 | 1 | 0.0063 | 0.0125 | 0.0230 | 0.0338 | 0.0502 | 0.0667 | 70% |
| Rb–S | 3.423 | 1 | 0.0060 | 0.0116 | 0.0209 | 0.0307 | 0.0456 | 0.0606 | 49% |
| Rb–S | 3.425 | 1 | 0.0059 | 0.0120 | 0.0220 | 0.0323 | 0.0480 | 0.0638 | 44% |
| Rb–S | 3.450 | 1 | 0.0068 | 0.0123 | 0.0222 | 0.0326 | 0.0485 | 0.0644 | 59% |
| Rb–S | 3.450 | 1 | 0.0074 | 0.0137 | 0.0249 | 0.0367 | 0.0546 | 0.0725 | 59% |
| Rb–S | 3.457 | 1 | 0.0066 | 0.0117 | 0.0211 | 0.0309 | 0.0459 | 0.0610 | 55% |
| Rb–S | 3.470 | 1 | 0.0060 | 0.0122 | 0.0224 | 0.0329 | 0.0489 | 0.0650 | 49% |
| Rb–S | 3.538 | 1 | 0.0074 | 0.0140 | 0.0255 | 0.0376 | 0.0559 | 0.0743 | 40% |
| Rb–S | 3.544 | 1 | 0.0064 | 0.0134 | 0.0246 | 0.0362 | 0.0538 | 0.0716 | 38% |
| Rb–S | 3.549 | 1 | 0.0076 | 0.0145 | 0.0266 | 0.0391 | 0.0582 | 0.0774 | 37% |
| Rb–S | 3.551 | 1 | 0.0061 | 0.0132 | 0.0243 | 0.0358 | 0.0532 | 0.0707 | 34% |
| Rb–S | 3.561 | 1 | 0.0081 | 0.0166 | 0.0308 | 0.0454 | 0.0677 | 0.0900 | 44% |
| Rb–S | 3.610 | 1 | 0.0096 | 0.0228 | 0.0431 | 0.0640 | 0.0955 | 0.1271 | 53% |
| Rb–S | 3.610 | 1 | 0.0063 | 0.0142 | 0.0263 | 0.0388 | 0.0577 | 0.0767 | 30% |
| Rb–S | 3.613 | 1 | 0.0070 | 0.0145 | 0.0269 | 0.0396 | 0.0590 | 0.0784 | 35% |
| Rb–S | 3.717 | 1 | 0.0085 | 0.0199 | 0.0375 | 0.0556 | 0.0830 | 0.1104 | 35% |
| Rb–S | 3.718 | 1 | 0.0103 | 0.0256 | 0.0487 | 0.0724 | 0.1081 | 0.1438 | 20% |
| Rb–S | 3.732 | 1 | 0.0118 | 0.0326 | 0.0627 | 0.0933 | 0.1395 | 0.1858 | 28% |
| Rb–S | 3.737 | 1 | 0.0084 | 0.0196 | 0.0369 | 0.0546 | 0.0815 | 0.1084 | 33% |
| Rb–S | 3.760 | 1 | 0.0114 | 0.0307 | 0.0590 | 0.0878 | 0.1312 | 0.1747 | 10% |
| Rb–S | 3.786 | 1 | 0.0098 | 0.0267 | 0.0512 | 0.0761 | 0.1137 | 0.1514 | 31% |
| Rb–S | 3.851 | 1 | 0.0082 | 0.0206 | 0.0391 | 0.0579 | 0.0864 | 0.1150 | 16% |
| Rb–S | 3.901 | 1 | 0.0082 | 0.0192 | 0.0361 | 0.0534 | 0.0797 | 0.1060 | 17% |
| Rb–S | 3.970 | 1 | 0.0096 | 0.0289 | 0.0557 | 0.0828 | 0.1238 | 0.1649 | 8% |
| Rb–S | 4.075 | 1 | 0.0214 | 0.0782 | 0.1540 | 0.2303 | 0.3450 | 0.4597 | −28% |
| Ag–S | 2.386 | 1 | 0.0024 | 0.0030 | 0.0041 | 0.0056 | 0.0080 | 0.0104 | 88% |
| Ag–S | 2.389 | 1 | 0.0025 | 0.0030 | 0.0043 | 0.0058 | 0.0083 | 0.0108 | 89% |
| Ag–S | 2.463 | 1 | 0.0029 | 0.0034 | 0.0049 | 0.0068 | 0.0097 | 0.0128 | 88% |
| Ag–S | 2.554 | 1 | 0.0037 | 0.0049 | 0.0078 | 0.0110 | 0.0161 | 0.0213 | 83% |
| Ag–S | 2.569 | 1 | 0.0037 | 0.0048 | 0.0075 | 0.0106 | 0.0154 | 0.0203 | 82% |
| Hg–S | 2.368 | 1 | 0.0019 | 0.0020 | 0.0025 | 0.0033 | 0.0045 | 0.0059 | 93% |
| Hg–S | 2.402 | 1 | 0.0021 | 0.0023 | 0.0030 | 0.0039 | 0.0055 | 0.0072 | 92% |
| Hg–S | 2.507 | 1 | 0.0026 | 0.0032 | 0.0046 | 0.0063 | 0.0091 | 0.0120 | 85% |
| Hg–S | 2.575 | 1 | 0.0030 | 0.0043 | 0.0068 | 0.0097 | 0.0141 | 0.0186 | 78% |
| Hg–S | 2.597 | 1 | 0.0032 | 0.0050 | 0.0082 | 0.0117 | 0.0171 | 0.0227 | 78% |
| Hg–S | 2.647 | 1 | 0.0033 | 0.0051 | 0.0083 | 0.0120 | 0.0175 | 0.0232 | 81% |
| Hg–S | 2.669 | 1 | 0.0039 | 0.0067 | 0.0116 | 0.0168 | 0.0248 | 0.0329 | 76% |
| K–As | 3.686 | 1 | 0.0057 | 0.0101 | 0.0181 | 0.0265 | 0.0393 | 0.0522 | 53% |
| K–As | 3.755 | 1 | 0.0049 | 0.0072 | 0.0123 | 0.0179 | 0.0264 | 0.0350 | 72% |
| K–As | 3.798 | 1 | 0.0064 | 0.0133 | 0.0245 | 0.0361 | 0.0537 | 0.0714 | 31% |
| K–As | 3.964 | 1 | 0.0057 | 0.0101 | 0.0180 | 0.0263 | 0.0391 | 0.0519 | 47% |
| K–As | 4.002 | 1 | 0.0062 | 0.0125 | 0.0229 | 0.0337 | 0.0502 | 0.0667 | 37% |
| K–As | 4.031 | 1 | 0.0061 | 0.0109 | 0.0196 | 0.0288 | 0.0428 | 0.0568 | 58% |
| K–As | 4.037 | 1 | 0.0106 | 0.0276 | 0.0529 | 0.0787 | 0.1176 | 0.1566 | 43% |
| K–As | 4.067 | 1 | 0.0086 | 0.0208 | 0.0394 | 0.0585 | 0.0873 | 0.1162 | 32% |
| K–As | 4.241 | 1 | 0.0066 | 0.0126 | 0.0231 | 0.0340 | 0.0506 | 0.0673 | 42% |
| K–As | 4.253 | 1 | 0.0070 | 0.0143 | 0.0265 | 0.0391 | 0.0582 | 0.0773 | 48% |
| K–As | 4.265 | 1 | 0.0110 | 0.0293 | 0.0564 | 0.0840 | 0.1256 | 0.1672 | 28% |
| K–As | 4.340 | 1 | 0.0099 | 0.0263 | 0.0504 | 0.0750 | 0.1121 | 0.1492 | 16% |
| K–As | 4.361 | 1 | 0.0075 | 0.0176 | 0.0330 | 0.0488 | 0.0728 | 0.0969 | 26% |
| K–As | 4.418 | 1 | 0.0115 | 0.0314 | 0.0607 | 0.0903 | 0.1351 | 0.1799 | 24% |
| K–As | 4.693 | 1 | 0.0065 | 0.0135 | 0.0248 | 0.0366 | 0.0544 | 0.0723 | 38% |
| K–As | 4.725 | 1 | 0.0098 | 0.0240 | 0.0459 | 0.0682 | 0.1018 | 0.1356 | 28% |
| K–Ag | 3.476 | 1 | 0.0079 | 0.0202 | 0.0383 | 0.0569 | 0.0850 | 0.1131 | 51% |
| K–Ag | 3.600 | 1 | 0.0075 | 0.0173 | 0.0326 | 0.0484 | 0.0722 | 0.0961 | 48% |
| K–Ag | 3.887 | 1 | 0.0083 | 0.0193 | 0.0367 | 0.0544 | 0.0812 | 0.1081 | 43% |
| K–Hg | 3.806 | 1 | 0.0072 | 0.0171 | 0.0323 | 0.0480 | 0.0717 | 0.0954 | 42% |
| K–Hg | 4.580 | 1 | 0.0081 | 0.0220 | 0.0422 | 0.0627 | 0.0937 | 0.1248 | 22% |
| K–Hg | 5.062 | 1 | 0.0106 | 0.0311 | 0.0605 | 0.0902 | 0.1350 | 0.1798 | 17% |
| K–Hg | 5.102 | 1 | 0.0059 | 0.0123 | 0.0229 | 0.0338 | 0.0504 | 0.0671 | 47% |
| Rb–As | 3.622 | 1 | 0.0049 | 0.0109 | 0.0204 | 0.0301 | 0.0449 | 0.0598 | 56% |
| Rb–As | 3.767 | 1 | 0.0056 | 0.0136 | 0.0258 | 0.0382 | 0.0571 | 0.0760 | 43% |
| Rb–As | 3.842 | 1 | 0.0038 | 0.0065 | 0.0117 | 0.0172 | 0.0255 | 0.0338 | 64% |
| Rb–As | 3.993 | 1 | 0.0042 | 0.0078 | 0.0143 | 0.0210 | 0.0313 | 0.0416 | 57% |
| Rb–As | 4.097 | 1 | 0.0045 | 0.0090 | 0.0167 | 0.0246 | 0.0366 | 0.0487 | 54% |
| Rb–As | 4.104 | 1 | 0.0055 | 0.0124 | 0.0234 | 0.0347 | 0.0518 | 0.0689 | 43% |
| Rb–As | 4.227 | 1 | 0.0051 | 0.0108 | 0.0202 | 0.0299 | 0.0445 | 0.0592 | 42% |
| Rb–As | 4.249 | 1 | 0.0054 | 0.0123 | 0.0233 | 0.0345 | 0.0515 | 0.0685 | 40% |
| Rb–As | 4.255 | 1 | 0.0055 | 0.0130 | 0.0246 | 0.0364 | 0.0544 | 0.0724 | 49% |
| Rb–As | 4.260 | 1 | 0.0058 | 0.0136 | 0.0258 | 0.0383 | 0.0571 | 0.0761 | 51% |
| Rb–As | 4.293 | 1 | 0.0052 | 0.0120 | 0.0226 | 0.0334 | 0.0499 | 0.0664 | 33% |
| Rb–As | 4.318 | 1 | 0.0074 | 0.0204 | 0.0395 | 0.0588 | 0.0879 | 0.1171 | 52% |
| Rb–As | 4.345 | 1 | 0.0056 | 0.0139 | 0.0265 | 0.0393 | 0.0586 | 0.0780 | 37% |
| Rb–As | 4.529 | 1 | 0.0063 | 0.0160 | 0.0305 | 0.0454 | 0.0678 | 0.0902 | 39% |
| Rb–As | 4.533 | 1 | 0.0061 | 0.0157 | 0.0301 | 0.0448 | 0.0668 | 0.0890 | 36% |
| Rb–As | 4.557 | 1 | 0.0087 | 0.0271 | 0.0528 | 0.0788 | 0.1179 | 0.1571 | 24% |
| Rb–Ag | 3.693 | 1 | 0.0057 | 0.0139 | 0.0266 | 0.0396 | 0.0592 | 0.0788 | 47% |

Where a shell is narrow, a measurement sees its thermal σ² and the static variance of its lengths added together. By kind, and split at any gap of over 0.2 Å, these are:

| Pair | Contacts in the primitive cell | Mean length (Å) | Static variance (Å²) | Thermal σ² at 20 K (Å²) | At 300 K | Range of lengths (Å) | Range of σ² at 300 K |
| --- | --- | --- | --- | --- | --- | --- | --- |
| S–S | 11 | 2.070 | 0.0000 | 0.0021 | 0.0026 | 2.062 to 2.077 | 0.0025 to 0.0028 |
| K–S | 33 | 3.415 | 0.0601 | 0.0092 | 0.0530 | 3.049 to 4.010 | 0.0143 to 0.1668 |
| As–S | 36 | 2.258 | 0.0029 | 0.0021 | 0.0032 | 2.150 to 2.328 | 0.0023 to 0.0041 |
| Rb–S | 36 | 3.543 | 0.0431 | 0.0075 | 0.0468 | 3.226 to 4.075 | 0.0167 to 0.2303 |
| Ag–S | 5 | 2.472 | 0.0061 | 0.0030 | 0.0080 | 2.386 to 2.569 | 0.0056 to 0.0110 |
| Hg–S | 7 | 2.538 | 0.0117 | 0.0028 | 0.0091 | 2.368 to 2.669 | 0.0033 to 0.0168 |
| K–As from 3.69 Å | 14 | 4.087 | 0.0510 | 0.0077 | 0.0484 | 3.686 to 4.418 | 0.0179 to 0.0903 |
| K–As from 4.69 Å | 2 | 4.709 | 0.0003 | 0.0081 | 0.0524 | 4.693 to 4.725 | 0.0366 to 0.0682 |
| K–Ag from 3.48 Å | 2 | 3.538 | 0.0038 | 0.0077 | 0.0527 | 3.476 to 3.600 | 0.0484 to 0.0569 |
| K–Ag from 3.89 Å | 1 | 3.887 | 0.0000 | 0.0083 | 0.0544 | 3.887 to 3.887 | 0.0544 to 0.0544 |
| K–Hg from 3.81 Å | 1 | 3.806 | 0.0000 | 0.0072 | 0.0480 | 3.806 to 3.806 | 0.0480 to 0.0480 |
| K–Hg from 4.58 Å | 1 | 4.580 | 0.0000 | 0.0081 | 0.0627 | 4.580 to 4.580 | 0.0627 to 0.0627 |
| K–Hg from 5.06 Å | 2 | 5.082 | 0.0004 | 0.0082 | 0.0620 | 5.062 to 5.102 | 0.0338 to 0.0902 |
| Rb–As | 16 | 4.187 | 0.0694 | 0.0056 | 0.0378 | 3.622 to 4.557 | 0.0172 to 0.0788 |
| Rb–Ag | 1 | 3.693 | 0.0000 | 0.0057 | 0.0396 | 3.693 to 3.693 | 0.0396 to 0.0396 |

#### Pair distribution

Every pair within 13.5 Å adds a Gaussian of variance σ² at its distance. With ρᵢⱼ(r) the pairs of two elements per Å and per atom, each counted from both of its atoms, ρ the atoms per Å³ and w an element's weight, G(r) = Σ wᵢ·wⱼ·ρᵢⱼ(r)/(⟨w⟩²·r) − 4πr·ρ. Here ρ = 1/26.361. For X-rays w is taken as the atomic number, and for neutrons it is the natural element's scattering length in pymatgen's table. At 300 K, in 1/Å²:

| r (Å) | X-rays | neutrons |
| --- | --- | --- |
| 1.20 | −0.57 | −0.57 |
| 1.30 | −0.62 | −0.62 |
| 1.40 | −0.67 | −0.67 |
| 1.50 | −0.72 | −0.72 |
| 1.60 | −0.76 | −0.76 |
| 1.70 | −0.81 | −0.81 |
| 1.80 | −0.86 | −0.86 |
| 1.90 | −0.90 | −0.90 |
| 2.00 | −0.70 | −0.71 |
| 2.10 | −0.10 | −0.08 |
| 2.20 | 0.77 | 0.92 |
| 2.30 | 1.39 | 1.52 |
| 2.40 | 0.09 | −0.03 |
| 2.50 | −0.47 | −0.61 |
| 2.60 | −0.62 | −0.73 |
| 2.70 | −0.91 | −0.97 |
| 2.80 | −1.13 | −1.16 |
| 2.90 | −1.15 | −1.17 |
| 3.00 | −0.95 | −0.97 |
| 3.10 | −0.46 | −0.47 |
| 3.20 | 0.25 | 0.28 |
| 3.30 | 0.86 | 0.90 |
| 3.40 | 1.07 | 1.09 |
| 3.50 | 0.97 | 0.97 |
| 3.60 | 0.85 | 0.81 |
| 3.70 | 0.76 | 0.71 |
| 3.80 | 0.61 | 0.58 |
| 3.90 | 0.50 | 0.51 |
| 4.00 | 0.49 | 0.55 |
| 4.10 | 0.47 | 0.54 |
| 4.20 | 0.34 | 0.39 |
| 4.30 | 0.16 | 0.18 |
| 4.40 | −0.03 | −0.02 |
| 4.50 | −0.23 | −0.22 |
| 4.60 | −0.43 | −0.43 |
| 4.70 | −0.61 | −0.60 |
| 4.80 | −0.69 | −0.69 |
| 4.90 | −0.65 | −0.65 |
| 5.00 | −0.45 | −0.46 |
| 5.10 | −0.29 | −0.31 |
| 5.20 | −0.27 | −0.28 |
| 5.30 | −0.22 | −0.21 |
| 5.40 | −0.11 | −0.07 |
| 5.50 | 0.03 | 0.08 |
| 5.60 | 0.17 | 0.22 |
| 5.70 | 0.26 | 0.31 |
| 5.80 | 0.26 | 0.29 |
| 5.90 | 0.17 | 0.19 |
| 6.00 | 0.03 | 0.05 |
| 6.10 | −0.10 | −0.08 |
| 6.20 | −0.19 | −0.17 |
| 6.30 | −0.23 | −0.21 |
| 6.40 | −0.23 | −0.20 |
| 6.50 | −0.19 | −0.17 |
| 6.60 | −0.15 | −0.14 |
| 6.70 | −0.08 | −0.09 |
| 6.80 | 0.04 | 0.01 |
| 6.90 | 0.20 | 0.16 |
| 7.00 | 0.35 | 0.30 |
| 7.10 | 0.40 | 0.36 |
| 7.20 | 0.33 | 0.29 |
| 7.30 | 0.19 | 0.15 |
| 7.40 | 0.09 | 0.04 |
| 7.50 | 0.05 | 0.00 |
| 7.60 | 0.06 | 0.00 |
| 7.70 | 0.07 | 0.01 |
| 7.80 | 0.09 | 0.03 |
| 7.90 | 0.09 | 0.04 |
| 8.00 | 0.08 | 0.03 |

#### Kinetic energies and isotopes

An atom's kinetic energy K is half of its share of every mode's energy, and its mean force constant is its mass times its mean square angular frequency. K exceeds the classical 3kT/2 by an amount that, when hot, goes as the force constant over the mass, so among one element's sites the stiffest draws the heavy isotopes most. Modes too soft to count elsewhere are given their classical energy here. For a nominal isotope one unit heavier than the element's mean mass m, whether or not it has one, ln β = (K/kT − 3/2)/(m + 1), to first order in the mass. For the first site below at 300 K that is (43.783/25.852 − 1.5)/(32.06 + 1) = 5.86×10⁻³. Between two phases at equilibrium the difference of their 1000 ln β is the vibrational part of the fractionation, per thousand. In the heaviest elements the nucleus's size matters more.

| Element | Atoms | Nearest neighbour (Å) | K at 20 K (meV) | K at 300 K | K at 600 K | Force constant (N/m) | 1000 ln β at 300 K | At 600 K |
| --- | --- | --- | --- | --- | --- | --- | --- | --- |
| S | 1 | 2.217 | 21.762 | 43.783 | 80.143 | 133 | 5.86 | 1.51 |
| S | 1 | 2.154 | 19.942 | 43.309 | 79.909 | 121 | 5.30 | 1.38 |
| S | 1 | 2.074 | 23.222 | 44.711 | 80.656 | 160 | 6.94 | 1.81 |
| S | 1 | 2.066 | 23.082 | 44.714 | 80.660 | 160 | 6.95 | 1.82 |
| S | 1 | 2.175 | 20.476 | 43.315 | 79.906 | 121 | 5.31 | 1.37 |
| S | 1 | 2.186 | 22.197 | 44.105 | 80.319 | 142 | 6.23 | 1.62 |
| S | 1 | 2.077 | 23.302 | 44.620 | 80.602 | 157 | 6.84 | 1.78 |
| S | 1 | 2.077 | 23.697 | 44.733 | 80.661 | 160 | 6.97 | 1.82 |
| S | 1 | 2.066 | 21.588 | 44.234 | 80.410 | 147 | 6.38 | 1.67 |
| S | 1 | 2.070 | 22.910 | 44.632 | 80.618 | 158 | 6.85 | 1.79 |
| S | 1 | 2.074 | 22.637 | 44.511 | 80.551 | 155 | 6.71 | 1.75 |
| S | 1 | 2.070 | 23.163 | 44.865 | 80.745 | 165 | 7.12 | 1.87 |
| S | 1 | 2.197 | 21.028 | 43.504 | 79.997 | 126 | 5.53 | 1.43 |
| S | 1 | 2.150 | 17.850 | 42.866 | 79.689 | 110 | 4.78 | 1.25 |
| S | 1 | 2.066 | 22.578 | 44.609 | 80.608 | 158 | 6.82 | 1.79 |
| S | 1 | 2.077 | 23.097 | 44.671 | 80.633 | 159 | 6.89 | 1.80 |
| S | 1 | 2.223 | 21.335 | 43.907 | 80.211 | 137 | 6.00 | 1.55 |
| S | 1 | 2.209 | 20.030 | 43.075 | 79.773 | 114 | 5.03 | 1.30 |
| S | 1 | 2.067 | 22.103 | 44.364 | 80.476 | 151 | 6.54 | 1.71 |
| S | 1 | 2.067 | 22.682 | 44.711 | 80.663 | 161 | 6.94 | 1.82 |
| S | 1 | 2.077 | 21.926 | 44.202 | 80.387 | 146 | 6.35 | 1.66 |
| S | 1 | 2.286 | 20.984 | 43.047 | 79.742 | 112 | 4.99 | 1.28 |
| S | 1 | 2.066 | 22.758 | 44.708 | 80.660 | 160 | 6.94 | 1.82 |
| S | 1 | 2.269 | 23.092 | 44.234 | 80.373 | 145 | 6.38 | 1.65 |
| S | 1 | 2.158 | 18.427 | 42.984 | 79.747 | 113 | 4.92 | 1.28 |
| S | 1 | 2.153 | 18.453 | 43.029 | 79.772 | 114 | 4.97 | 1.30 |
| S | 1 | 2.072 | 22.908 | 44.563 | 80.577 | 156 | 6.77 | 1.77 |
| S | 1 | 2.074 | 22.464 | 44.486 | 80.539 | 154 | 6.68 | 1.75 |
| S | 1 | 2.209 | 21.481 | 43.570 | 80.029 | 127 | 5.61 | 1.45 |
| S | 1 | 2.222 | 20.966 | 43.384 | 79.931 | 122 | 5.39 | 1.39 |
| S | 1 | 2.062 | 23.306 | 44.693 | 80.648 | 160 | 6.92 | 1.81 |
| S | 1 | 2.062 | 21.079 | 44.097 | 80.342 | 144 | 6.22 | 1.63 |
| S | 1 | 2.074 | 22.504 | 44.465 | 80.527 | 153 | 6.65 | 1.74 |
| S | 1 | 2.065 | 23.619 | 44.924 | 80.773 | 166 | 7.19 | 1.88 |
| S | 1 | 2.072 | 21.806 | 44.292 | 80.439 | 149 | 6.45 | 1.69 |
| S | 1 | 2.065 | 22.815 | 44.531 | 80.564 | 155 | 6.73 | 1.76 |
| K | 1 | 3.049 | 11.747 | 40.082 | 78.213 | 41 | 1.26 | 0.32 |
| K | 1 | 3.060 | 7.744 | 39.421 | 77.879 | 20 | 0.62 | 0.16 |
| K | 1 | 3.245 | 7.928 | 39.383 | 77.860 | 19 | 0.58 | 0.15 |
| K | 1 | 3.096 | 9.551 | 39.674 | 78.007 | 28 | 0.86 | 0.22 |
| As | 1 | 2.154 | 16.276 | 42.282 | 79.371 | 218 | 1.79 | 0.46 |
| As | 1 | 2.186 | 16.052 | 42.123 | 79.286 | 208 | 1.70 | 0.44 |
| As | 1 | 2.175 | 16.552 | 42.218 | 79.334 | 214 | 1.75 | 0.45 |
| As | 1 | 2.217 | 16.055 | 42.105 | 79.274 | 206 | 1.69 | 0.44 |
| As | 1 | 2.150 | 16.065 | 42.223 | 79.341 | 215 | 1.76 | 0.45 |
| As | 1 | 2.209 | 15.672 | 41.866 | 79.148 | 191 | 1.57 | 0.41 |
| As | 1 | 2.223 | 16.539 | 42.277 | 79.366 | 218 | 1.78 | 0.46 |
| As | 1 | 2.197 | 16.424 | 42.263 | 79.358 | 217 | 1.78 | 0.46 |
| As | 1 | 2.153 | 15.795 | 42.183 | 79.321 | 212 | 1.73 | 0.45 |
| As | 1 | 2.222 | 16.351 | 42.167 | 79.306 | 210 | 1.73 | 0.45 |
| As | 1 | 2.209 | 16.252 | 42.049 | 79.243 | 203 | 1.67 | 0.43 |
| As | 1 | 2.158 | 15.758 | 42.160 | 79.308 | 211 | 1.72 | 0.45 |
| Rb | 1 | 3.414 | 4.934 | 38.985 | 77.660 | 14 | 0.09 | 0.02 |
| Rb | 1 | 3.274 | 6.713 | 39.208 | 77.772 | 29 | 0.19 | 0.05 |
| Rb | 1 | 3.258 | 6.682 | 39.195 | 77.765 | 28 | 0.19 | 0.05 |
| Rb | 1 | 3.226 | 7.004 | 39.259 | 77.798 | 33 | 0.22 | 0.05 |
| Ag | 1 | 2.386 | 7.477 | 39.663 | 78.008 | 78 | 0.31 | 0.08 |
| Ag | 1 | 2.463 | 7.060 | 39.399 | 77.870 | 54 | 0.22 | 0.06 |
| Hg | 1 | 2.507 | 5.882 | 39.232 | 77.786 | 73 | 0.09 | 0.02 |
| Hg | 1 | 2.368 | 6.762 | 39.499 | 77.924 | 118 | 0.14 | 0.04 |

### Limits

As a test, six supercells were drawn from the harmonic phonons' own distribution of displacements, with zero-point motion. This is the rms force that the harmonic constants miss in them, as a share of the whole, at the first of 100, 300 and 600 K where it passes 40%. The test's supercell is smaller than the phonons', and has harmonic constants of its own. A large share need not shift an element's mean frequency much.

| T (K) | All atoms of ordering F1-1 | S | K | As | Rb | Ag | Hg |
| --- | --- | --- | --- | --- | --- | --- | --- |
| 300 | 35% | 30% | 44% | 35% | 52% | 78% | 40% |
| 600 | 50% | 43% | 63% | 51% | 59% | 87% | 59% |

| T (K) | All atoms of ordering F1-16 | S | K | As | Rb | Ag | Hg |
| --- | --- | --- | --- | --- | --- | --- | --- |
| 300 | 32% | 32% | 48% | 29% | 54% | 45% | 35% |
| 600 | 44% | 43% | 61% | 41% | 57% | 69% | 52% |

The motion is harmonic, so the peaks are symmetric. These values have no error bar of their own. In ordering F1-1 50% of the rms force at 600 K isn't harmonic, so its values at that temperature and above are rough. For Ag in ordering F1-1 78% of the rms force isn't harmonic at 300 K, so that element's motion is rough from there. In ordering F1-16 44% of the rms force at 600 K isn't harmonic, so its values at that temperature and above are rough. For Rb in ordering F1-16 54% of the rms force isn't harmonic at 300 K, so that element's motion is rough from there. No separate long-range electric term is added to the phonons, so the splitting of longitudinal from transverse optical modes is missing at Γ and rough near it. The Rb–S shell has no clear end, as the next distance after 4.138 Å is 4.336 Å. Neutrons are strongly absorbed by natural Hg, and that absorption is left out.

## Optical properties of K2Rb2AgHgAs6S18 in polymorph F1

Values are weighted means over 2 orderings of this polymorph, ordering F1-1 (P1) (80%) and ordering F1-16 (P1) (20%), which together stand for 100% of its weight at 300 K. Each one's share includes the orderings that it stands for, which have no DFT of their own.

### Ordering F1-1 (P1)

#### Set-up

The cell has 60 atoms, and these vectors in Å, which fix the axes x, y and z and all fractional coordinates: a₁ = (7.1624, 0.0182, 0.0204); a₂ = (-3.0020, 14.6380, -0.0291); a₃ = (-0.8955, -0.9269, 15.2739). The ground state is that of r²SCAN+rVV10 in VASP, at 600 eV on a 3×1×1 mesh, with 546 valence electrons.

```
       N       E                     dE             d eps       ncg     rms          rms(c)
DAV:   1    -0.711041078760E+03   -0.71104E+03   -0.14680E+01  1704   0.161E+01    0.589E+00
DAV:   2    -0.710952257799E+03    0.88821E-01   -0.21729E+00  1944   0.762E+00    0.206E+01
DAV:   3    -0.710963438624E+03   -0.11181E-01   -0.22839E-01  2176   0.136E+00    0.193E+01
DAV:   4    -0.710973344113E+03   -0.99055E-02   -0.31566E-02  2560   0.778E-01    0.157E+01
DAV:   5    -0.710903211957E+03    0.70132E-01   -0.13576E-01  2016   0.308E+00    0.468E+00
DAV:   6    -0.710915446779E+03   -0.12235E-01   -0.14827E-01  2008   0.711E-01    0.598E+00
DAV:   7    -0.710912889290E+03    0.25575E-02   -0.19260E-02  2296   0.447E-01    0.522E+00
DAV:   8    -0.710914999715E+03   -0.21104E-02   -0.34386E-02  2216   0.101E+00    0.319E+00
DAV:   9    -0.710915352041E+03   -0.35233E-03   -0.18295E-02  1768   0.324E-01    0.271E+00
DAV:  10    -0.710914776388E+03    0.57565E-03   -0.14312E-03  2368   0.193E-01    0.239E+00
DAV:  11    -0.710913769886E+03    0.10065E-02   -0.15869E-03  2096   0.217E-01    0.181E+00
DAV:  12    -0.710913319294E+03    0.45059E-03   -0.13945E-03  2096   0.111E-01    0.932E-01
DAV:  13    -0.710913486599E+03   -0.16731E-03   -0.26421E-04  1752   0.103E-01    0.850E-01
DAV:  14    -0.710913581839E+03   -0.95239E-04   -0.24169E-04  1272   0.624E-02    0.674E-01
DAV:  15    -0.710913282094E+03    0.29975E-03   -0.12558E-04  1536   0.989E-02    0.504E-01
DAV:  16    -0.710912973814E+03    0.30828E-03   -0.76190E-04  1912   0.143E-01    0.202E-01
DAV:  17    -0.710912996832E+03   -0.23018E-04   -0.36721E-04  1440   0.377E-02    0.171E-01
DAV:  18    -0.710913010590E+03   -0.13758E-04   -0.83985E-06   704   0.155E-02
   1 F= -.71091301E+03 E0= -.71091301E+03  d E =-.207665E-89
```

Its density was then held while many empty bands were found on other meshes. ε₂ is the sum of the squared dipoles of all the vertical transitions at each energy, broadened by Gaussians of 0.1 eV, since tetrahedra need too much memory in so large a cell. This treats electrons and holes as independent, so it has no excitons, no local fields and no transitions that need a phonon. These are the optical run's main settings.

```
ENCUT = 600
NBANDS = 710
ISMEAR = 0
SIGMA = 0.1
METAGGA = R2SCAN
LUSE_VDW = True
BPARAM = 11.95
CPARAM = 0.0093
ICHARG = 11
LOPTICS = True
OMEGAMAX = 120
NEDOS = 12001
CSHIFT = 1e-06
```

#### Convergence

On the 2×1×1 mesh VASP's real part begins with the static tensor:

```
  frequency dependent      REAL DIELECTRIC FUNCTION (independent particle, no local field effects) density-density
     E(ev)        X           Y           Z
    0.000000    5.994923    6.224216    6.060513
```

On the 3×2×2 mesh VASP's real part begins with the static tensor:

```
  frequency dependent      REAL DIELECTRIC FUNCTION (independent particle, no local field effects) density-density
     E(ev)        X           Y           Z
    0.000000    5.935162    6.205484    6.042177
```

| Mesh | Distinct points | Bands | Complete to (eV) | Least direct gap (eV) | ε₁(0) along x | Along y | Along z | Mean |
| --- | --- | --- | --- | --- | --- | --- | --- | --- |
| 2×1×1 | 2 | 720 | 21.79 | 1.824 | 5.994 | 6.223 | 6.059 | 6.092 |
| 3×2×2 | 8 | 720 | 21.62 | 1.806 | 5.934 | 6.204 | 6.041 | 6.060 |

A run is complete up to its top band's lowest level, measured from the valence top. VASP rounds the number of bands up to suit its processors, so two meshes can have unlike numbers. The finer mesh is the one used from here on. As a check, the static limit was also summed directly from the dipoles at the mesh's points, as ε = 1 + (8π e²/V) Σ w r²/ΔE, where r² is the squared dipole as a mean over x, y and z, with e² = 14.400 eV Å, V = 1602.34 Å³ and w each point's weight with its spins. That gives 6.060, against 6.061 from VASP. Up to 19 eV, where both runs are complete, this sum is 5.995 on the coarser mesh and 5.963 on the finer. The table shows how this sum and the oscillator strengths build up with the transitions' energy.

| Up to (eV) | ε₁(0) so far | Electrons' worth of strength |
| --- | --- | --- |
| 2 | 1.004 | 0.02 |
| 3 | 1.431 | 3.63 |
| 4 | 2.426 | 17.84 |
| 5 | 3.259 | 37.38 |
| 6 | 3.853 | 57.96 |
| 7 | 4.346 | 82.16 |
| 8 | 4.779 | 110.41 |
| 9 | 5.175 | 143.54 |
| 10 | 5.419 | 168.89 |
| 12 | 5.684 | 205.63 |
| 14 | 5.823 | 232.44 |
| 16 | 5.889 | 249.42 |
| 18 | 5.940 | 266.40 |
| 20 | 5.983 | 284.57 |
| 22 | 6.015 | 301.14 |
| 24 | 6.037 | 314.54 |
| 26 | 6.048 | 321.82 |
| 28 | 6.053 | 326.02 |
| 30 | 6.055 | 328.35 |
| all | 6.060 | 338.58 |

A complete set of bands would give about the cell's 546 electrons, so 207 are missing, all in transitions above 21.62 eV. One electron's strength at the energy ΔE adds (4π e² ħ²/mV)/ΔE² = 0.86 eV²/ΔE² to the static permittivity. So the permittivity here is too low, by at most 207 × 0.86/21.62² = 0.38, and by less as far as those transitions lie higher.

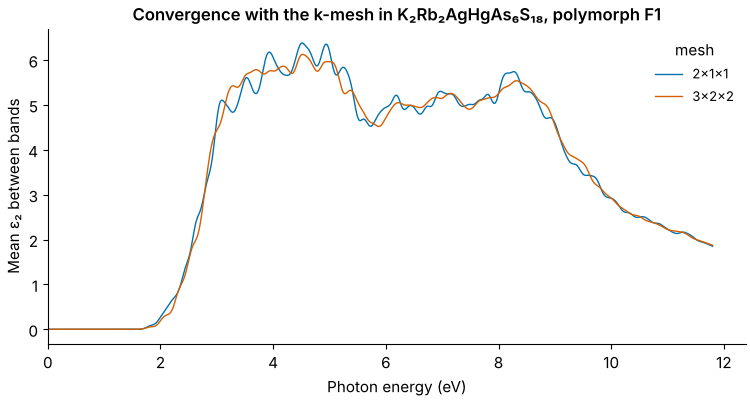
Ordering F1-1 (P1). The mean ε₂ of transitions between bands on each k-mesh, as calculated, with no shift and no further smoothing.

#### The gap

The band edges were sought on the finer mesh and in a further run at the held density, at Γ and at the band edges' own points. These are VASP's levels in eV round the gap, where the edges and the least direct gap lie.

```
 k-point     1 :       0.0000    0.5000    0.5000
  band No.  band energies     occupation
    272       2.1509      2.00000
    273       2.2586      2.00000
    274       4.0642      0.00000
    275       4.3394      0.00000
 k-point     2 :       0.0000    0.0000    0.0000
  band No.  band energies     occupation
    272       2.1108      2.00000
    273       2.2286      2.00000
    274       4.0531      0.00000
    275       4.2540      0.00000
```

So r²SCAN+rVV10 has the valence top at (0, 0.5, 0.5) and the conduction bottom at Γ, and its gap is 4.0531 − 2.2586 = 1.794 eV. The least direct gap is 1.806 eV, at (0, 0.5, 0.5).

A semilocal functional tends to make gaps too narrow, so the levels were calculated again in the hybrid HSE06. A gap needs fewer k-points than a spectrum does. It was run at 500 eV on a 3×1×1 mesh, with the band edges' own points added at no weight where the mesh lacks them. r²SCAN was run first with the same settings and no rVV10, to give the starting orbitals and a gap to compare with.

```
 k-point     3 :       0.0000    0.5000    0.5000
  band No.  band energies     occupation
    272       2.1711      2.00000
    273       2.2785      2.00000
    274       4.0980      0.00000
    275       4.3729      0.00000
 k-point     1 :       0.0000    0.0000    0.0000
  band No.  band energies     occupation
    272       2.1319      2.00000
    273       2.2482      2.00000
    274       4.0864      0.00000
    275       4.2891      0.00000
```

Its gap is 4.0864 − 2.2785 = 1.808 eV, and its least direct gap among these few points 1.819 eV. The hybrid then took these settings and cycles.

```
ENCUT = 500
NBANDS = 320
GGA = PE
LHFCALC = True
HFSCREEN = 0.20787
PRECFOCK = Fast
```

```
       N       E                     dE             d eps       ncg     rms          rms(c)
DAV:   1    -0.305249096698E+03   -0.30525E+03   -0.19756E+01  2416   0.161E+01    0.851E+00
DAV:   2    -0.305404051967E+03   -0.15496E+00   -0.11930E+00  2816   0.306E+00    0.932E+00
DAV:   3    -0.305376024986E+03    0.28027E-01   -0.10740E-01  3136   0.127E+00    0.735E+00
DAV:   4    -0.305356806764E+03    0.19218E-01   -0.37091E-02  2688   0.703E-01    0.597E+00
DAV:   5    -0.305348248157E+03    0.85586E-02   -0.88735E-03  2128   0.375E-01    0.441E+00
DAV:   6    -0.305343376185E+03    0.48720E-02   -0.22940E-03  1376   0.201E-01    0.327E+00
DAV:   7    -0.305340606432E+03    0.27698E-02   -0.12902E-03  1200   0.171E-01    0.244E+00
DAV:   8    -0.305339093385E+03    0.15130E-02   -0.98166E-04  1104   0.166E-01    0.182E+00
DAV:   9    -0.305338291259E+03    0.80213E-03   -0.89390E-04  1104   0.153E-01    0.135E+00
DAV:  10    -0.305337883863E+03    0.40740E-03   -0.69145E-04  1104   0.134E-01
   1 F= -.30533788E+03 E0= -.30533788E+03  d E =-.211631E-61
```

These are its levels at every point that was run.

```
 k-point     1 :       0.0000    0.0000    0.0000
  band No.  band energies     occupation
    272       1.7688      2.00000
    273       1.8972      2.00000
    274       4.3579      0.00000
    275       4.5640      0.00000
 k-point     2 :       0.3333    0.0000    0.0000
  band No.  band energies     occupation
    272       1.7865      2.00000
    273       1.8815      2.00000
    274       4.5829      0.00000
    275       4.8340      0.00000
 k-point     3 :       0.0000    0.5000    0.5000
  band No.  band energies     occupation
    272       1.8059      2.00000
    273       1.9493      2.00000
    274       4.3677      0.00000
    275       4.6569      0.00000
```

The valence top lies at (0, 0.5, 0.5) and the conduction bottom at Γ, so the gap is 4.3579 − 1.9493 = 2.409 eV. Among these points the least direct gap is 2.418 eV, at (0, 0.5, 0.5). At the same settings the hybrid thus changes the gap by +0.601 eV. Those settings, with no rVV10, a lower cutoff and fewer points, take the gap from r²SCAN+rVV10's 1.794 to 1.808 eV, which no error bar here covers. Against the gap of the spectrum's own bands, HSE06's lies 2.4086 − 1.7945 = 0.6141 eV higher. Moving all their empty levels up by that puts their least direct gap at 1.806 + 0.614 = 2.42 eV.

For an error bar both were run again on a 2×1×1 mesh. First r²SCAN, then HSE06:

```
 k-point     3 :       0.0000    0.5000    0.5000
  band No.  band energies     occupation
    272       2.1715      2.00000
    273       2.2785      2.00000
    274       4.0990      0.00000
    275       4.3738      0.00000
 k-point     1 :       0.0000    0.0000    0.0000
  band No.  band energies     occupation
    272       2.1315      2.00000
    273       2.2482      2.00000
    274       4.0875      0.00000
    275       4.2901      0.00000
```

```
 k-point     3 :       0.0000    0.5000    0.5000
  band No.  band energies     occupation
    272       1.8065      2.00000
    273       1.9506      2.00000
    274       4.3697      0.00000
    275       4.6592      0.00000
 k-point     1 :       0.0000    0.0000    0.0000
  band No.  band energies     occupation
    272       1.7690      2.00000
    273       1.8981      2.00000
    274       4.3602      0.00000
    275       4.5664      0.00000
```

Here the gaps are 4.0875 − 2.2785 = 1.809 eV and 4.3602 − 1.9506 = 2.410 eV, so the hybrid's change is +0.601 eV. HSE06's gaps on the two meshes differ by |2.4086 − 2.4096| = 0.0010 eV.

Heavy atoms' orbitals make up part of the band edges, so r²SCAN was also run with spinors and spin–orbit coupling, self-consistently on a 2×1×1 mesh with the band edges' own points added. These are the edges without the coupling, and then with it, where each level holds one electron.

```
 k-point     3 :       0.0000    0.5000    0.5000
  band No.  band energies     occupation
    272       2.0465      2.00000
    273       2.1534      2.00000
    274       3.9738      0.00000
    275       4.2488      0.00000
 k-point     1 :       0.0000    0.0000    0.0000
  band No.  band energies     occupation
    272       2.0065      2.00000
    273       2.1231      2.00000
    274       3.9624      0.00000
    275       4.1649      0.00000
```

```
 k-point     3 :       0.0000    0.5000    0.5000
  band No.  band energies     occupation
    543       2.0497      1.00000
    544       2.0497      1.00000
    545       2.1570      1.00000
    546       2.1570      1.00000
    547       3.9705      0.00000
    548       3.9705      0.00000
    549       4.2441      0.00000
    550       4.2441      0.00000
 k-point     1 :       0.0000    0.0000    0.0000
  band No.  band energies     occupation
    543       2.0112      1.00000
    544       2.0112      1.00000
    545       2.1271      1.00000
    546       2.1271      1.00000
    547       3.9586      0.00000
    548       3.9586      0.00000
    549       4.1609      0.00000
    550       4.1609      0.00000
```

The gap goes from 3.9624 − 2.1534 = 1.809 eV to 3.9586 − 2.1570 = 1.802 eV, a change of -0.007 eV. Added to HSE06's gap, that gives 2.40 eV. The spectrum below leaves the coupling out.

#### Which transitions are allowed

A transition's oscillator strength along an axis is f = ΔE |r|² / (ħ²/2m), with r the dipole between its two states, read from VASP's file WAVEDER. It is added up over degenerate levels, for one spin. ħ²/2m is 3.810 eV Å². Here and below, physical constants are CODATA's. V1 is the highest filled band and C1 the lowest empty one. Here a transition counts as allowed if f reaches 0.05 along some axis, as forbidden if it stays under 0.001, and as weak in between. These are the lowest at the points of the further run, among those from at most the 11 highest filled bands to at most the 7 lowest empty ones, with r²SCAN+rVV10's own energies.

At (0, 0.5, 0.5):

| ΔE (eV) | From | To | r² along x, y, z (Å²) | f along x | f along y | f along z | Kind |
| --- | --- | --- | --- | --- | --- | --- | --- |
| 1.806 | V1 (S p 58%, As p 14% and Ag d 13%) | C1 (As p 39%, S p 24% and Hg s 17%) | 0.0036, 0.1476, 0.0204 | 0.0017 | 0.0699 | 0.0097 | allowed |
| 1.913 | V2 (S p 53%, Ag d 22% and As p 14%) | C1 (As p 39%, S p 24% and Hg s 17%) | 0.0038, 0.0086, 0.0059 | 0.0019 | 0.0043 | 0.0030 | weak |
| 2.064 | V3 (S p 59%, Ag d 19% and As p 11%) | C1 (As p 39%, S p 24% and Hg s 17%) | 0.0658, 0.0531, 0.0588 | 0.0357 | 0.0287 | 0.0319 | weak |
| 2.081 | V1 (S p 58%, As p 14% and Ag d 13%) | C2 (As p 38%, S p 27% and Hg s 13%) | 0.0083, 0.0974, 0.0298 | 0.0045 | 0.0532 | 0.0163 | allowed |
| 2.082 | V4 (S p 71% and As p 14%) | C1 (As p 39%, S p 24% and Hg s 17%) | 0.0000, 0.0016, 0.0000 | 0.0000 | 0.0009 | 0.0000 | forbidden |
| 2.135 | V5 (S p 67% and As p 17%) | C1 (As p 39%, S p 24% and Hg s 17%) | 0.0186, 0.0144, 0.0239 | 0.0104 | 0.0081 | 0.0134 | weak |
| 2.154 | V1 (S p 58%, As p 14% and Ag d 13%) | C3 (As p 52% and S p 28%) | 0.0010, 0.0216, 0.0006 | 0.0006 | 0.0122 | 0.0003 | weak |
| 2.186 | V6 (S p 74% and As p 16%) | C1 (As p 39%, S p 24% and Hg s 17%) | 0.0003, 0.0059, 0.0022 | 0.0001 | 0.0034 | 0.0013 | weak |
| 2.189 | V2 (S p 53%, Ag d 22% and As p 14%) | C2 (As p 38%, S p 27% and Hg s 13%) | 0.0037, 0.0536, 0.0019 | 0.0021 | 0.0308 | 0.0011 | weak |
| 2.262 | V2 (S p 53%, Ag d 22% and As p 14%) | C3 (As p 52% and S p 28%) | 0.0022, 0.0169, 0.0109 | 0.0013 | 0.0100 | 0.0065 | weak |
| 2.266 | V7 (S p 63% and As p 17%) | C1 (As p 39%, S p 24% and Hg s 17%) | 0.0158, 0.0013, 0.0569 | 0.0094 | 0.0008 | 0.0338 | weak |
| 2.303 | V1 (S p 58%, As p 14% and Ag d 13%) | C4 (As p 47% and S p 27%) | 0.0004, 0.0004, 0.0938 | 0.0003 | 0.0003 | 0.0567 | allowed |

At Γ:

| ΔE (eV) | From | To | r² along x, y, z (Å²) | f along x | f along y | f along z | Kind |
| --- | --- | --- | --- | --- | --- | --- | --- |
| 1.824 | V1 (S p 57%, Ag d 19% and As p 12%) | C1 (As p 42%, S p 23% and Hg s 15%) | 0.0084, 0.0456, 0.0446 | 0.0040 | 0.0218 | 0.0214 | weak |
| 1.942 | V2 (S p 49%, Ag d 25% and As p 14%) | C1 (As p 42%, S p 23% and Hg s 15%) | 0.0042, 0.0414, 0.0403 | 0.0022 | 0.0211 | 0.0205 | weak |
| 2.025 | V1 (S p 57%, Ag d 19% and As p 12%) | C2 (As p 33%, S p 29% and Hg s 14%) | 0.0017, 0.1595, 0.0000 | 0.0009 | 0.0848 | 0.0000 | allowed |
| 2.036 | V3 (S p 65% and As p 17%) | C1 (As p 42%, S p 23% and Hg s 15%) | 0.0233, 0.0207, 0.0415 | 0.0125 | 0.0111 | 0.0222 | weak |
| 2.053 | V4 (S p 69% and As p 13%) | C1 (As p 42%, S p 23% and Hg s 15%) | 0.0234, 0.0019, 0.0086 | 0.0126 | 0.0010 | 0.0046 | weak |
| 2.097 | V5 (S p 67% and As p 15%) | C1 (As p 42%, S p 23% and Hg s 15%) | 0.0018, 0.0025, 0.0086 | 0.0010 | 0.0014 | 0.0047 | weak |
| 2.143 | V2 (S p 49%, Ag d 25% and As p 14%) | C2 (As p 33%, S p 29% and Hg s 14%) | 0.0016, 0.0982, 0.0534 | 0.0009 | 0.0553 | 0.0300 | allowed |
| 2.160 | V6 (S p 61% and As p 20%) | C1 (As p 42%, S p 23% and Hg s 15%) | 0.0651, 0.0037, 0.0040 | 0.0369 | 0.0021 | 0.0023 | weak |
| 2.196 | V1 (S p 57%, Ag d 19% and As p 12%) | C3 (S p 34%, As p 33% and S s 11%) | 0.0017, 0.1941, 0.1090 | 0.0010 | 0.1119 | 0.0628 | allowed |
| 2.237 | V3 (S p 65% and As p 17%) | C2 (As p 33%, S p 29% and Hg s 14%) | 0.0058, 0.0144, 0.0171 | 0.0034 | 0.0085 | 0.0100 | weak |
| 2.237 | V7 (S p 71% and As p 15%) | C1 (As p 42%, S p 23% and Hg s 15%) | 0.0621, 0.0008, 0.0468 | 0.0364 | 0.0005 | 0.0275 | weak |
| 2.254 | V4 (S p 69% and As p 13%) | C2 (As p 33%, S p 29% and Hg s 14%) | 0.0945, 0.0044, 0.0064 | 0.0559 | 0.0026 | 0.0038 | allowed |

The lowest transition, at (0, 0.5, 0.5), goes from S p 58%, As p 14% and Ag d 13% to As p 39%, S p 24% and Hg s 17%. It is allowed, with f = 0.070 along y.

#### The spectrum

These are rows of VASP's imaginary part, every 0.1 eV and then every 0.5, on the 3×2×2 mesh, from just under the gap, before any shift.

```
  frequency dependent IMAGINARY DIELECTRIC FUNCTION (independent particle, no local field effects) density-density
     E(ev)      X         Y         Z
    1.600000    0.000057    0.001262    0.000209
    1.700000    0.001619    0.031713    0.005879
    1.800000    0.007348    0.115966    0.026555
    1.900000    0.024365    0.132326    0.046769
    2.000000    0.126852    0.318640    0.129604
    2.100000    0.235447    0.432012    0.272959
    2.200000    0.395388    0.409540    0.445967
    2.300000    0.869447    0.645441    0.873366
    2.400000    1.260172    0.955597    1.031081
    2.500000    1.604812    1.685423    1.301292
    2.600000    1.823694    2.405893    1.511360
    2.700000    2.336913    3.034051    1.571033
    2.800000    3.441223    4.271169    1.972394
    2.900000    4.548572    5.198567    2.465053
    3.000000    5.277459    5.352475    2.676596
    3.100000    6.123004    5.282589    2.818172
    3.200000    6.946630    5.724543    3.084918
    3.300000    6.815678    6.033596    3.454052
    3.400000    6.296846    6.126279    3.794140
    3.500000    6.045291    6.657099    4.223013
    3.600000    5.663935    7.161785    4.419628
    3.700000    5.496550    7.253255    4.613667
    3.800000    5.343781    7.029776    4.767945
    3.900000    5.398129    6.904906    4.879849
    4.000000    5.490445    6.715680    5.043521
    4.100000    5.480009    6.481992    5.439568
    4.200000    5.412139    6.507671    5.647521
    4.300000    5.261297    5.975002    5.943924
    4.400000    5.040338    5.883400    6.581331
    4.500000    5.131384    6.145936    7.069054
    4.600000    5.208918    6.223931    6.740772
    4.700000    5.100427    5.958461    6.586268
    4.800000    4.780648    5.996023    6.493862
    4.900000    4.710675    6.601519    6.522720
    5.000000    4.641328    6.909442    6.356472
    5.100000    4.608863    6.882859    6.105107
    5.200000    4.445971    6.293841    5.600977
    5.300000    4.581215    5.777351    5.447477
    5.400000    4.769611    5.611071    5.549273
    5.500000    4.317073    5.311857    5.578679
    5.600000    4.103989    4.760829    5.628393
    5.700000    4.122569    4.230085    5.549087
    5.800000    4.239947    3.928512    5.572292
    5.900000    4.222120    3.727143    5.619467
    6.000000    4.472779    3.877110    5.756401
    6.100000    4.395057    4.069224    6.315567
    6.200000    4.509535    3.906777    6.787262
    6.300000    4.484072    3.691589    6.832860
    6.400000    4.438938    3.672584    6.826995
    6.500000    4.439205    3.601911    6.872256
    6.600000    4.490002    3.639818    6.723790
    6.700000    4.755777    3.805072    6.435821
    6.800000    4.710291    4.131931    6.526635
    6.900000    4.558537    4.349021    6.625052
    7.000000    4.667247    4.323749    6.434972
    7.100000    4.578753    4.441344    6.694563
    7.200000    4.573077    4.361812    6.760713
    7.300000    4.558334    4.239505    6.548775
    7.400000    4.548453    4.211539    6.119821
    7.500000    4.652717    4.086907    5.976716
    7.600000    4.928542    4.197354    5.921232
    7.700000    5.141658    4.437569    5.760217
    7.800000    5.280875    4.360185    5.783308
    7.900000    5.197927    4.325817    5.990557
    8.000000    5.217030    4.415350    6.124280
    8.100000    5.237581    4.677670    6.196658
    8.200000    5.141118    4.942158    6.265627
    8.300000    5.108267    5.030995    6.497410
    8.400000    5.098851    4.847942    6.566726
    8.500000    5.157670    4.703670    6.440786
    8.600000    4.915511    4.624274    6.357537
    8.700000    4.553234    4.554063    6.254811
    8.800000    4.313639    4.418886    6.389321
    8.900000    4.174578    4.208231    6.248170
    9.000000    4.105407    4.023152    5.502615
    9.100000    4.038702    3.788918    4.883179
    9.200000    3.997768    3.645565    4.319903
    9.300000    3.909271    3.623822    4.050700
    9.400000    3.763074    3.684873    3.948222
    9.500000    3.615424    3.671713    3.831172
    9.600000    3.359560    3.491513    3.627801
    9.700000    3.197137    3.233984    3.349776
    9.800000    3.195145    3.159299    3.101103
    9.900000    3.178250    3.073177    2.804909
   10.000000    3.130247    3.000898    2.667014
   10.100000    2.973378    2.825181    2.583749
   10.200000    2.844286    2.761326    2.473409
   10.300000    2.787170    2.687143    2.354282
   10.400000    2.751358    2.561602    2.338057
   10.500000    2.708027    2.509029    2.326580
   10.600000    2.597966    2.474594    2.225004
   10.700000    2.534916    2.473732    2.155616
   10.800000    2.492606    2.450361    2.111345
   10.900000    2.449213    2.377279    2.062443
   11.000000    2.362845    2.318357    1.987002
   11.100000    2.300763    2.331101    1.939915
   11.200000    2.274022    2.334363    1.929323
   11.300000    2.251050    2.293043    1.892899
   11.400000    2.180176    2.220491    1.807494
   11.500000    2.120264    2.130823    1.753945
   11.600000    2.057029    2.091739    1.733499
   11.700000    2.014978    2.040061    1.698710
   11.800000    1.978820    2.011667    1.638906
   12.000000    1.975423    1.982996    1.575121
   12.500000    1.693406    1.772065    1.347812
   13.000000    1.509457    1.512413    1.150561
   13.500000    1.294385    1.367373    1.012493
   14.000000    1.085481    1.157221    0.847700
   14.500000    0.927829    0.991594    0.663783
   15.000000    0.831598    0.844058    0.562277
   15.500000    0.782423    0.737909    0.460199
   16.000000    0.753503    0.708385    0.426170
   16.500000    0.796672    0.717021    0.511790
   17.000000    0.743379    0.717772    0.508150
   17.500000    0.776959    0.742555    0.607649
   18.000000    0.755695    0.693692    0.616036
   18.500000    0.758198    0.736458    0.664810
   19.000000    0.652101    0.656947    0.564410
   19.500000    0.650356    0.641735    0.565724
   20.000000    0.587304    0.590641    0.503804
   20.500000    0.542013    0.576114    0.535431
   21.000000    0.533791    0.532064    0.493490
   21.500000    0.540528    0.554145    0.513451
```

Every transition under 30 eV was moved up by the 0.614 eV that brings the gap to HSE06's, with its dipole kept, and ε₁ was found again. That takes the mean static permittivity from 6.06 to 5.52, with principal values from 5.35 to 5.68.

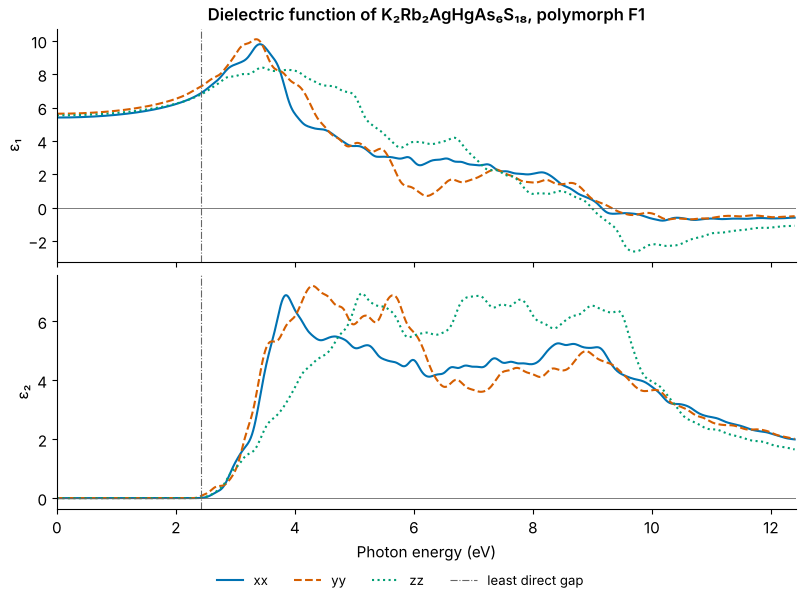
Ordering F1-1 (P1). The real (top) and imaginary (bottom) diagonal parts of the dielectric tensor from independent transitions in r²SCAN+rVV10, moved up by 0.61 eV to HSE06's gap, smoothed by 0.05 eV.

The table gives the tensor that results, in the axes above, each value as a mean over 0.02 eV. The complex index is n + ik = √ε, the absorption coefficient is α = 4πk/λ, and the reflectance face on is |(√ε − 1)/(√ε + 1)|². In the table n, k and α are those of the mean of the tensor's diagonal, and R is the mean over its three principal polarisations.

| Energy (eV) | ε₁ xx | ε₁ yy | ε₁ zz | ε₁ xy | ε₁ xz | ε₁ yz | ε₂ xx | ε₂ yy | ε₂ zz | ε₂ xy | ε₂ xz | ε₂ yz | n | k | α (1/µm) | R (%) |
| --- | --- | --- | --- | --- | --- | --- | --- | --- | --- | --- | --- | --- | --- | --- | --- | --- |
| 0.0 | 5.40 | 5.63 | 5.53 | -0.07 | 0.06 | 0.08 | 0.00 | 0.00 | 0.00 | 0.00 | 0.00 | 0.00 | 2.350 | 0.000 | 0.00 | 16.2 |
| 0.5 | 5.44 | 5.68 | 5.57 | -0.07 | 0.06 | 0.08 | 0.00 | 0.00 | 0.00 | 0.00 | 0.00 | 0.00 | 2.358 | 0.000 | 0.00 | 16.4 |
| 1.0 | 5.57 | 5.81 | 5.68 | -0.07 | 0.06 | 0.08 | 0.00 | 0.00 | 0.00 | 0.00 | 0.00 | 0.00 | 2.384 | 0.000 | 0.00 | 16.7 |
| 1.5 | 5.80 | 6.07 | 5.88 | -0.09 | 0.07 | 0.10 | 0.00 | 0.00 | 0.00 | 0.00 | 0.00 | 0.00 | 2.432 | 0.000 | 0.00 | 17.4 |
| 1.6 | 5.86 | 6.14 | 5.94 | -0.09 | 0.08 | 0.10 | 0.00 | 0.00 | 0.00 | 0.00 | 0.00 | 0.00 | 2.445 | 0.000 | 0.00 | 17.6 |
| 1.7 | 5.94 | 6.22 | 6.00 | -0.09 | 0.08 | 0.10 | 0.00 | 0.00 | 0.00 | 0.00 | 0.00 | 0.00 | 2.460 | 0.000 | 0.00 | 17.8 |
| 1.8 | 6.02 | 6.31 | 6.07 | -0.10 | 0.08 | 0.11 | 0.00 | 0.00 | 0.00 | 0.00 | 0.00 | 0.00 | 2.476 | 0.000 | 0.00 | 18.0 |
| 1.9 | 6.11 | 6.41 | 6.15 | -0.10 | 0.09 | 0.11 | 0.00 | 0.00 | 0.00 | 0.00 | 0.00 | 0.00 | 2.494 | 0.000 | 0.00 | 18.3 |
| 2.0 | 6.21 | 6.52 | 6.23 | -0.11 | 0.09 | 0.12 | 0.00 | 0.00 | 0.00 | 0.00 | 0.00 | 0.00 | 2.514 | 0.000 | 0.00 | 18.6 |
| 2.1 | 6.33 | 6.66 | 6.33 | -0.12 | 0.10 | 0.12 | 0.00 | 0.00 | 0.00 | 0.00 | 0.00 | 0.00 | 2.537 | 0.000 | 0.00 | 18.9 |
| 2.2 | 6.46 | 6.82 | 6.45 | -0.13 | 0.10 | 0.13 | 0.00 | 0.00 | 0.00 | 0.00 | 0.00 | 0.00 | 2.564 | 0.000 | 0.00 | 19.3 |
| 2.3 | 6.62 | 7.03 | 6.59 | -0.14 | 0.11 | 0.13 | 0.00 | 0.00 | 0.00 | 0.00 | 0.00 | 0.00 | 2.597 | 0.000 | 0.00 | 19.7 |
| 2.4 | 6.81 | 7.22 | 6.74 | -0.17 | 0.13 | 0.15 | 0.00 | 0.00 | 0.00 | 0.00 | 0.00 | 0.00 | 2.631 | 0.000 | 0.00 | 20.2 |
| 2.5 | 7.05 | 7.43 | 6.93 | -0.22 | 0.16 | 0.17 | 0.02 | 0.13 | 0.04 | -0.01 | 0.00 | -0.01 | 2.672 | 0.012 | 0.30 | 20.7 |
| 2.6 | 7.35 | 7.74 | 7.18 | -0.23 | 0.18 | 0.19 | 0.11 | 0.28 | 0.11 | -0.10 | 0.03 | -0.02 | 2.725 | 0.031 | 0.81 | 21.4 |
| 2.7 | 7.62 | 7.87 | 7.41 | -0.14 | 0.18 | 0.23 | 0.22 | 0.43 | 0.26 | -0.11 | 0.04 | 0.00 | 2.763 | 0.055 | 1.50 | 22.0 |
| 2.8 | 8.03 | 8.18 | 7.68 | -0.15 | 0.24 | 0.24 | 0.35 | 0.40 | 0.41 | -0.03 | 0.05 | 0.03 | 2.823 | 0.068 | 1.94 | 22.8 |
| 2.9 | 8.44 | 8.67 | 7.89 | -0.24 | 0.25 | 0.28 | 0.79 | 0.61 | 0.82 | -0.02 | 0.19 | 0.02 | 2.890 | 0.128 | 3.75 | 23.7 |
| 3.0 | 8.58 | 9.16 | 7.85 | -0.26 | 0.09 | 0.30 | 1.23 | 0.89 | 1.02 | -0.12 | 0.21 | 0.08 | 2.926 | 0.179 | 5.43 | 24.2 |
| 3.1 | 8.73 | 9.73 | 8.03 | -0.18 | 0.12 | 0.35 | 1.57 | 1.55 | 1.24 | -0.05 | 0.07 | 0.06 | 2.982 | 0.244 | 7.66 | 25.0 |
| 3.2 | 8.92 | 9.80 | 7.98 | -0.36 | 0.23 | 0.45 | 1.81 | 2.35 | 1.51 | 0.04 | 0.18 | 0.16 | 3.000 | 0.315 | 10.21 | 25.4 |
| 3.3 | 9.48 | 10.06 | 8.11 | -0.56 | 0.16 | 0.50 | 2.21 | 2.92 | 1.55 | -0.05 | 0.28 | 0.32 | 3.058 | 0.364 | 12.18 | 26.2 |
| 3.4 | 9.87 | 10.11 | 8.40 | -0.82 | 0.07 | 0.43 | 3.26 | 4.07 | 1.89 | -0.32 | 0.26 | 0.57 | 3.115 | 0.494 | 17.01 | 27.4 |
| 3.5 | 9.65 | 9.43 | 8.38 | -0.69 | 0.05 | 0.11 | 4.39 | 5.09 | 2.40 | -0.87 | 0.28 | 0.70 | 3.093 | 0.640 | 22.71 | 27.9 |
| 3.6 | 9.13 | 8.54 | 8.20 | -0.27 | -0.03 | -0.12 | 5.19 | 5.37 | 2.66 | -1.07 | 0.21 | 0.49 | 3.025 | 0.728 | 26.56 | 27.8 |
| 3.7 | 8.72 | 8.22 | 8.20 | 0.08 | 0.03 | -0.05 | 6.00 | 5.27 | 2.80 | -1.08 | 0.25 | 0.25 | 2.998 | 0.782 | 29.32 | 27.9 |
| 3.8 | 7.65 | 8.15 | 8.24 | 0.39 | -0.11 | 0.23 | 6.90 | 5.66 | 3.06 | -0.95 | 0.20 | 0.31 | 2.964 | 0.878 | 33.82 | 28.4 |
| 3.9 | 6.27 | 7.67 | 8.27 | 0.56 | 0.01 | 0.14 | 6.87 | 6.01 | 3.39 | -0.74 | 0.09 | 0.65 | 2.880 | 0.942 | 37.22 | 28.3 |
| 4.0 | 5.60 | 7.43 | 8.22 | 0.65 | 0.03 | -0.12 | 6.35 | 6.13 | 3.74 | -0.55 | 0.18 | 0.67 | 2.828 | 0.955 | 38.73 | 27.9 |
| 4.1 | 5.17 | 7.23 | 8.08 | 0.67 | 0.03 | -0.27 | 6.10 | 6.59 | 4.18 | -0.35 | 0.13 | 0.61 | 2.799 | 1.004 | 41.73 | 28.0 |
| 4.2 | 4.88 | 6.67 | 7.76 | 0.63 | 0.15 | -0.37 | 5.70 | 7.06 | 4.39 | -0.21 | 0.28 | 0.53 | 2.743 | 1.042 | 44.37 | 27.7 |
| 4.3 | 4.78 | 5.88 | 7.64 | 0.57 | -0.06 | -0.47 | 5.52 | 7.26 | 4.57 | -0.12 | 0.41 | 0.46 | 2.693 | 1.074 | 46.79 | 27.6 |
| 4.4 | 4.71 | 5.22 | 7.41 | 0.55 | -0.18 | -0.55 | 5.35 | 7.06 | 4.75 | -0.04 | 0.30 | 0.31 | 2.638 | 1.084 | 48.35 | 27.2 |
| 4.5 | 4.69 | 4.90 | 7.32 | 0.49 | -0.19 | -0.59 | 5.38 | 6.91 | 4.85 | 0.01 | 0.19 | 0.19 | 2.614 | 1.094 | 49.87 | 27.1 |
| 4.6 | 4.51 | 4.41 | 7.30 | 0.42 | -0.10 | -0.61 | 5.48 | 6.78 | 5.02 | 0.12 | 0.22 | 0.01 | 2.579 | 1.116 | 52.04 | 27.1 |
| 4.7 | 4.24 | 4.23 | 7.25 | 0.29 | -0.25 | -0.50 | 5.50 | 6.50 | 5.40 | -0.01 | 0.32 | -0.16 | 2.555 | 1.135 | 54.08 | 27.1 |
| 4.8 | 4.00 | 3.94 | 6.98 | 0.49 | -0.39 | -0.40 | 5.42 | 6.53 | 5.64 | 0.01 | 0.10 | -0.24 | 2.516 | 1.165 | 56.67 | 27.1 |
| 4.9 | 3.73 | 3.58 | 6.94 | 0.39 | -0.25 | -0.23 | 5.30 | 6.07 | 5.87 | 0.22 | -0.10 | -0.36 | 2.470 | 1.164 | 57.79 | 26.6 |
| 5.0 | 3.69 | 3.89 | 6.81 | 0.23 | 0.00 | 0.01 | 5.06 | 5.84 | 6.45 | 0.15 | -0.08 | -0.27 | 2.481 | 1.165 | 59.04 | 26.5 |
| 5.1 | 3.70 | 3.87 | 6.03 | 0.29 | 0.02 | 0.08 | 5.12 | 6.12 | 7.05 | 0.08 | 0.18 | -0.04 | 2.463 | 1.237 | 63.96 | 27.1 |
| 5.2 | 3.51 | 3.57 | 5.24 | 0.28 | -0.14 | -0.11 | 5.21 | 6.24 | 6.81 | 0.14 | 0.20 | 0.08 | 2.392 | 1.272 | 67.05 | 27.1 |
| 5.3 | 3.16 | 3.29 | 4.95 | 0.28 | -0.22 | -0.18 | 5.14 | 6.02 | 6.61 | 0.10 | 0.21 | -0.10 | 2.328 | 1.272 | 68.34 | 26.7 |
| 5.4 | 3.03 | 3.53 | 4.71 | 0.36 | -0.35 | -0.04 | 4.81 | 5.94 | 6.51 | 0.18 | 0.04 | -0.16 | 2.305 | 1.248 | 68.29 | 26.1 |
| 5.5 | 3.06 | 3.50 | 4.41 | 0.28 | -0.13 | 0.10 | 4.72 | 6.52 | 6.52 | 0.32 | -0.11 | -0.07 | 2.304 | 1.284 | 71.59 | 26.5 |
| 5.6 | 3.05 | 2.88 | 4.07 | 0.14 | -0.05 | 0.01 | 4.64 | 6.88 | 6.37 | 0.33 | 0.12 | 0.14 | 2.254 | 1.323 | 75.07 | 26.8 |
| 5.7 | 2.98 | 2.09 | 3.71 | 0.01 | -0.23 | -0.13 | 4.62 | 6.91 | 6.19 | 0.26 | 0.14 | 0.05 | 2.182 | 1.354 | 78.21 | 27.0 |
| 5.8 | 2.92 | 1.37 | 3.55 | 0.04 | -0.29 | -0.09 | 4.47 | 6.38 | 5.67 | 0.09 | 0.04 | 0.04 | 2.087 | 1.319 | 77.54 | 26.2 |
| 5.9 | 3.11 | 1.30 | 3.85 | 0.15 | -0.23 | -0.17 | 4.52 | 5.81 | 5.42 | 0.10 | -0.04 | -0.03 | 2.083 | 1.261 | 75.38 | 25.5 |
| 6.0 | 2.77 | 1.18 | 3.97 | 0.16 | -0.21 | -0.03 | 4.78 | 5.65 | 5.53 | 0.14 | -0.04 | -0.13 | 2.070 | 1.285 | 78.12 | 25.8 |
| 6.1 | 2.49 | 0.88 | 3.93 | 0.23 | -0.20 | 0.09 | 4.37 | 5.35 | 5.58 | 0.14 | -0.05 | 0.01 | 2.011 | 1.269 | 78.45 | 25.4 |
| 6.2 | 2.66 | 0.67 | 3.88 | 0.25 | -0.17 | 0.01 | 4.13 | 4.85 | 5.64 | 0.30 | -0.08 | 0.16 | 1.980 | 1.231 | 77.33 | 24.7 |
| 6.3 | 2.85 | 0.78 | 3.78 | 0.13 | -0.16 | -0.15 | 4.12 | 4.29 | 5.57 | 0.37 | 0.00 | 0.19 | 1.968 | 1.184 | 75.63 | 23.7 |
| 6.4 | 2.86 | 1.03 | 3.89 | 0.04 | -0.25 | -0.29 | 4.22 | 3.97 | 5.54 | 0.40 | -0.02 | 0.05 | 1.982 | 1.155 | 74.89 | 23.0 |
| 6.5 | 2.94 | 1.36 | 3.96 | -0.06 | -0.27 | -0.22 | 4.20 | 3.74 | 5.63 | 0.34 | -0.12 | -0.12 | 2.006 | 1.127 | 74.26 | 22.4 |
| 6.6 | 2.94 | 1.71 | 4.10 | -0.07 | -0.23 | -0.09 | 4.46 | 3.84 | 5.73 | 0.33 | -0.15 | -0.15 | 2.053 | 1.140 | 76.26 | 22.7 |
| 6.7 | 2.72 | 1.66 | 4.26 | -0.18 | -0.25 | 0.02 | 4.41 | 4.06 | 6.20 | 0.33 | -0.19 | -0.07 | 2.068 | 1.183 | 80.31 | 23.5 |
| 6.8 | 2.78 | 1.50 | 3.86 | -0.26 | -0.21 | -0.05 | 4.45 | 3.93 | 6.73 | 0.21 | -0.28 | 0.06 | 2.053 | 1.226 | 84.52 | 24.1 |
| 6.9 | 2.60 | 1.60 | 3.39 | -0.24 | -0.14 | -0.19 | 4.52 | 3.72 | 6.83 | 0.10 | -0.35 | -0.02 | 2.019 | 1.244 | 86.98 | 24.0 |
| 7.0 | 2.59 | 1.72 | 3.06 | -0.18 | 0.01 | -0.10 | 4.45 | 3.69 | 6.85 | 0.04 | -0.36 | -0.19 | 2.003 | 1.247 | 88.48 | 23.8 |
| 7.1 | 2.51 | 1.86 | 2.74 | -0.12 | 0.07 | 0.09 | 4.46 | 3.60 | 6.89 | 0.07 | -0.33 | -0.11 | 1.985 | 1.254 | 90.25 | 23.7 |
| 7.2 | 2.62 | 2.06 | 2.32 | -0.19 | 0.22 | 0.04 | 4.45 | 3.63 | 6.75 | 0.07 | -0.26 | 0.06 | 1.974 | 1.252 | 91.35 | 23.7 |
| 7.3 | 2.56 | 2.26 | 2.23 | -0.18 | 0.19 | -0.09 | 4.73 | 3.77 | 6.45 | -0.02 | -0.07 | 0.09 | 1.983 | 1.257 | 93.02 | 24.0 |
| 7.4 | 2.22 | 2.32 | 2.28 | -0.15 | 0.14 | -0.22 | 4.75 | 4.09 | 6.50 | -0.06 | -0.08 | -0.04 | 1.983 | 1.289 | 96.67 | 24.6 |
| 7.5 | 2.18 | 2.11 | 2.04 | -0.12 | 0.16 | -0.08 | 4.56 | 4.32 | 6.61 | -0.14 | 0.03 | -0.24 | 1.960 | 1.317 | 100.12 | 25.0 |
| 7.6 | 2.18 | 1.96 | 1.89 | 0.03 | -0.01 | 0.09 | 4.64 | 4.32 | 6.47 | -0.21 | 0.08 | -0.18 | 1.940 | 1.325 | 102.10 | 25.1 |
| 7.7 | 2.03 | 1.84 | 1.85 | 0.20 | -0.08 | 0.16 | 4.59 | 4.44 | 6.66 | -0.06 | -0.07 | -0.10 | 1.933 | 1.352 | 105.54 | 25.6 |
| 7.8 | 2.05 | 1.59 | 1.42 | 0.13 | -0.01 | 0.20 | 4.58 | 4.39 | 6.77 | 0.10 | -0.15 | 0.04 | 1.897 | 1.382 | 109.29 | 26.1 |
| 7.9 | 1.98 | 1.55 | 0.98 | 0.04 | 0.09 | 0.13 | 4.56 | 4.25 | 6.59 | 0.10 | -0.17 | 0.15 | 1.851 | 1.387 | 111.05 | 26.1 |
| 8.0 | 2.03 | 1.50 | 0.79 | 0.05 | 0.17 | 0.01 | 4.54 | 4.22 | 6.18 | 0.07 | -0.07 | 0.20 | 1.820 | 1.368 | 110.88 | 25.8 |
| 8.1 | 2.12 | 1.52 | 0.89 | 0.09 | 0.09 | -0.06 | 4.63 | 4.09 | 5.98 | 0.12 | 0.03 | 0.15 | 1.822 | 1.346 | 110.49 | 25.4 |
| 8.2 | 2.12 | 1.70 | 0.84 | 0.03 | 0.00 | -0.11 | 4.89 | 4.16 | 5.94 | 0.25 | -0.05 | 0.11 | 1.843 | 1.356 | 112.71 | 25.6 |
| 8.3 | 1.92 | 1.60 | 0.83 | -0.15 | 0.13 | -0.05 | 5.12 | 4.42 | 5.77 | 0.18 | -0.10 | 0.04 | 1.838 | 1.389 | 116.82 | 26.3 |
| 8.4 | 1.64 | 1.40 | 0.99 | -0.09 | 0.12 | -0.01 | 5.28 | 4.38 | 5.76 | 0.05 | 0.03 | 0.13 | 1.825 | 1.409 | 119.96 | 26.7 |
| 8.5 | 1.33 | 1.40 | 1.00 | -0.04 | 0.06 | -0.08 | 5.21 | 4.32 | 5.96 | 0.14 | -0.03 | 0.21 | 1.811 | 1.426 | 122.87 | 26.9 |
| 8.6 | 1.23 | 1.49 | 0.87 | -0.18 | 0.14 | -0.22 | 5.20 | 4.38 | 6.12 | 0.14 | 0.00 | 0.23 | 1.812 | 1.444 | 125.89 | 27.3 |
| 8.7 | 0.99 | 1.48 | 0.65 | -0.17 | 0.09 | -0.35 | 5.25 | 4.65 | 6.21 | 0.02 | 0.04 | 0.11 | 1.804 | 1.489 | 131.28 | 28.3 |
| 8.8 | 0.76 | 1.24 | 0.54 | -0.13 | 0.13 | -0.35 | 5.15 | 4.91 | 6.23 | -0.01 | 0.04 | -0.05 | 1.781 | 1.525 | 135.99 | 29.1 |
| 8.9 | 0.64 | 0.85 | 0.35 | -0.10 | 0.12 | -0.28 | 5.11 | 5.02 | 6.46 | -0.02 | 0.12 | -0.17 | 1.757 | 1.573 | 141.92 | 30.1 |
| 9.0 | 0.48 | 0.49 | -0.05 | -0.07 | 0.07 | -0.15 | 5.09 | 4.87 | 6.56 | -0.08 | 0.18 | -0.19 | 1.706 | 1.614 | 147.26 | 31.1 |
| 9.1 | 0.21 | 0.34 | -0.44 | 0.07 | -0.04 | -0.08 | 5.15 | 4.71 | 6.45 | -0.01 | 0.19 | -0.14 | 1.655 | 1.643 | 151.53 | 31.8 |
| 9.2 | -0.20 | 0.21 | -0.69 | -0.01 | -0.10 | -0.07 | 4.97 | 4.63 | 6.37 | 0.12 | 0.14 | -0.11 | 1.598 | 1.667 | 155.41 | 32.6 |
| 9.3 | -0.37 | 0.04 | -0.97 | -0.08 | -0.14 | -0.05 | 4.59 | 4.58 | 6.28 | 0.12 | 0.11 | -0.06 | 1.539 | 1.673 | 157.74 | 33.1 |
| 9.4 | -0.36 | -0.18 | -1.23 | -0.16 | -0.20 | -0.12 | 4.33 | 4.44 | 6.35 | 0.11 | 0.04 | 0.00 | 1.498 | 1.683 | 160.31 | 33.5 |
| 9.5 | -0.32 | -0.31 | -1.98 | -0.19 | -0.21 | -0.24 | 4.20 | 4.24 | 6.32 | 0.01 | -0.09 | -0.06 | 1.436 | 1.712 | 164.83 | 34.5 |
| 9.6 | -0.33 | -0.42 | -2.55 | -0.15 | -0.11 | -0.20 | 4.11 | 4.06 | 5.62 | -0.01 | -0.22 | -0.25 | 1.347 | 1.707 | 166.04 | 35.4 |
| 9.7 | -0.35 | -0.44 | -2.63 | -0.17 | 0.09 | -0.03 | 4.04 | 3.81 | 4.96 | -0.02 | -0.20 | -0.26 | 1.280 | 1.668 | 163.99 | 35.4 |
| 9.8 | -0.42 | -0.38 | -2.58 | -0.20 | 0.15 | 0.03 | 4.01 | 3.66 | 4.40 | -0.10 | -0.06 | -0.19 | 1.235 | 1.628 | 161.70 | 35.2 |
| 9.9 | -0.55 | -0.29 | -2.29 | -0.12 | 0.11 | 0.06 | 3.93 | 3.62 | 4.06 | -0.17 | 0.02 | -0.09 | 1.218 | 1.590 | 159.53 | 34.6 |
| 10.0 | -0.66 | -0.32 | -2.19 | -0.05 | 0.08 | -0.04 | 3.78 | 3.67 | 3.96 | -0.18 | 0.07 | -0.04 | 1.203 | 1.582 | 160.32 | 34.7 |
| 10.1 | -0.73 | -0.47 | -2.19 | 0.02 | 0.01 | -0.07 | 3.63 | 3.68 | 3.85 | -0.15 | 0.11 | -0.09 | 1.175 | 1.584 | 162.17 | 35.1 |
| 10.2 | -0.79 | -0.68 | -2.29 | 0.05 | -0.07 | -0.10 | 3.40 | 3.54 | 3.67 | -0.09 | 0.04 | -0.13 | 1.117 | 1.582 | 163.56 | 36.0 |
| 10.3 | -0.67 | -0.71 | -2.28 | 0.06 | -0.03 | -0.08 | 3.21 | 3.26 | 3.38 | -0.05 | -0.02 | -0.22 | 1.068 | 1.536 | 160.34 | 35.6 |
| 10.4 | -0.58 | -0.63 | -2.26 | 0.04 | 0.00 | 0.04 | 3.20 | 3.17 | 3.15 | 0.01 | -0.01 | -0.24 | 1.054 | 1.506 | 158.79 | 35.2 |
| 10.5 | -0.62 | -0.65 | -2.17 | -0.04 | 0.02 | 0.08 | 3.19 | 3.09 | 2.84 | 0.01 | 0.00 | -0.18 | 1.025 | 1.482 | 157.71 | 35.4 |
| 10.6 | -0.67 | -0.68 | -1.97 | -0.04 | 0.02 | 0.10 | 3.13 | 3.01 | 2.68 | -0.08 | 0.03 | -0.16 | 1.008 | 1.458 | 156.59 | 35.1 |
| 10.7 | -0.74 | -0.70 | -1.85 | 0.05 | -0.01 | 0.14 | 3.00 | 2.85 | 2.59 | -0.08 | 0.04 | -0.11 | 0.981 | 1.434 | 155.56 | 34.8 |
| 10.8 | -0.71 | -0.63 | -1.77 | 0.03 | -0.03 | 0.10 | 2.86 | 2.77 | 2.49 | 0.01 | 0.03 | -0.04 | 0.965 | 1.403 | 153.54 | 34.2 |
| 10.9 | -0.66 | -0.65 | -1.67 | -0.01 | -0.03 | 0.05 | 2.79 | 2.71 | 2.37 | -0.02 | 0.03 | -0.06 | 0.951 | 1.378 | 152.25 | 33.9 |
| 11.0 | -0.64 | -0.62 | -1.52 | 0.00 | -0.04 | 0.08 | 2.75 | 2.57 | 2.33 | -0.04 | 0.02 | -0.09 | 0.945 | 1.349 | 150.45 | 33.0 |
| 11.1 | -0.66 | -0.55 | -1.50 | 0.03 | -0.05 | 0.10 | 2.72 | 2.51 | 2.34 | -0.03 | 0.00 | -0.07 | 0.942 | 1.339 | 150.62 | 32.6 |
| 11.2 | -0.69 | -0.50 | -1.49 | 0.02 | -0.03 | 0.12 | 2.62 | 2.48 | 2.24 | -0.01 | -0.02 | -0.04 | 0.925 | 1.322 | 150.12 | 32.6 |
| 11.3 | -0.66 | -0.48 | -1.42 | 0.02 | -0.01 | 0.12 | 2.55 | 2.48 | 2.16 | -0.02 | 0.00 | 0.00 | 0.920 | 1.303 | 149.23 | 32.2 |
| 11.4 | -0.65 | -0.51 | -1.37 | 0.04 | -0.04 | 0.09 | 2.50 | 2.46 | 2.12 | 0.01 | 0.02 | 0.03 | 0.912 | 1.294 | 149.48 | 32.1 |
| 11.5 | -0.66 | -0.52 | -1.34 | 0.00 | -0.07 | 0.05 | 2.45 | 2.38 | 2.07 | 0.03 | -0.01 | 0.05 | 0.897 | 1.283 | 149.53 | 32.1 |
| 11.6 | -0.67 | -0.48 | -1.30 | -0.02 | -0.04 | 0.01 | 2.38 | 2.32 | 2.00 | 0.01 | -0.04 | 0.04 | 0.883 | 1.263 | 148.54 | 31.8 |
| 11.7 | -0.64 | -0.44 | -1.24 | -0.02 | -0.03 | 0.00 | 2.31 | 2.33 | 1.94 | 0.00 | -0.03 | -0.01 | 0.881 | 1.245 | 147.61 | 31.3 |
| 11.8 | -0.62 | -0.48 | -1.20 | -0.03 | -0.03 | 0.03 | 2.27 | 2.34 | 1.93 | 0.00 | -0.03 | 0.00 | 0.879 | 1.240 | 148.27 | 31.2 |
| 11.9 | -0.62 | -0.52 | -1.21 | -0.03 | -0.01 | 0.01 | 2.25 | 2.30 | 1.90 | -0.02 | -0.04 | 0.03 | 0.868 | 1.239 | 149.46 | 31.4 |
| 12.0 | -0.65 | -0.57 | -1.20 | -0.02 | 0.00 | -0.02 | 2.19 | 2.23 | 1.82 | -0.02 | -0.01 | 0.01 | 0.845 | 1.232 | 149.82 | 31.9 |
| 12.1 | -0.63 | -0.56 | -1.14 | -0.02 | -0.01 | -0.02 | 2.13 | 2.14 | 1.76 | -0.03 | 0.00 | 0.00 | 0.830 | 1.211 | 148.48 | 31.6 |
| 12.2 | -0.63 | -0.53 | -1.10 | -0.01 | -0.03 | -0.02 | 2.07 | 2.10 | 1.74 | -0.03 | 0.01 | -0.02 | 0.822 | 1.197 | 147.98 | 31.3 |
| 12.3 | -0.60 | -0.53 | -1.10 | 0.00 | -0.06 | -0.01 | 2.02 | 2.05 | 1.70 | -0.03 | -0.01 | -0.03 | 0.812 | 1.184 | 147.60 | 31.1 |
| 12.4 | -0.59 | -0.50 | -1.07 | 0.00 | -0.05 | 0.00 | 1.99 | 2.01 | 1.64 | -0.01 | -0.06 | -0.03 | 0.804 | 1.169 | 146.92 | 31.0 |
| 12.5 | -0.55 | -0.49 | -1.03 | -0.02 | 0.00 | 0.00 | 1.95 | 2.02 | 1.61 | -0.02 | -0.06 | -0.03 | 0.804 | 1.158 | 146.66 | 30.6 |
| 13.0 | -0.57 | -0.52 | -0.95 | 0.01 | 0.02 | 0.03 | 1.69 | 1.78 | 1.39 | 0.01 | -0.05 | -0.07 | 0.733 | 1.105 | 145.55 | 31.1 |
| 13.5 | -0.59 | -0.54 | -0.86 | 0.00 | 0.00 | 0.06 | 1.56 | 1.56 | 1.19 | -0.02 | -0.03 | -0.06 | 0.678 | 1.060 | 145.01 | 31.7 |
| 14.0 | -0.51 | -0.52 | -0.71 | 0.01 | 0.02 | 0.06 | 1.33 | 1.41 | 1.04 | -0.01 | -0.02 | -0.03 | 0.636 | 0.991 | 140.69 | 30.9 |
| 14.5 | -0.44 | -0.45 | -0.62 | 0.00 | 0.02 | 0.02 | 1.12 | 1.20 | 0.86 | 0.01 | 0.02 | 0.02 | 0.579 | 0.916 | 134.60 | 31.1 |
| 15.0 | -0.32 | -0.40 | -0.52 | 0.00 | 0.02 | 0.03 | 0.95 | 1.03 | 0.69 | 0.01 | -0.01 | 0.00 | 0.534 | 0.834 | 126.76 | 30.8 |
| 15.5 | -0.18 | -0.28 | -0.35 | -0.01 | 0.02 | 0.04 | 0.84 | 0.88 | 0.59 | 0.00 | -0.01 | 0.01 | 0.522 | 0.736 | 115.59 | 27.8 |
| 16.0 | -0.06 | -0.15 | -0.22 | 0.00 | 0.02 | 0.03 | 0.80 | 0.77 | 0.48 | -0.03 | 0.01 | 0.02 | 0.527 | 0.649 | 105.27 | 24.7 |
| 16.5 | 0.07 | 0.01 | -0.01 | 0.00 | 0.00 | 0.03 | 0.74 | 0.68 | 0.42 | -0.01 | 0.01 | 0.02 | 0.564 | 0.544 | 90.99 | 18.5 |
| 17.0 | 0.15 | 0.10 | 0.16 | 0.02 | 0.03 | 0.02 | 0.79 | 0.72 | 0.49 | -0.03 | 0.00 | 0.03 | 0.638 | 0.523 | 90.17 | 13.8 |
| 17.5 | 0.12 | 0.11 | 0.17 | 0.00 | 0.00 | 0.01 | 0.75 | 0.73 | 0.52 | 0.04 | 0.04 | 0.03 | 0.638 | 0.522 | 92.59 | 13.7 |
| 18.0 | 0.21 | 0.20 | 0.32 | 0.00 | 0.02 | -0.01 | 0.77 | 0.71 | 0.55 | 0.00 | 0.02 | 0.02 | 0.696 | 0.487 | 88.81 | 10.6 |
| 18.5 | 0.19 | 0.18 | 0.25 | -0.01 | -0.02 | -0.03 | 0.76 | 0.73 | 0.64 | -0.03 | 0.02 | 0.01 | 0.688 | 0.515 | 96.61 | 11.7 |
| 19.0 | 0.17 | 0.25 | 0.30 | 0.02 | -0.02 | -0.03 | 0.79 | 0.71 | 0.64 | 0.01 | -0.01 | 0.01 | 0.703 | 0.507 | 97.65 | 10.9 |
| 19.5 | 0.14 | 0.17 | 0.22 | 0.01 | -0.02 | -0.02 | 0.69 | 0.70 | 0.59 | -0.02 | 0.00 | -0.01 | 0.656 | 0.503 | 99.42 | 12.4 |
| 20.0 | 0.15 | 0.17 | 0.23 | 0.01 | 0.00 | -0.05 | 0.68 | 0.66 | 0.57 | 0.02 | -0.02 | -0.01 | 0.651 | 0.489 | 99.14 | 12.2 |
| 20.5 | 0.17 | 0.18 | 0.23 | 0.01 | 0.00 | -0.02 | 0.60 | 0.60 | 0.53 | -0.03 | 0.00 | -0.03 | 0.633 | 0.454 | 94.34 | 11.9 |
| 21.0 | 0.20 | 0.22 | 0.27 | 0.01 | 0.01 | 0.01 | 0.54 | 0.57 | 0.53 | 0.01 | 0.00 | -0.03 | 0.642 | 0.425 | 90.53 | 10.8 |
| 21.5 | 0.23 | 0.22 | 0.27 | 0.00 | 0.00 | 0.02 | 0.54 | 0.55 | 0.50 | 0.02 | 0.00 | -0.02 | 0.641 | 0.414 | 90.20 | 10.5 |
| 22.0 | 0.25 | 0.25 | 0.31 | 0.00 | 0.00 | 0.03 | 0.54 | 0.55 | 0.50 | 0.01 | 0.00 | 0.01 | 0.657 | 0.403 | 89.93 | 9.6 |

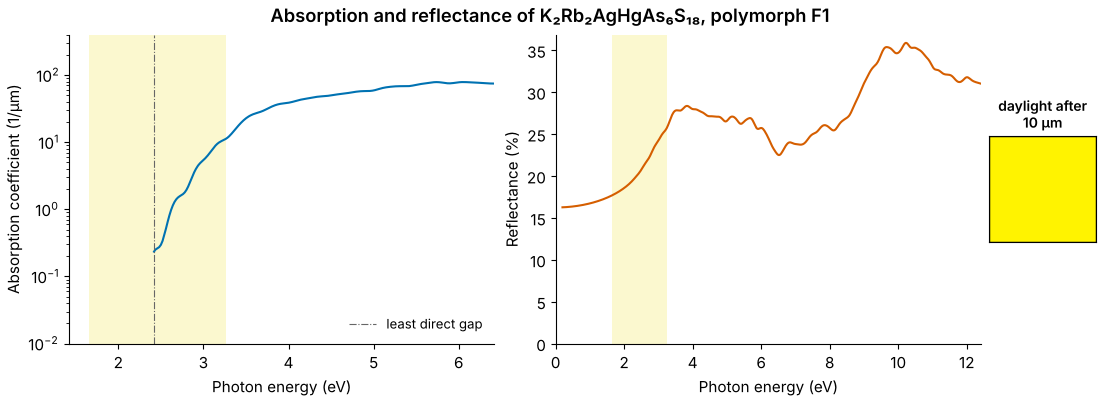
Ordering F1-1 (P1). The absorption coefficient of the mean permittivity (left), and the reflectance face on as a mean over polarisations, smoothed by 0.05 eV (middle), moved up by 0.61 eV to HSE06's gap. Yellow marks the visible range. The square is the colour of daylight after 10 µm of the crystal, with no loss to reflection.

Daylight that has passed 10 µm of the crystal has the CIELAB coordinates L* 95, a* -12, b* 136, which is yellow. With no shift it has L* 3, a* 24, b* 5, which is dark purple-red. Daylight and the eye are the CIE's standards, D65 and the observer of 1931.

These are the most prominent peaks of the mean ε₂ between bands below 12 eV, after smoothing by 0.1 eV. The shares are those of the transitions within 0.25 eV of each, by the shells on which they start and end.

| Energy (eV) | ε₂ | Largest shares |
| --- | --- | --- |
| 5.16 | 6.02 | S p → As p 24% and S p → S p 22% |
| 8.94 | 5.49 | S p → S p 12% and S p → As p 12% |

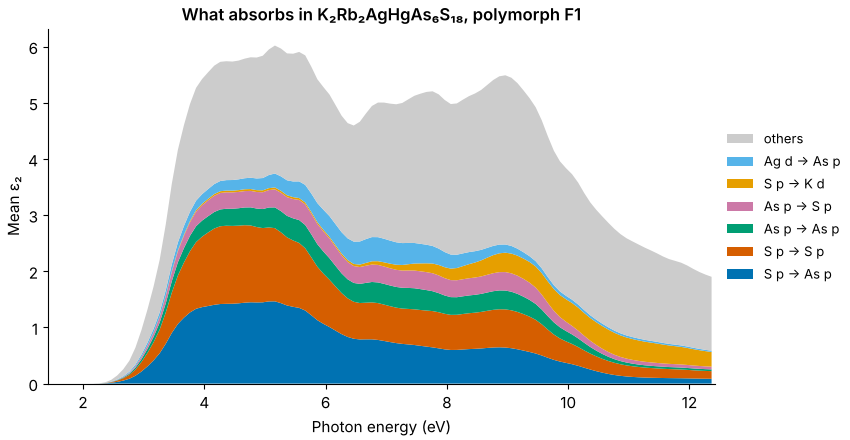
Ordering F1-1 (P1). The mean ε₂, moved up by 0.61 eV to HSE06's gap, smoothed by 0.1 eV and split by the shells on which its transitions start and end. The shares are those at the coarser mesh's points, by the states' weights in the atoms' spheres.

#### Energy loss and films

A fast electron loses energy in proportion to −Im(1/ε), which peaks at a plasmon, where ε₁ passes through zero. A peak at which ε₁ stays far from zero comes from transitions between bands, and the main plasmon can lie above the range shown. Local fields, which are left out, move such peaks, and transitions above 30 eV count here only by their static part.

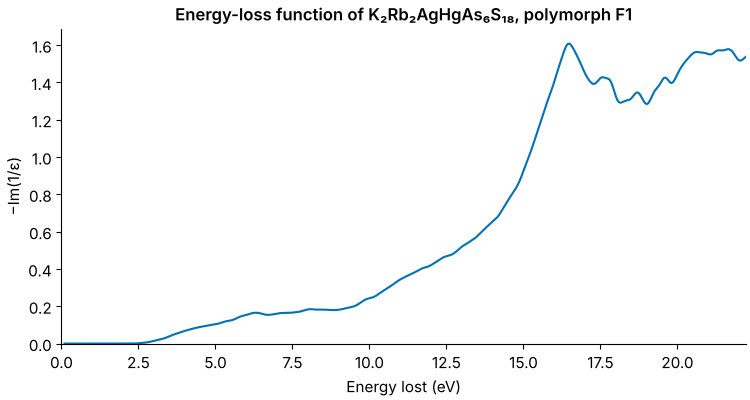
Ordering F1-1 (P1). The loss function of the mean permittivity, as fast electrons would see it at small angles, moved up by 0.61 eV to HSE06's gap, smoothed by 0.1 eV.

| Peak (eV) | −Im(1/ε) | ε₁ there | ε₂ there |
| --- | --- | --- | --- |
| 16.48 | 1.61 | 0.01 | 0.61 |

A free-standing film of thickness d passes the share |(1 − r²) e^(iδ) / (1 − r² e^(2iδ))|² of the light, with r = (√ε − 1)/(√ε + 1) and δ = 2π √ε d/λ. The table gives it in %, for the mean permittivity.

| Wavelength (nm) | 50 nm | 200 nm | 1000 nm |
| --- | --- | --- | --- |
| 193 | 1.9 | 0.0 | 0.0 |
| 248 | 3.5 | 0.0 | 0.0 |
| 355 | 20.9 | 0.6 | 0.0 |
| 405 | 39.6 | 17.3 | 0.1 |
| 486 | 42.6 | 58.2 | 47.7 |
| 589 | 47.7 | 59.9 | 50.1 |
| 656 | 51.4 | 47.9 | 50.2 |
| 1064 | 70.7 | 91.6 | 50.5 |
| 1550 | 83.1 | 54.4 | 96.8 |
| 2500 | 92.6 | 55.5 | 89.8 |

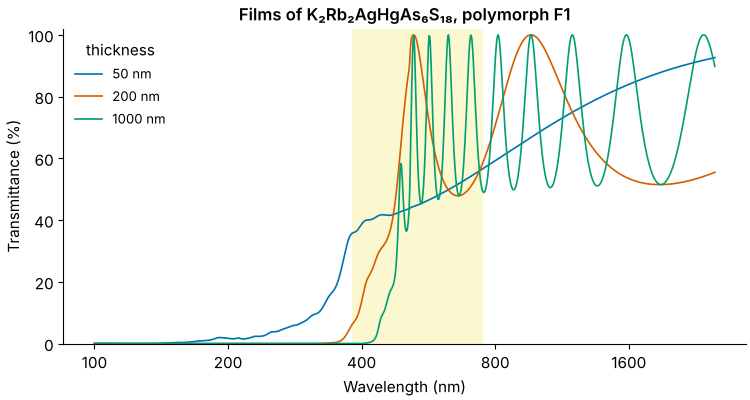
Ordering F1-1 (P1). The transmittance of free-standing films of fine grains, with their interference fringes, moved up by 0.61 eV to HSE06's gap. Yellow marks the visible range.

#### Refractive index

Under the gap the principal indices are the roots of the tensor's eigenvalues, and the birefringence is the greatest less the least. The lattice's part, which lowers the index in the infrared, is left out.

| Wavelength (nm) | Least | Middle | Greatest | Mean | Birefringence |
| --- | --- | --- | --- | --- | --- |
| 589 | 2.485 | 2.536 | 2.593 | 2.538 | 0.108 |
| 656 | 2.444 | 2.491 | 2.540 | 2.492 | 0.096 |
| 1064 | 2.358 | 2.399 | 2.434 | 2.397 | 0.076 |
| 1550 | 2.334 | 2.374 | 2.406 | 2.371 | 0.072 |
| 2500 | 2.321 | 2.361 | 2.392 | 2.358 | 0.070 |
| 5000 | 2.316 | 2.355 | 2.385 | 2.352 | 0.069 |

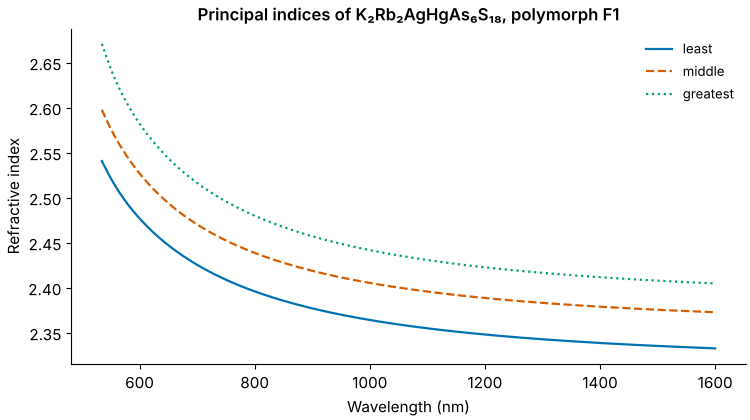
Ordering F1-1 (P1). The three principal refractive indices where the crystal doesn't absorb by direct transitions, moved up by 0.61 eV to HSE06's gap. The lattice's part is left out.

Up to 1.81 eV the mean permittivity fits Sellmeier's form n² = 2.9988 + 2.5253 λ²/(λ² − 0.09173), with λ in µm, and misses by 2.2e-04 as a root mean square. From it come the group index, n − λ dn/dλ, and the dispersion of the group velocity, λ³/(2πc²) d²n/dλ². The lattice's part, which turns the dispersion negative in the infrared, is left out.

| Wavelength (nm) | Index | Group index | Dispersion (fs²/mm) |
| --- | --- | --- | --- |
| 1064 | 2.397 | 2.498 | 630 |
| 1550 | 2.372 | 2.416 | 379 |
| 2500 | 2.358 | 2.375 | 219 |

#### Excitons

The gap is indirect, so this is the exciton between the two band edges, and not the one that light makes directly. The band structure's run gave the edges' curvatures along x, y and z, as inverse masses in units of the free electron's: 0.105, 0.304, 0.105 for holes and 0.934, 0.231, 0.210 for electrons. Their means are 0.171 and 0.458, so the reduced mass is μ = 1/(0.171 + 0.458) = 1.588. With the electronic permittivity ε = 5.52, the hydrogen model binds an exciton by 13.606 eV × μ/ε² = 708 meV, at a radius of 0.529 Å × ε/μ = 1.8 Å. That radius is under 8 Å, the least at which the model is trusted here, so the number only says that the exciton is tightly bound.

#### As a solar absorber

A film of thickness d with a mirror behind it absorbs the share 1 − exp(−2αd) of each energy in the standard spectrum AM1.5G (ASTM G173, 1000 W/m²), which gives its short-circuit current J. Its dark current is taken as the emission of a perfect absorber with its gap of 2.4086 eV, without spin–orbit coupling, at 300 K: J₀ = 2πq (kT)³ (x² + 2x + 2) exp(−x)/(h³c²) = 8.36e-35 mA/cm², with q the electron's charge and x the gap over kT. So a weak edge lowers the current, and isn't allowed to raise the open-circuit voltage, V = kT ln(J/J₀ + 1)/q. The efficiency is the greatest power on the diode's curve, J × V × the fill factor, over the sunlight's. All the sunlight above the gap would give 7.4 mA/cm² and 14.3%, which is Shockley and Queisser's limit. Defects, reflection and transport are left out.

| Thickness (nm) | J (mA/cm²) | Share of the light above the gap (%) | V (V) | Fill factor | Efficiency (%) |
| --- | --- | --- | --- | --- | --- |
| 50 | 2.00 | 27 | 2.046 | 0.933 | 3.8 |
| 100 | 2.88 | 39 | 2.056 | 0.933 | 5.5 |
| 200 | 3.86 | 52 | 2.063 | 0.933 | 7.4 |
| 500 | 5.17 | 70 | 2.071 | 0.933 | 10.0 |
| 1000 | 6.03 | 82 | 2.075 | 0.934 | 11.7 |
| 2000 | 6.67 | 90 | 2.078 | 0.934 | 12.9 |
| 5000 | 7.14 | 97 | 2.079 | 0.934 | 13.9 |

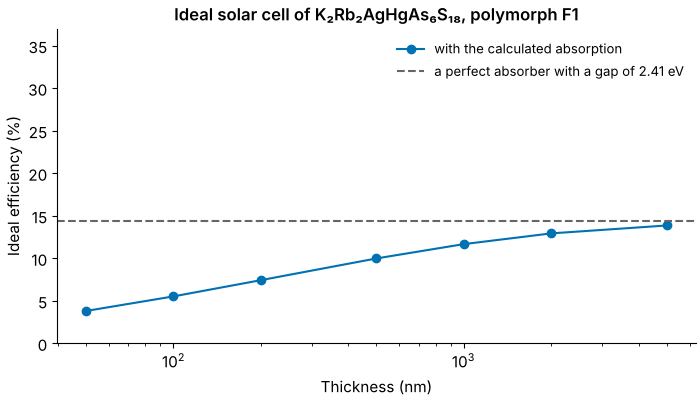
Ordering F1-1 (P1). An ideal solar cell's efficiency against the film's thickness, with two passes of the light and a perfect absorber's dark current.

#### Error bars

Each value was found again from the coarser mesh's spectrum, and with the gap raised by its own error bar. Its error bar is the root of the sum of the two changes' squares. That covers the sampling of the Brillouin zone alone. The last column has each value with r²SCAN+rVV10's own gap, and so shows how much it hangs on the functional. Neither covers excitons, local fields or the lattice's motion.

|  | Finer mesh | Coarser mesh | Gap raised by its error bar | ± | With no shift |
| --- | --- | --- | --- | --- | --- |
| Mean electronic permittivity after the shift | 5.524 | 5.550 | 5.523 | 0.027 | 6.060 |
| Least principal permittivity | 5.354 | 5.395 | 5.353 | 0.041 | 5.858 |
| Greatest principal permittivity | 5.679 | 5.691 | 5.678 | 0.012 | 6.255 |
| Mean index at 589 nm | 2.5382 | 2.5486 | 2.5378 | 0.0104 | – |
| Birefringence at 589 nm without local fields | 0.1080 | 0.1092 | 0.1080 | 0.0012 | – |
| Energy at which absorption first reaches 1 per µm (eV) | 2.623 | 2.580 | 2.624 | 0.042 | 2.051 |
| Absorption 0.5 eV above the least direct gap (1/µm) | 4.16 | 4.20 | 4.17 | 0.03 | 3.24 |
| Absorption 1 eV above the least direct gap (1/µm) | 18.16 | 18.08 | 18.17 | 0.08 | 14.75 |
| Ideal solar efficiency of a 500 nm film (%) | 9.99 | 11.07 | 9.92 | 1.08 | 19.57 |
| Ideal solar efficiency of a 2 µm film (%) | 12.93 | 13.55 | 12.79 | 0.63 | 24.36 |
| Solar limit of a perfect absorber with the same gap (%) | 14.35 | 14.35 | 14.33 | 0.02 | 27.26 |
| Reflectance at 589 nm (%) | 18.90 | 19.04 | 18.89 | 0.14 | 22.64 |

The error bar of HSE06's gaps is the 0.0010 eV between its two meshes, and covers the mesh alone.

### Ordering F1-16 (P1)

#### Set-up

The cell has 60 atoms, and these vectors in Å, which fix the axes x, y and z and all fractional coordinates: a₁ = (7.1932, 0.0075, 0.0233); a₂ = (-3.1390, 14.6072, -0.0147); a₃ = (-0.6199, -0.7384, 15.2902). The ground state is that of r²SCAN+rVV10 in VASP, at 600 eV on a 3×1×1 mesh, with 546 valence electrons.

```
       N       E                     dE             d eps       ncg     rms          rms(c)
DAV:   1    -0.711341946910E+03   -0.71134E+03   -0.17185E+01  1888   0.269E+01    0.728E+00
DAV:   2    -0.710917854256E+03    0.42409E+00   -0.52990E+00  1928   0.128E+01    0.162E+01
DAV:   3    -0.710905606488E+03    0.12248E-01   -0.70395E-01  2256   0.241E+00    0.126E+01
DAV:   4    -0.710850261378E+03    0.55345E-01   -0.13803E-01  2552   0.195E+00    0.311E+00
DAV:   5    -0.710795660120E+03    0.54601E-01   -0.30436E-01  2136   0.465E+00    0.327E+00
DAV:   6    -0.710816877644E+03   -0.21218E-01   -0.25827E-01  2040   0.127E+00    0.241E+00
DAV:   7    -0.710812113432E+03    0.47642E-02   -0.21185E-02  2264   0.831E-01    0.202E+00
DAV:   8    -0.710812208358E+03   -0.94927E-04   -0.59374E-03  2192   0.230E-01    0.127E+00
DAV:   9    -0.710811075623E+03    0.11327E-02   -0.17487E-03  2176   0.325E-01    0.396E-01
DAV:  10    -0.710810883972E+03    0.19165E-03   -0.22374E-03  2000   0.126E-01    0.198E-01
DAV:  11    -0.710810886987E+03   -0.30158E-05   -0.28819E-04  1896   0.580E-02    0.123E-01
DAV:  12    -0.710810854641E+03    0.32346E-04   -0.33330E-05  1048   0.505E-02    0.106E-01
DAV:  13    -0.710810838528E+03    0.16114E-04   -0.28523E-04  1720   0.815E-02    0.330E-02
DAV:  14    -0.710810845386E+03   -0.68580E-05   -0.11695E-04  1216   0.275E-02
   1 F= -.71081085E+03 E0= -.71081085E+03  d E =-.578825E-68
```

Its density was then held while many empty bands were found on other meshes. ε₂ is the sum of the squared dipoles of all the vertical transitions at each energy, broadened by Gaussians of 0.1 eV, since tetrahedra need too much memory in so large a cell. This treats electrons and holes as independent, so it has no excitons, no local fields and no transitions that need a phonon. These are the optical run's main settings.

```
ENCUT = 600
NBANDS = 711
ISMEAR = 0
SIGMA = 0.1
METAGGA = R2SCAN
LUSE_VDW = True
BPARAM = 11.95
CPARAM = 0.0093
ICHARG = 11
LOPTICS = True
OMEGAMAX = 120
NEDOS = 12001
CSHIFT = 1e-06
```

#### Convergence

On the 2×1×1 mesh VASP's real part begins with the static tensor:

```
  frequency dependent      REAL DIELECTRIC FUNCTION (independent particle, no local field effects) density-density
     E(ev)        X           Y           Z
    0.000000    5.990398    6.225695    6.059172
```

On the 3×2×2 mesh VASP's real part begins with the static tensor:

```
  frequency dependent      REAL DIELECTRIC FUNCTION (independent particle, no local field effects) density-density
     E(ev)        X           Y           Z
    0.000000    5.935850    6.216690    6.035352
```

| Mesh | Distinct points | Bands | Complete to (eV) | Least direct gap (eV) | ε₁(0) along x | Along y | Along z | Mean |
| --- | --- | --- | --- | --- | --- | --- | --- | --- |
| 2×1×1 | 2 | 720 | 21.67 | 1.753 | 5.989 | 6.224 | 6.058 | 6.091 |
| 3×2×2 | 8 | 720 | 21.64 | 1.753 | 5.935 | 6.215 | 6.034 | 6.061 |

A run is complete up to its top band's lowest level, measured from the valence top. VASP rounds the number of bands up to suit its processors, so two meshes can have unlike numbers. The finer mesh is the one used from here on. As a check, the static limit was also summed directly from the dipoles at the mesh's points, as ε = 1 + (8π e²/V) Σ w r²/ΔE, where r² is the squared dipole as a mean over x, y and z, with e² = 14.400 eV Å, V = 1607.13 Å³ and w each point's weight with its spins. That gives 6.061, against 6.063 from VASP. Up to 19 eV, where both runs are complete, this sum is 5.993 on the coarser mesh and 5.964 on the finer. The table shows how this sum and the oscillator strengths build up with the transitions' energy.

| Up to (eV) | ε₁(0) so far | Electrons' worth of strength |
| --- | --- | --- |
| 2 | 1.011 | 0.05 |
| 3 | 1.451 | 3.77 |
| 4 | 2.438 | 17.95 |
| 5 | 3.266 | 37.46 |
| 6 | 3.863 | 58.23 |
| 7 | 4.356 | 82.51 |
| 8 | 4.789 | 110.84 |
| 9 | 5.181 | 143.71 |
| 10 | 5.424 | 169.09 |
| 12 | 5.687 | 205.60 |
| 14 | 5.826 | 232.46 |
| 16 | 5.892 | 249.47 |
| 18 | 5.942 | 266.29 |
| 20 | 5.985 | 284.37 |
| 22 | 6.018 | 301.40 |
| 24 | 6.039 | 314.45 |
| 26 | 6.049 | 321.73 |
| 28 | 6.054 | 325.98 |
| 30 | 6.057 | 328.31 |
| all | 6.061 | 338.48 |

A complete set of bands would give about the cell's 546 electrons, so 208 are missing, all in transitions above 21.64 eV. One electron's strength at the energy ΔE adds (4π e² ħ²/mV)/ΔE² = 0.86 eV²/ΔE² to the static permittivity. So the permittivity here is too low, by at most 208 × 0.86/21.64² = 0.38, and by less as far as those transitions lie higher.

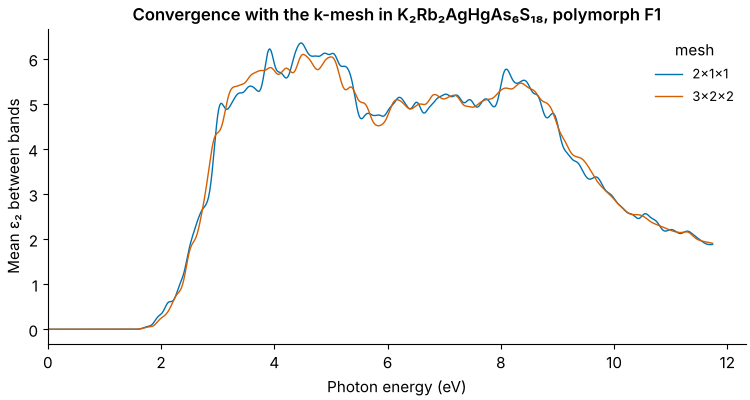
Ordering F1-16 (P1). The mean ε₂ of transitions between bands on each k-mesh, as calculated, with no shift and no further smoothing.

#### The gap

The band edges were sought on the finer mesh and in a further run at the held density, at Γ and at the band edges' own points. These are VASP's levels in eV round the gap, where the edges and the least direct gap lie.

```
 k-point     2 :       0.0000    0.5000    0.5000
  band No.  band energies     occupation
    272       2.1498      2.00000
    273       2.2632      2.00000
    274       4.0274      0.00000
    275       4.3159      0.00000
 k-point     1 :       0.0000    0.0000    0.0000
  band No.  band energies     occupation
    272       2.0850      2.00000
    273       2.2523      2.00000
    274       4.0057      0.00000
    275       4.2129      0.00000
```

So r²SCAN+rVV10 has the valence top at (0, 0.5, 0.5) and the conduction bottom at Γ, and its gap is 4.0057 − 2.2632 = 1.743 eV. The least direct gap is 1.753 eV, at Γ.

A semilocal functional tends to make gaps too narrow, so the levels were calculated again in the hybrid HSE06. A gap needs fewer k-points than a spectrum does. It was run at 500 eV on a 3×1×1 mesh, with the band edges' own points added at no weight where the mesh lacks them. r²SCAN was run first with the same settings and no rVV10, to give the starting orbitals and a gap to compare with.

```
 k-point     3 :       0.0000    0.5000    0.5000
  band No.  band energies     occupation
    272       2.1706      2.00000
    273       2.2840      2.00000
    274       4.0614      0.00000
    275       4.3492      0.00000
 k-point     1 :       0.0000    0.0000    0.0000
  band No.  band energies     occupation
    272       2.1078      2.00000
    273       2.2729      2.00000
    274       4.0391      0.00000
    275       4.2488      0.00000
```

Its gap is 4.0391 − 2.2840 = 1.755 eV, and its least direct gap among these few points 1.766 eV. The hybrid then took these settings and cycles.

```
ENCUT = 500
NBANDS = 320
GGA = PE
LHFCALC = True
HFSCREEN = 0.20787
PRECFOCK = Fast
```

```
       N       E                     dE             d eps       ncg     rms          rms(c)
DAV:   1    -0.305192030256E+03   -0.30519E+03   -0.19776E+01  2400   0.161E+01    0.842E+00
DAV:   2    -0.305347899309E+03   -0.15587E+00   -0.12012E+00  2832   0.305E+00    0.930E+00
DAV:   3    -0.305318579429E+03    0.29320E-01   -0.93636E-02  3184   0.120E+00    0.721E+00
DAV:   4    -0.305299107283E+03    0.19472E-01   -0.34892E-02  2656   0.703E-01    0.581E+00
DAV:   5    -0.305290441782E+03    0.86655E-02   -0.80663E-03  2048   0.369E-01    0.429E+00
DAV:   6    -0.305285601921E+03    0.48399E-02   -0.30641E-03  1536   0.212E-01    0.317E+00
DAV:   7    -0.305282854826E+03    0.27471E-02   -0.12154E-03  1248   0.162E-01    0.236E+00
DAV:   8    -0.305281344157E+03    0.15107E-02   -0.90112E-04  1104   0.159E-01    0.176E+00
DAV:   9    -0.305280537261E+03    0.80690E-03   -0.82434E-04  1104   0.147E-01    0.131E+00
DAV:  10    -0.305280124518E+03    0.41274E-03   -0.64577E-04  1104   0.129E-01
   1 F= -.30528012E+03 E0= -.30528012E+03  d E =-.102024E-48
```

These are its levels at every point that was run.

```
 k-point     1 :       0.0000    0.0000    0.0000
  band No.  band energies     occupation
    272       1.7422      2.00000
    273       1.9235      2.00000
    274       4.3043      0.00000
    275       4.5252      0.00000
 k-point     2 :       0.3333    0.0000    0.0000
  band No.  band energies     occupation
    272       1.7814      2.00000
    273       1.8940      2.00000
    274       4.5454      0.00000
    275       4.7759      0.00000
 k-point     3 :       0.0000    0.5000    0.5000
  band No.  band energies     occupation
    272       1.8083      2.00000
    273       1.9547      2.00000
    274       4.3279      0.00000
    275       4.6280      0.00000
```

The valence top lies at (0, 0.5, 0.5) and the conduction bottom at Γ, so the gap is 4.3043 − 1.9547 = 2.350 eV. Among these points the least direct gap is 2.373 eV, at (0, 0.5, 0.5). At the same settings the hybrid thus changes the gap by +0.595 eV. Those settings, with no rVV10, a lower cutoff and fewer points, take the gap from r²SCAN+rVV10's 1.743 to 1.755 eV, which no error bar here covers. Against the gap of the spectrum's own bands, HSE06's lies 2.3496 − 1.7425 = 0.6071 eV higher. Moving all their empty levels up by that puts their least direct gap at 1.753 + 0.607 = 2.36 eV.

For an error bar both were run again on a 2×1×1 mesh. First r²SCAN, then HSE06:

```
 k-point     3 :       0.0000    0.5000    0.5000
  band No.  band energies     occupation
    272       2.1710      2.00000
    273       2.2838      2.00000
    274       4.0623      0.00000
    275       4.3500      0.00000
 k-point     1 :       0.0000    0.0000    0.0000
  band No.  band energies     occupation
    272       2.1073      2.00000
    273       2.2728      2.00000
    274       4.0401      0.00000
    275       4.2497      0.00000
```

```
 k-point     3 :       0.0000    0.5000    0.5000
  band No.  band energies     occupation
    272       1.8091      2.00000
    273       1.9562      2.00000
    274       4.3298      0.00000
    275       4.6302      0.00000
 k-point     1 :       0.0000    0.0000    0.0000
  band No.  band energies     occupation
    272       1.7425      2.00000
    273       1.9245      2.00000
    274       4.3065      0.00000
    275       4.5274      0.00000
```

Here the gaps are 4.0401 − 2.2838 = 1.756 eV and 4.3065 − 1.9562 = 2.350 eV, so the hybrid's change is +0.594 eV. HSE06's gaps on the two meshes differ by |2.3496 − 2.3503| = 0.0007 eV.

Heavy atoms' orbitals make up part of the band edges, so r²SCAN was also run with spinors and spin–orbit coupling, self-consistently on a 2×1×1 mesh with the band edges' own points added. These are the edges without the coupling, and then with it, where each level holds one electron.

```
 k-point     3 :       0.0000    0.5000    0.5000
  band No.  band energies     occupation
    272       2.0474      2.00000
    273       2.1597      2.00000
    274       3.9375      0.00000
    275       4.2254      0.00000
 k-point     1 :       0.0000    0.0000    0.0000
  band No.  band energies     occupation
    272       1.9839      2.00000
    273       2.1490      2.00000
    274       3.9154      0.00000
    275       4.1250      0.00000
```

```
 k-point     3 :       0.0000    0.5000    0.5000
  band No.  band energies     occupation
    543       2.0497      1.00000
    544       2.0497      1.00000
    545       2.1629      1.00000
    546       2.1629      1.00000
    547       3.9341      0.00000
    548       3.9341      0.00000
    549       4.2206      0.00000
    550       4.2206      0.00000
 k-point     1 :       0.0000    0.0000    0.0000
  band No.  band energies     occupation
    543       1.9894      1.00000
    544       1.9894      1.00000
    545       2.1523      1.00000
    546       2.1523      1.00000
    547       3.9118      0.00000
    548       3.9118      0.00000
    549       4.1211      0.00000
    550       4.1211      0.00000
```

The gap goes from 3.9154 − 2.1597 = 1.756 eV to 3.9118 − 2.1629 = 1.749 eV, a change of -0.007 eV. Added to HSE06's gap, that gives 2.34 eV. The spectrum below leaves the coupling out.

#### Which transitions are allowed

A transition's oscillator strength along an axis is f = ΔE |r|² / (ħ²/2m), with r the dipole between its two states, read from VASP's file WAVEDER. It is added up over degenerate levels, for one spin. ħ²/2m is 3.810 eV Å². Here and below, physical constants are CODATA's. V1 is the highest filled band and C1 the lowest empty one. Here a transition counts as allowed if f reaches 0.05 along some axis, as forbidden if it stays under 0.001, and as weak in between. These are the lowest at the points of the further run, among those from at most the 11 highest filled bands to at most the 7 lowest empty ones, with r²SCAN+rVV10's own energies.

At Γ:

| ΔE (eV) | From | To | r² along x, y, z (Å²) | f along x | f along y | f along z | Kind |
| --- | --- | --- | --- | --- | --- | --- | --- |
| 1.753 | V1 (S p 58%, Ag d 19% and As p 12%) | C1 (As p 47%, S p 22% and Hg s 10%) | 0.0064, 0.0195, 0.0551 | 0.0029 | 0.0090 | 0.0254 | weak |
| 1.921 | V2 (S p 51%, Ag d 23% and As p 14%) | C1 (As p 47%, S p 22% and Hg s 10%) | 0.0000, 0.0362, 0.0593 | 0.0000 | 0.0183 | 0.0299 | weak |
| 1.961 | V1 (S p 58%, Ag d 19% and As p 12%) | C2 (S p 29%, As p 27%, Hg s 18% and S s 10%) | 0.0074, 0.2078, 0.0061 | 0.0038 | 0.1069 | 0.0031 | allowed |
| 1.976 | V3 (S p 66% and As p 16%) | C1 (As p 47%, S p 22% and Hg s 10%) | 0.0333, 0.0102, 0.0235 | 0.0173 | 0.0053 | 0.0122 | weak |
| 1.995 | V4 (S p 67%, As p 13% and Ag d 11%) | C1 (As p 47%, S p 22% and Hg s 10%) | 0.0003, 0.0035, 0.0032 | 0.0001 | 0.0018 | 0.0017 | weak |
| 2.045 | V5 (S p 68% and As p 17%) | C1 (As p 47%, S p 22% and Hg s 10%) | 0.0027, 0.0007, 0.0005 | 0.0015 | 0.0004 | 0.0003 | weak |
| 2.117 | V1 (S p 58%, Ag d 19% and As p 12%) | C3 (S p 34%, As p 32% and S s 11%) | 0.0015, 0.1569, 0.1060 | 0.0009 | 0.0872 | 0.0589 | allowed |
| 2.128 | V2 (S p 51%, Ag d 23% and As p 14%) | C2 (S p 29%, As p 27%, Hg s 18% and S s 10%) | 0.0025, 0.1325, 0.0352 | 0.0014 | 0.0740 | 0.0197 | allowed |
| 2.135 | V6 (S p 59% and As p 18%) | C1 (As p 47%, S p 22% and Hg s 10%) | 0.0676, 0.0051, 0.0164 | 0.0379 | 0.0028 | 0.0092 | weak |
| 2.162 | V7 (S p 68% and As p 12%) | C1 (As p 47%, S p 22% and Hg s 10%) | 0.0094, 0.0009, 0.0596 | 0.0053 | 0.0005 | 0.0338 | weak |
| 2.183 | V3 (S p 66% and As p 16%) | C2 (S p 29%, As p 27%, Hg s 18% and S s 10%) | 0.1155, 0.0002, 0.0048 | 0.0662 | 0.0001 | 0.0028 | allowed |
| 2.203 | V4 (S p 67%, As p 13% and Ag d 11%) | C2 (S p 29%, As p 27%, Hg s 18% and S s 10%) | 0.0208, 0.0078, 0.0058 | 0.0120 | 0.0045 | 0.0033 | weak |

At (0, 0.5, 0.5):

| ΔE (eV) | From | To | r² along x, y, z (Å²) | f along x | f along y | f along z | Kind |
| --- | --- | --- | --- | --- | --- | --- | --- |
| 1.764 | V1 (S p 58%, As p 14% and Ag d 13%) | C1 (As p 44%, S p 23% and Hg s 14%) | 0.0027, 0.1475, 0.0293 | 0.0012 | 0.0683 | 0.0136 | allowed |
| 1.878 | V2 (S p 55%, Ag d 18% and As p 15%) | C1 (As p 44%, S p 23% and Hg s 14%) | 0.0005, 0.0079, 0.0159 | 0.0002 | 0.0039 | 0.0078 | weak |
| 2.011 | V3 (S p 72% and As p 13%) | C1 (As p 44%, S p 23% and Hg s 14%) | 0.0044, 0.0014, 0.0007 | 0.0023 | 0.0007 | 0.0004 | weak |
| 2.049 | V4 (S p 56%, Ag d 20% and As p 12%) | C1 (As p 44%, S p 23% and Hg s 14%) | 0.0801, 0.0369, 0.0464 | 0.0431 | 0.0199 | 0.0250 | weak |
| 2.053 | V1 (S p 58%, As p 14% and Ag d 13%) | C2 (As p 35%, S p 28% and Hg s 15%) | 0.0048, 0.1477, 0.0267 | 0.0026 | 0.0796 | 0.0144 | allowed |
| 2.067 | V1 (S p 58%, As p 14% and Ag d 13%) | C3 (As p 52% and S p 27%) | 0.0014, 0.0032, 0.0069 | 0.0008 | 0.0018 | 0.0038 | weak |
| 2.090 | V5 (S p 66% and As p 15%) | C1 (As p 44%, S p 23% and Hg s 14%) | 0.0129, 0.0020, 0.0018 | 0.0071 | 0.0011 | 0.0010 | weak |
| 2.159 | V6 (S p 75% and As p 14%) | C1 (As p 44%, S p 23% and Hg s 14%) | 0.0120, 0.0282, 0.0206 | 0.0068 | 0.0160 | 0.0117 | weak |
| 2.166 | V2 (S p 55%, Ag d 18% and As p 15%) | C2 (As p 35%, S p 28% and Hg s 15%) | 0.0006, 0.0443, 0.0000 | 0.0004 | 0.0252 | 0.0000 | weak |
| 2.180 | V2 (S p 55%, Ag d 18% and As p 15%) | C3 (As p 52% and S p 27%) | 0.0026, 0.0280, 0.0075 | 0.0015 | 0.0160 | 0.0043 | weak |
| 2.239 | V7 (S p 62% and As p 16%) | C1 (As p 44%, S p 23% and Hg s 14%) | 0.0249, 0.0066, 0.0837 | 0.0146 | 0.0039 | 0.0492 | weak |
| 2.256 | V8 (S p 63% and As p 13%) | C1 (As p 44%, S p 23% and Hg s 14%) | 0.0024, 0.0039, 0.1893 | 0.0014 | 0.0023 | 0.1121 | allowed |

The lowest transition, at Γ, goes from S p 58%, Ag d 19% and As p 12% to As p 47%, S p 22% and Hg s 10%. It is weak, with f = 0.025 along z. The lowest allowed one at the points listed lies 0.011 eV higher, at (0, 0.5, 0.5).

#### The spectrum

These are rows of VASP's imaginary part, every 0.1 eV and then every 0.5, on the 3×2×2 mesh, from just under the gap, before any shift.

```
  frequency dependent IMAGINARY DIELECTRIC FUNCTION (independent particle, no local field effects) density-density
     E(ev)      X         Y         Z
    1.500000    0.000005    0.000084    0.000042
    1.600000    0.000322    0.006306    0.002590
    1.700000    0.002863    0.065550    0.022385
    1.800000    0.006708    0.113303    0.037959
    1.900000    0.049680    0.203836    0.076828
    2.000000    0.169021    0.409931    0.171085
    2.100000    0.286304    0.432823    0.339100
    2.200000    0.527547    0.553483    0.660939
    2.300000    0.851387    0.654554    0.899624
    2.400000    1.173928    1.096618    0.980738
    2.500000    1.722707    2.090085    1.374929
    2.600000    1.941731    2.596927    1.426538
    2.700000    2.524859    3.147078    1.639848
    2.800000    3.418328    4.155468    1.982350
    2.900000    4.687407    5.125395    2.336575
    3.000000    5.297077    5.330476    2.449157
    3.100000    6.088300    5.172690    2.693107
    3.200000    6.970871    5.677287    3.052396
    3.300000    6.773988    6.039846    3.263687
    3.400000    6.343895    6.212912    3.660642
    3.500000    6.009627    6.469279    4.046232
    3.600000    5.721366    6.911835    4.334525
    3.700000    5.377241    7.265904    4.519371
    3.800000    5.201409    7.274857    4.675856
    3.900000    5.357252    7.158241    4.862527
    4.000000    5.374593    6.726880    5.153351
    4.100000    5.395809    6.209596    5.406368
    4.200000    5.437328    6.276392    5.646948
    4.300000    5.161631    5.853780    6.109539
    4.400000    4.982152    5.871580    6.655933
    4.500000    5.109910    6.177132    7.028635
    4.600000    5.100768    6.169611    6.793124
    4.700000    4.941855    5.902440    6.681978
    4.800000    4.773890    5.917064    6.705705
    4.900000    4.768102    6.470007    6.669224
    5.000000    4.689863    6.976328    6.370392
    5.100000    4.553605    7.021913    6.035576
    5.200000    4.532411    6.169906    5.575750
    5.300000    4.817870    5.763254    5.462307
    5.400000    4.711564    5.698035    5.503739
    5.500000    4.278726    5.360987    5.552179
    5.600000    4.292694    4.949319    5.789496
    5.700000    4.131625    4.404948    5.670075
    5.800000    4.050827    3.962514    5.553991
    5.900000    4.130020    3.831723    5.660804
    6.000000    4.334713    3.905854    5.958499
    6.100000    4.471498    4.017936    6.605371
    6.200000    4.575548    3.799585    6.884391
    6.300000    4.494224    3.677574    6.757190
    6.400000    4.357065    3.770511    6.524103
    6.500000    4.439601    3.710598    6.719671
    6.600000    4.561510    3.694934    6.749919
    6.700000    4.762482    3.874920    6.437277
    6.800000    4.776956    4.279941    6.562364
    6.900000    4.622873    4.327382    6.549113
    7.000000    4.618365    4.291482    6.382231
    7.100000    4.405732    4.476484    6.628726
    7.200000    4.420168    4.407924    6.728590
    7.300000    4.516123    4.110164    6.483305
    7.400000    4.660344    4.028360    6.173899
    7.500000    4.785867    3.995113    6.033846
    7.600000    4.956731    4.118290    5.926011
    7.700000    5.151289    4.192886    5.891307
    7.800000    5.162249    4.183423    5.942536
    7.900000    5.284042    4.262315    5.973543
    8.000000    5.353182    4.454478    6.121359
    8.100000    5.176731    4.709644    6.192636
    8.200000    5.005984    4.880216    6.114357
    8.300000    5.030261    4.911285    6.364529
    8.400000    5.067319    4.770328    6.491501
    8.500000    5.001435    4.618097    6.412863
    8.600000    4.821717    4.584950    6.463481
    8.700000    4.508476    4.458923    6.338281
    8.800000    4.344794    4.352225    6.332447
    8.900000    4.255803    4.173186    6.187899
    9.000000    4.080483    3.989581    5.502744
    9.100000    4.018525    3.820557    4.902566
    9.200000    3.990946    3.639420    4.394600
    9.300000    3.877538    3.634583    4.019388
    9.400000    3.829299    3.748276    3.851906
    9.500000    3.683353    3.661521    3.732357
    9.600000    3.409243    3.494132    3.572849
    9.700000    3.262497    3.257874    3.327085
    9.800000    3.216964    3.098936    3.101667
    9.900000    3.161489    3.067687    2.816960
   10.000000    3.084695    2.933519    2.620822
   10.100000    2.969120    2.771255    2.523543
   10.200000    2.831640    2.662214    2.410725
   10.300000    2.740642    2.642013    2.283272
   10.400000    2.741295    2.589336    2.302728
   10.500000    2.741058    2.549332    2.260144
   10.600000    2.604783    2.500787    2.179222
   10.700000    2.514772    2.444957    2.092045
   10.800000    2.443309    2.412550    2.046077
   10.900000    2.361525    2.333182    2.042790
   11.000000    2.284951    2.299537    1.998944
   11.100000    2.208717    2.314060    1.960316
   11.200000    2.219683    2.321574    1.907636
   11.300000    2.234657    2.352876    1.880049
   11.400000    2.144202    2.223045    1.819663
   11.500000    2.094340    2.117601    1.731882
   11.600000    2.064415    2.095155    1.679387
   11.700000    2.028857    2.047781    1.670779
   12.000000    1.907556    1.950634    1.601275
   12.500000    1.653465    1.782564    1.307638
   13.000000    1.543014    1.543513    1.152315
   13.500000    1.259111    1.326466    1.011939
   14.000000    1.106112    1.162460    0.847324
   14.500000    0.924038    1.033063    0.668888
   15.000000    0.830312    0.847353    0.543040
   15.500000    0.759207    0.744341    0.452355
   16.000000    0.731362    0.706253    0.424100
   16.500000    0.790642    0.731302    0.521410
   17.000000    0.707127    0.702348    0.501480
   17.500000    0.734753    0.712377    0.609590
   18.000000    0.742081    0.687772    0.588132
   18.500000    0.727082    0.692113    0.607478
   19.000000    0.702896    0.667750    0.589061
   19.500000    0.666062    0.649399    0.574341
   20.000000    0.600750    0.596045    0.519061
   20.500000    0.555360    0.556217    0.529930
   21.000000    0.550039    0.540514    0.517566
   21.500000    0.574336    0.563838    0.547652
```

Every transition under 30 eV was moved up by the 0.607 eV that brings the gap to HSE06's, with its dipole kept, and ε₁ was found again. That takes the mean static permittivity from 6.06 to 5.53, with principal values from 5.34 to 5.70.

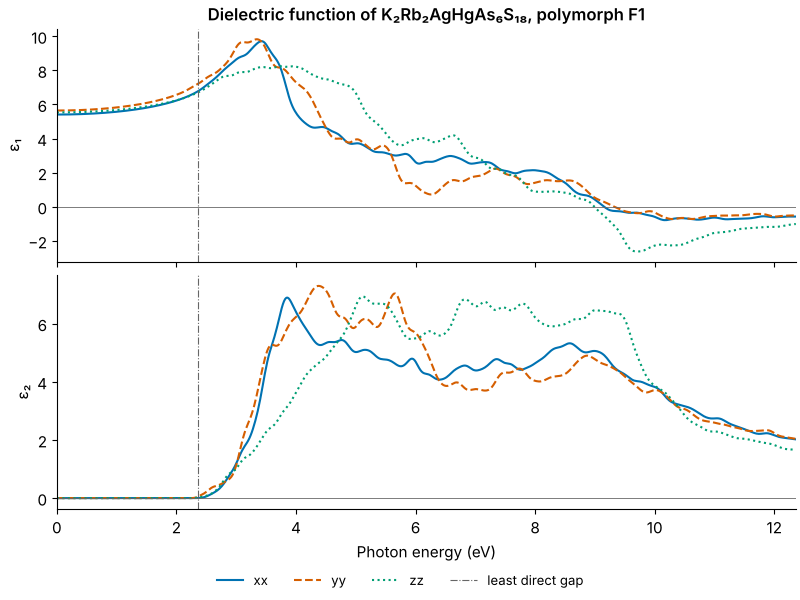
Ordering F1-16 (P1). The real (top) and imaginary (bottom) diagonal parts of the dielectric tensor from independent transitions in r²SCAN+rVV10, moved up by 0.61 eV to HSE06's gap, smoothed by 0.05 eV.

The table gives the tensor that results, in the axes above, each value as a mean over 0.02 eV. The complex index is n + ik = √ε, the absorption coefficient is α = 4πk/λ, and the reflectance face on is |(√ε − 1)/(√ε + 1)|². In the table n, k and α are those of the mean of the tensor's diagonal, and R is the mean over its three principal polarisations.

| Energy (eV) | ε₁ xx | ε₁ yy | ε₁ zz | ε₁ xy | ε₁ xz | ε₁ yz | ε₂ xx | ε₂ yy | ε₂ zz | ε₂ xy | ε₂ xz | ε₂ yz | n | k | α (1/µm) | R (%) |
| --- | --- | --- | --- | --- | --- | --- | --- | --- | --- | --- | --- | --- | --- | --- | --- | --- |
| 0.0 | 5.41 | 5.65 | 5.53 | -0.08 | 0.07 | 0.08 | 0.00 | 0.00 | 0.00 | 0.00 | 0.00 | 0.00 | 2.351 | 0.000 | 0.00 | 16.3 |
| 0.5 | 5.45 | 5.69 | 5.57 | -0.08 | 0.07 | 0.08 | 0.00 | 0.00 | 0.00 | 0.00 | 0.00 | 0.00 | 2.360 | 0.000 | 0.00 | 16.4 |
| 1.0 | 5.57 | 5.83 | 5.68 | -0.09 | 0.07 | 0.09 | 0.00 | 0.00 | 0.00 | 0.00 | 0.00 | 0.00 | 2.386 | 0.000 | 0.00 | 16.7 |
| 1.4 | 5.75 | 6.02 | 5.83 | -0.10 | 0.08 | 0.10 | 0.00 | 0.00 | 0.00 | 0.00 | 0.00 | 0.00 | 2.423 | 0.000 | 0.00 | 17.3 |
| 1.5 | 5.81 | 6.09 | 5.88 | -0.10 | 0.08 | 0.10 | 0.00 | 0.00 | 0.00 | 0.00 | 0.00 | 0.00 | 2.434 | 0.000 | 0.00 | 17.4 |
| 1.6 | 5.87 | 6.16 | 5.94 | -0.10 | 0.08 | 0.11 | 0.00 | 0.00 | 0.00 | 0.00 | 0.00 | 0.00 | 2.448 | 0.000 | 0.00 | 17.6 |
| 1.7 | 5.95 | 6.24 | 6.00 | -0.11 | 0.09 | 0.11 | 0.00 | 0.00 | 0.00 | 0.00 | 0.00 | 0.00 | 2.463 | 0.000 | 0.00 | 17.8 |
| 1.8 | 6.03 | 6.34 | 6.07 | -0.11 | 0.09 | 0.12 | 0.00 | 0.00 | 0.00 | 0.00 | 0.00 | 0.00 | 2.479 | 0.000 | 0.00 | 18.1 |
| 1.9 | 6.12 | 6.44 | 6.15 | -0.12 | 0.09 | 0.12 | 0.00 | 0.00 | 0.00 | 0.00 | 0.00 | 0.00 | 2.498 | 0.000 | 0.00 | 18.3 |
| 2.0 | 6.23 | 6.56 | 6.24 | -0.13 | 0.10 | 0.13 | 0.00 | 0.00 | 0.00 | 0.00 | 0.00 | 0.00 | 2.519 | 0.000 | 0.00 | 18.6 |
| 2.1 | 6.35 | 6.70 | 6.34 | -0.13 | 0.10 | 0.14 | 0.00 | 0.00 | 0.00 | 0.00 | 0.00 | 0.00 | 2.543 | 0.000 | 0.00 | 19.0 |
| 2.2 | 6.49 | 6.88 | 6.47 | -0.14 | 0.11 | 0.15 | 0.00 | 0.00 | 0.00 | 0.00 | 0.00 | 0.00 | 2.572 | 0.000 | 0.00 | 19.3 |
| 2.3 | 6.65 | 7.10 | 6.61 | -0.16 | 0.12 | 0.16 | 0.00 | 0.00 | 0.00 | 0.00 | 0.00 | 0.00 | 2.605 | 0.000 | 0.00 | 19.8 |
| 2.4 | 6.86 | 7.28 | 6.77 | -0.20 | 0.14 | 0.19 | 0.01 | 0.11 | 0.04 | 0.00 | -0.01 | -0.01 | 2.640 | 0.010 | 0.24 | 20.3 |
| 2.5 | 7.12 | 7.57 | 6.98 | -0.23 | 0.16 | 0.22 | 0.05 | 0.20 | 0.07 | -0.06 | -0.01 | 0.01 | 2.688 | 0.020 | 0.50 | 20.9 |
| 2.6 | 7.40 | 7.74 | 7.21 | -0.15 | 0.18 | 0.23 | 0.16 | 0.39 | 0.16 | -0.11 | 0.00 | 0.05 | 2.730 | 0.044 | 1.15 | 21.5 |
| 2.7 | 7.70 | 7.95 | 7.48 | -0.11 | 0.23 | 0.22 | 0.28 | 0.43 | 0.33 | -0.02 | 0.01 | 0.04 | 2.777 | 0.062 | 1.69 | 22.1 |
| 2.8 | 8.06 | 8.28 | 7.69 | -0.19 | 0.29 | 0.28 | 0.50 | 0.55 | 0.63 | 0.05 | 0.13 | 0.03 | 2.832 | 0.099 | 2.82 | 22.9 |
| 2.9 | 8.33 | 8.69 | 7.65 | -0.27 | 0.13 | 0.32 | 0.83 | 0.65 | 0.89 | 0.00 | 0.22 | 0.11 | 2.871 | 0.138 | 4.05 | 23.4 |
| 3.0 | 8.66 | 9.41 | 7.83 | -0.25 | 0.10 | 0.29 | 1.16 | 1.05 | 0.96 | 0.01 | 0.06 | 0.15 | 2.944 | 0.179 | 5.46 | 24.4 |
| 3.1 | 8.83 | 9.72 | 7.92 | -0.38 | 0.23 | 0.29 | 1.69 | 2.01 | 1.35 | 0.08 | 0.05 | 0.16 | 2.983 | 0.282 | 8.85 | 25.1 |
| 3.2 | 9.00 | 9.58 | 7.89 | -0.55 | 0.32 | 0.36 | 1.93 | 2.58 | 1.43 | -0.02 | 0.21 | 0.13 | 2.989 | 0.331 | 10.73 | 25.3 |
| 3.3 | 9.43 | 9.82 | 8.09 | -0.71 | 0.15 | 0.51 | 2.49 | 3.11 | 1.63 | -0.09 | 0.38 | 0.30 | 3.045 | 0.396 | 13.25 | 26.2 |
| 3.4 | 9.75 | 9.82 | 8.20 | -0.96 | 0.00 | 0.43 | 3.31 | 4.09 | 1.95 | -0.49 | 0.27 | 0.57 | 3.084 | 0.505 | 17.40 | 27.0 |
| 3.5 | 9.59 | 9.29 | 8.19 | -0.73 | 0.00 | 0.19 | 4.58 | 5.02 | 2.30 | -1.04 | 0.19 | 0.69 | 3.072 | 0.646 | 22.91 | 27.7 |
| 3.6 | 8.92 | 8.37 | 8.09 | -0.22 | 0.10 | -0.06 | 5.27 | 5.34 | 2.45 | -1.25 | 0.14 | 0.60 | 2.999 | 0.726 | 26.50 | 27.5 |
| 3.7 | 8.55 | 8.16 | 8.27 | 0.18 | 0.07 | -0.08 | 6.00 | 5.17 | 2.67 | -1.17 | 0.33 | 0.38 | 2.987 | 0.772 | 28.96 | 27.8 |
| 3.8 | 7.55 | 8.11 | 8.20 | 0.54 | -0.14 | 0.14 | 6.90 | 5.61 | 3.04 | -0.98 | 0.19 | 0.41 | 2.953 | 0.877 | 33.79 | 28.3 |
| 3.9 | 6.16 | 7.69 | 8.24 | 0.65 | 0.00 | 0.04 | 6.86 | 6.04 | 3.24 | -0.57 | 0.03 | 0.70 | 2.871 | 0.937 | 37.04 | 28.2 |
| 4.0 | 5.49 | 7.28 | 8.22 | 0.47 | 0.11 | -0.28 | 6.39 | 6.23 | 3.64 | -0.44 | 0.07 | 0.67 | 2.814 | 0.963 | 39.02 | 27.9 |
| 4.1 | 5.06 | 7.04 | 8.14 | 0.56 | 0.23 | -0.32 | 6.03 | 6.43 | 4.00 | -0.49 | 0.13 | 0.49 | 2.778 | 0.987 | 41.02 | 27.7 |
| 4.2 | 4.77 | 6.71 | 7.88 | 0.64 | 0.22 | -0.40 | 5.74 | 6.87 | 4.33 | -0.29 | 0.41 | 0.52 | 2.741 | 1.029 | 43.82 | 27.6 |
| 4.3 | 4.61 | 6.09 | 7.71 | 0.59 | -0.07 | -0.54 | 5.39 | 7.25 | 4.51 | -0.18 | 0.41 | 0.37 | 2.695 | 1.060 | 46.22 | 27.5 |
| 4.4 | 4.68 | 5.31 | 7.54 | 0.56 | -0.05 | -0.49 | 5.23 | 7.32 | 4.68 | -0.06 | 0.26 | 0.18 | 2.649 | 1.084 | 48.33 | 27.3 |
| 4.5 | 4.66 | 4.64 | 7.50 | 0.53 | 0.01 | -0.44 | 5.35 | 7.18 | 4.84 | -0.03 | 0.35 | 0.23 | 2.613 | 1.108 | 50.53 | 27.4 |
| 4.6 | 4.41 | 4.03 | 7.40 | 0.47 | -0.12 | -0.60 | 5.37 | 6.74 | 5.14 | 0.16 | 0.43 | 0.16 | 2.558 | 1.124 | 52.39 | 27.1 |
| 4.7 | 4.32 | 4.00 | 7.25 | 0.26 | -0.29 | -0.60 | 5.39 | 6.22 | 5.39 | 0.07 | 0.42 | -0.08 | 2.536 | 1.117 | 53.19 | 26.7 |
| 4.8 | 3.95 | 3.96 | 7.16 | 0.35 | -0.48 | -0.49 | 5.46 | 6.27 | 5.62 | 0.01 | 0.19 | -0.23 | 2.518 | 1.148 | 55.87 | 26.9 |
| 4.9 | 3.66 | 3.68 | 7.08 | 0.31 | -0.30 | -0.33 | 5.17 | 5.90 | 6.08 | 0.09 | -0.11 | -0.33 | 2.477 | 1.153 | 57.29 | 26.5 |
| 5.0 | 3.74 | 4.03 | 6.72 | 0.29 | 0.04 | -0.10 | 4.98 | 5.84 | 6.63 | 0.03 | -0.06 | -0.31 | 2.489 | 1.168 | 59.21 | 26.5 |
| 5.1 | 3.68 | 3.84 | 5.96 | 0.33 | 0.05 | -0.01 | 5.10 | 6.17 | 7.01 | 0.13 | 0.30 | -0.11 | 2.456 | 1.240 | 64.10 | 27.1 |
| 5.2 | 3.46 | 3.52 | 5.30 | 0.21 | -0.21 | -0.17 | 5.10 | 6.17 | 6.81 | 0.11 | 0.34 | -0.03 | 2.385 | 1.264 | 66.60 | 26.9 |
| 5.3 | 3.22 | 3.29 | 5.05 | 0.28 | -0.34 | -0.17 | 4.96 | 5.92 | 6.67 | 0.08 | 0.24 | -0.22 | 2.330 | 1.255 | 67.41 | 26.4 |
| 5.4 | 3.21 | 3.59 | 4.75 | 0.28 | -0.38 | 0.04 | 4.77 | 5.88 | 6.69 | 0.15 | 0.08 | -0.20 | 2.323 | 1.244 | 68.09 | 26.1 |
| 5.5 | 3.17 | 3.60 | 4.32 | 0.23 | -0.29 | 0.07 | 4.78 | 6.42 | 6.68 | 0.22 | -0.06 | -0.04 | 2.314 | 1.288 | 71.80 | 26.6 |
| 5.6 | 3.04 | 3.07 | 3.87 | 0.15 | -0.13 | -0.01 | 4.71 | 6.99 | 6.42 | 0.22 | 0.01 | 0.03 | 2.261 | 1.336 | 75.84 | 27.0 |
| 5.7 | 2.99 | 1.95 | 3.62 | 0.08 | -0.21 | -0.05 | 4.55 | 7.06 | 6.06 | 0.20 | 0.14 | -0.01 | 2.168 | 1.359 | 78.50 | 27.0 |
| 5.8 | 3.11 | 1.32 | 3.60 | 0.05 | -0.34 | -0.05 | 4.52 | 6.21 | 5.62 | 0.10 | 0.04 | 0.00 | 2.092 | 1.303 | 76.60 | 26.1 |
| 5.9 | 3.07 | 1.44 | 3.86 | 0.11 | -0.29 | -0.04 | 4.79 | 5.76 | 5.45 | 0.07 | -0.07 | -0.03 | 2.099 | 1.270 | 75.97 | 25.6 |
| 6.0 | 2.54 | 1.26 | 3.95 | 0.14 | -0.24 | 0.01 | 4.75 | 5.73 | 5.50 | 0.04 | -0.09 | 0.00 | 2.062 | 1.291 | 78.53 | 25.9 |
| 6.1 | 2.55 | 0.93 | 4.04 | 0.27 | -0.20 | 0.01 | 4.29 | 5.39 | 5.55 | 0.08 | -0.13 | 0.07 | 2.021 | 1.256 | 77.66 | 25.2 |
| 6.2 | 2.67 | 0.75 | 3.97 | 0.25 | -0.10 | -0.06 | 4.29 | 4.98 | 5.77 | 0.26 | -0.10 | 0.13 | 2.006 | 1.249 | 78.48 | 25.1 |
| 6.3 | 2.62 | 0.70 | 3.75 | 0.14 | -0.14 | -0.16 | 4.14 | 4.44 | 5.69 | 0.29 | 0.01 | 0.11 | 1.957 | 1.215 | 77.59 | 24.2 |
| 6.4 | 2.79 | 0.98 | 3.86 | 0.08 | -0.24 | -0.22 | 4.06 | 3.98 | 5.56 | 0.31 | -0.03 | 0.04 | 1.968 | 1.152 | 74.75 | 22.9 |
| 6.5 | 2.93 | 1.34 | 4.02 | -0.01 | -0.23 | -0.21 | 4.11 | 3.84 | 5.66 | 0.29 | -0.11 | -0.09 | 2.009 | 1.129 | 74.39 | 22.5 |
| 6.6 | 3.01 | 1.58 | 4.22 | -0.01 | -0.21 | -0.11 | 4.31 | 3.90 | 5.93 | 0.27 | -0.12 | -0.12 | 2.060 | 1.144 | 76.52 | 22.9 |
| 6.7 | 2.88 | 1.54 | 4.13 | -0.10 | -0.25 | -0.02 | 4.47 | 4.02 | 6.55 | 0.31 | -0.18 | -0.09 | 2.076 | 1.208 | 82.03 | 23.9 |
| 6.8 | 2.74 | 1.47 | 3.53 | -0.23 | -0.18 | -0.04 | 4.58 | 3.81 | 6.87 | 0.20 | -0.30 | 0.03 | 2.035 | 1.250 | 86.14 | 24.2 |
| 6.9 | 2.51 | 1.70 | 3.03 | -0.18 | -0.05 | -0.18 | 4.51 | 3.69 | 6.79 | 0.04 | -0.29 | -0.04 | 1.995 | 1.252 | 87.57 | 23.9 |
| 7.0 | 2.56 | 1.78 | 2.86 | -0.09 | -0.02 | -0.08 | 4.36 | 3.77 | 6.54 | 0.05 | -0.22 | -0.20 | 1.982 | 1.234 | 87.56 | 23.5 |
| 7.1 | 2.61 | 1.83 | 2.83 | -0.10 | 0.01 | 0.10 | 4.43 | 3.71 | 6.71 | 0.09 | -0.27 | -0.14 | 1.992 | 1.242 | 89.38 | 23.7 |
| 7.2 | 2.64 | 2.00 | 2.36 | -0.15 | 0.13 | 0.10 | 4.54 | 3.68 | 6.77 | 0.05 | -0.24 | 0.07 | 1.981 | 1.261 | 92.04 | 23.9 |
| 7.3 | 2.52 | 2.25 | 2.20 | -0.15 | 0.16 | -0.08 | 4.76 | 3.85 | 6.44 | 0.00 | -0.14 | 0.10 | 1.982 | 1.265 | 93.63 | 24.2 |
| 7.4 | 2.19 | 2.20 | 2.26 | -0.15 | 0.18 | -0.14 | 4.78 | 4.25 | 6.52 | -0.10 | -0.07 | -0.05 | 1.982 | 1.308 | 98.12 | 25.0 |
| 7.5 | 2.12 | 1.91 | 1.94 | -0.02 | 0.10 | -0.03 | 4.62 | 4.34 | 6.58 | -0.18 | 0.08 | -0.12 | 1.941 | 1.333 | 101.35 | 25.3 |
| 7.6 | 2.01 | 1.85 | 1.87 | 0.08 | -0.09 | 0.06 | 4.63 | 4.30 | 6.40 | -0.12 | 0.02 | -0.06 | 1.920 | 1.331 | 102.56 | 25.2 |
| 7.7 | 1.94 | 1.74 | 1.82 | 0.13 | -0.06 | 0.06 | 4.43 | 4.47 | 6.60 | -0.08 | -0.16 | 0.00 | 1.912 | 1.350 | 105.34 | 25.5 |
| 7.8 | 2.12 | 1.40 | 1.44 | 0.17 | 0.06 | 0.07 | 4.42 | 4.43 | 6.73 | 0.00 | -0.17 | 0.04 | 1.884 | 1.377 | 108.88 | 26.0 |
| 7.9 | 2.13 | 1.31 | 0.99 | 0.16 | 0.14 | 0.06 | 4.51 | 4.13 | 6.53 | 0.06 | -0.12 | 0.13 | 1.836 | 1.377 | 110.24 | 25.9 |
| 8.0 | 2.16 | 1.42 | 0.89 | 0.16 | 0.15 | -0.04 | 4.64 | 4.03 | 6.18 | 0.09 | -0.05 | 0.18 | 1.825 | 1.357 | 110.01 | 25.5 |
| 8.1 | 2.09 | 1.51 | 0.87 | 0.18 | 0.15 | -0.13 | 4.77 | 3.99 | 6.03 | 0.22 | 0.02 | 0.16 | 1.822 | 1.353 | 111.05 | 25.5 |
| 8.2 | 2.04 | 1.58 | 0.89 | 0.00 | 0.07 | -0.22 | 4.94 | 4.11 | 5.92 | 0.31 | 0.06 | 0.08 | 1.832 | 1.361 | 113.15 | 25.7 |
| 8.3 | 1.84 | 1.52 | 0.91 | -0.12 | 0.04 | -0.15 | 5.14 | 4.18 | 5.90 | 0.19 | 0.01 | -0.06 | 1.829 | 1.387 | 116.68 | 26.2 |
| 8.4 | 1.59 | 1.49 | 0.88 | -0.07 | 0.06 | -0.03 | 5.18 | 4.19 | 5.94 | 0.11 | -0.01 | 0.02 | 1.816 | 1.406 | 119.68 | 26.5 |
| 8.5 | 1.44 | 1.53 | 0.84 | -0.07 | 0.11 | -0.09 | 5.27 | 4.25 | 5.97 | 0.17 | -0.01 | 0.11 | 1.815 | 1.423 | 122.58 | 26.9 |
| 8.6 | 1.09 | 1.56 | 0.76 | -0.16 | 0.10 | -0.20 | 5.35 | 4.44 | 6.10 | 0.13 | 0.10 | 0.14 | 1.810 | 1.463 | 127.52 | 27.7 |
| 8.7 | 0.79 | 1.42 | 0.54 | -0.17 | 0.04 | -0.32 | 5.18 | 4.69 | 6.18 | 0.04 | 0.08 | 0.05 | 1.781 | 1.502 | 132.45 | 28.6 |
| 8.8 | 0.69 | 1.17 | 0.42 | -0.14 | 0.04 | -0.35 | 5.01 | 4.87 | 6.13 | 0.01 | 0.08 | -0.10 | 1.753 | 1.521 | 135.69 | 29.1 |
| 8.9 | 0.65 | 0.79 | 0.36 | -0.17 | 0.05 | -0.25 | 5.02 | 4.91 | 6.34 | -0.04 | 0.10 | -0.24 | 1.741 | 1.559 | 140.62 | 29.8 |
| 9.0 | 0.43 | 0.51 | -0.05 | -0.06 | 0.01 | -0.10 | 5.08 | 4.77 | 6.49 | -0.18 | 0.14 | -0.26 | 1.696 | 1.606 | 146.48 | 30.9 |
| 9.1 | 0.15 | 0.36 | -0.36 | 0.16 | -0.05 | -0.02 | 5.01 | 4.64 | 6.42 | -0.07 | 0.14 | -0.19 | 1.644 | 1.629 | 150.24 | 31.6 |
| 9.2 | -0.13 | 0.22 | -0.67 | 0.11 | -0.10 | 0.01 | 4.83 | 4.58 | 6.45 | 0.14 | 0.12 | -0.11 | 1.597 | 1.656 | 154.41 | 32.4 |
| 9.3 | -0.25 | 0.04 | -1.03 | -0.03 | -0.14 | -0.05 | 4.53 | 4.48 | 6.35 | 0.18 | 0.10 | -0.02 | 1.537 | 1.666 | 157.05 | 32.9 |
| 9.4 | -0.25 | -0.11 | -1.38 | -0.14 | -0.21 | -0.14 | 4.36 | 4.37 | 6.36 | 0.13 | 0.01 | -0.04 | 1.497 | 1.680 | 160.03 | 33.4 |
| 9.5 | -0.31 | -0.27 | -2.04 | -0.15 | -0.15 | -0.19 | 4.27 | 4.18 | 6.22 | 0.02 | -0.10 | -0.12 | 1.430 | 1.709 | 164.57 | 34.5 |
| 9.6 | -0.37 | -0.33 | -2.57 | -0.09 | -0.09 | -0.13 | 4.09 | 4.00 | 5.55 | 0.03 | -0.12 | -0.24 | 1.339 | 1.698 | 165.20 | 35.2 |
| 9.7 | -0.32 | -0.39 | -2.62 | -0.14 | 0.00 | -0.02 | 4.02 | 3.84 | 4.92 | 0.04 | -0.13 | -0.24 | 1.283 | 1.660 | 163.20 | 35.1 |
| 9.8 | -0.42 | -0.35 | -2.61 | -0.16 | 0.05 | 0.05 | 3.99 | 3.65 | 4.43 | -0.04 | -0.08 | -0.20 | 1.235 | 1.628 | 161.74 | 35.2 |
| 9.9 | -0.49 | -0.23 | -2.41 | -0.12 | 0.07 | 0.08 | 3.88 | 3.63 | 4.04 | -0.10 | -0.01 | -0.10 | 1.214 | 1.587 | 159.24 | 34.6 |
| 10.0 | -0.57 | -0.32 | -2.26 | -0.07 | 0.03 | 0.01 | 3.83 | 3.74 | 3.85 | -0.11 | 0.05 | -0.06 | 1.204 | 1.582 | 160.30 | 34.8 |
| 10.1 | -0.75 | -0.52 | -2.20 | -0.02 | -0.05 | -0.03 | 3.70 | 3.67 | 3.74 | -0.12 | 0.04 | -0.07 | 1.166 | 1.587 | 162.50 | 35.5 |
| 10.2 | -0.79 | -0.67 | -2.25 | 0.03 | -0.06 | -0.10 | 3.42 | 3.51 | 3.59 | -0.08 | -0.05 | -0.11 | 1.114 | 1.574 | 162.76 | 35.9 |
| 10.3 | -0.70 | -0.74 | -2.27 | 0.04 | 0.01 | -0.06 | 3.27 | 3.28 | 3.35 | -0.04 | -0.04 | -0.21 | 1.070 | 1.543 | 161.07 | 35.9 |
| 10.4 | -0.66 | -0.66 | -2.26 | 0.04 | -0.02 | 0.02 | 3.22 | 3.10 | 3.12 | 0.01 | -0.02 | -0.24 | 1.042 | 1.510 | 159.18 | 35.5 |
| 10.5 | -0.67 | -0.64 | -2.18 | -0.02 | 0.01 | 0.10 | 3.16 | 3.07 | 2.84 | 0.03 | -0.04 | -0.23 | 1.019 | 1.485 | 158.00 | 35.5 |
| 10.6 | -0.71 | -0.73 | -2.02 | -0.04 | 0.03 | 0.17 | 3.10 | 2.95 | 2.63 | -0.02 | 0.00 | -0.15 | 0.991 | 1.461 | 156.96 | 35.5 |
| 10.7 | -0.76 | -0.70 | -1.87 | -0.01 | 0.00 | 0.15 | 2.98 | 2.78 | 2.53 | -0.02 | 0.02 | -0.09 | 0.966 | 1.429 | 154.96 | 35.0 |
| 10.8 | -0.74 | -0.61 | -1.79 | -0.03 | 0.00 | 0.13 | 2.84 | 2.66 | 2.42 | 0.00 | 0.01 | -0.02 | 0.946 | 1.395 | 152.65 | 34.5 |
| 10.9 | -0.67 | -0.54 | -1.64 | -0.05 | -0.01 | 0.07 | 2.74 | 2.64 | 2.29 | -0.04 | 0.01 | -0.03 | 0.942 | 1.356 | 149.85 | 33.5 |
| 11.0 | -0.61 | -0.54 | -1.51 | -0.01 | -0.01 | 0.06 | 2.74 | 2.59 | 2.30 | -0.08 | 0.01 | -0.07 | 0.950 | 1.339 | 149.25 | 32.6 |
| 11.1 | -0.68 | -0.51 | -1.50 | 0.04 | -0.01 | 0.11 | 2.75 | 2.55 | 2.27 | -0.04 | 0.02 | -0.09 | 0.943 | 1.337 | 150.39 | 32.7 |
| 11.2 | -0.74 | -0.53 | -1.46 | 0.04 | -0.03 | 0.16 | 2.62 | 2.51 | 2.19 | -0.01 | 0.03 | -0.02 | 0.920 | 1.325 | 150.45 | 32.9 |
| 11.3 | -0.71 | -0.50 | -1.41 | 0.03 | -0.04 | 0.11 | 2.52 | 2.45 | 2.10 | 0.03 | 0.02 | 0.04 | 0.905 | 1.301 | 148.99 | 32.6 |
| 11.4 | -0.70 | -0.51 | -1.31 | -0.01 | -0.05 | 0.07 | 2.45 | 2.42 | 2.05 | 0.04 | 0.00 | 0.03 | 0.898 | 1.283 | 148.25 | 32.1 |
| 11.5 | -0.69 | -0.49 | -1.27 | -0.03 | -0.04 | 0.07 | 2.37 | 2.33 | 2.05 | 0.02 | -0.02 | 0.04 | 0.888 | 1.267 | 147.70 | 31.7 |
| 11.6 | -0.68 | -0.43 | -1.25 | -0.04 | -0.02 | 0.03 | 2.29 | 2.30 | 2.00 | 0.00 | -0.02 | 0.05 | 0.880 | 1.250 | 146.91 | 31.4 |
| 11.7 | -0.62 | -0.41 | -1.23 | -0.04 | -0.03 | 0.00 | 2.21 | 2.31 | 1.96 | -0.03 | 0.01 | 0.02 | 0.876 | 1.232 | 146.15 | 31.0 |
| 11.8 | -0.54 | -0.42 | -1.20 | -0.01 | -0.06 | 0.02 | 2.21 | 2.32 | 1.91 | -0.04 | -0.01 | 0.00 | 0.880 | 1.221 | 146.05 | 30.6 |
| 11.9 | -0.58 | -0.48 | -1.17 | -0.01 | -0.05 | 0.03 | 2.24 | 2.35 | 1.88 | -0.02 | -0.05 | 0.02 | 0.877 | 1.231 | 148.48 | 31.0 |
| 12.0 | -0.62 | -0.59 | -1.18 | -0.01 | -0.01 | 0.00 | 2.15 | 2.23 | 1.83 | -0.02 | -0.04 | 0.02 | 0.843 | 1.229 | 149.49 | 31.8 |
| 12.1 | -0.59 | -0.54 | -1.16 | -0.03 | -0.01 | -0.01 | 2.09 | 2.12 | 1.74 | -0.01 | -0.02 | 0.01 | 0.825 | 1.201 | 147.27 | 31.4 |
| 12.2 | -0.57 | -0.52 | -1.08 | -0.02 | -0.03 | 0.00 | 2.07 | 2.09 | 1.68 | -0.05 | -0.01 | 0.00 | 0.823 | 1.183 | 146.25 | 30.9 |
| 12.3 | -0.57 | -0.51 | -1.02 | 0.01 | -0.04 | 0.00 | 2.04 | 2.05 | 1.67 | -0.05 | -0.02 | 0.00 | 0.819 | 1.172 | 146.05 | 30.6 |
| 12.5 | -0.59 | -0.50 | -1.03 | 0.02 | -0.03 | -0.01 | 1.96 | 1.99 | 1.68 | -0.01 | -0.04 | -0.02 | 0.806 | 1.165 | 147.56 | 30.6 |
| 13.0 | -0.59 | -0.51 | -0.97 | 0.02 | 0.03 | -0.01 | 1.69 | 1.82 | 1.33 | -0.01 | -0.04 | -0.06 | 0.729 | 1.104 | 145.53 | 31.5 |
| 13.5 | -0.56 | -0.50 | -0.81 | 0.03 | 0.00 | 0.05 | 1.60 | 1.58 | 1.15 | -0.02 | -0.04 | -0.05 | 0.688 | 1.046 | 143.16 | 30.9 |
| 14.0 | -0.52 | -0.55 | -0.71 | 0.01 | 0.03 | 0.05 | 1.29 | 1.38 | 1.05 | 0.00 | -0.04 | -0.03 | 0.625 | 0.991 | 140.62 | 31.3 |
| 14.5 | -0.43 | -0.45 | -0.60 | -0.02 | 0.01 | 0.04 | 1.13 | 1.19 | 0.85 | 0.02 | 0.00 | 0.00 | 0.580 | 0.911 | 133.91 | 30.9 |
| 15.0 | -0.31 | -0.37 | -0.51 | -0.01 | 0.02 | 0.02 | 0.93 | 1.05 | 0.71 | 0.00 | 0.00 | 0.00 | 0.539 | 0.829 | 126.08 | 30.2 |
| 15.5 | -0.20 | -0.27 | -0.35 | -0.01 | 0.04 | 0.03 | 0.85 | 0.87 | 0.57 | -0.01 | 0.01 | 0.01 | 0.518 | 0.737 | 115.76 | 28.2 |
| 16.0 | -0.06 | -0.14 | -0.20 | 0.00 | 0.01 | 0.03 | 0.77 | 0.78 | 0.47 | -0.02 | 0.02 | 0.02 | 0.526 | 0.639 | 103.58 | 24.4 |
| 16.5 | 0.04 | 0.01 | 0.00 | 0.02 | 0.00 | 0.02 | 0.73 | 0.69 | 0.42 | -0.01 | 0.01 | 0.03 | 0.561 | 0.547 | 91.53 | 18.6 |
| 17.0 | 0.12 | 0.08 | 0.15 | 0.00 | 0.00 | 0.01 | 0.79 | 0.74 | 0.50 | 0.03 | -0.01 | 0.02 | 0.635 | 0.533 | 91.85 | 14.2 |
| 17.5 | 0.09 | 0.10 | 0.20 | -0.01 | 0.01 | 0.00 | 0.75 | 0.74 | 0.52 | -0.01 | 0.01 | 0.02 | 0.637 | 0.525 | 93.13 | 13.7 |
| 18.0 | 0.22 | 0.18 | 0.29 | 0.01 | -0.01 | -0.01 | 0.72 | 0.70 | 0.58 | -0.01 | 0.02 | -0.01 | 0.683 | 0.487 | 88.91 | 11.0 |
| 18.5 | 0.20 | 0.19 | 0.24 | -0.01 | -0.01 | 0.03 | 0.75 | 0.71 | 0.61 | -0.01 | 0.00 | -0.01 | 0.683 | 0.506 | 94.86 | 11.5 |
| 19.0 | 0.19 | 0.23 | 0.27 | 0.01 | 0.00 | 0.01 | 0.75 | 0.68 | 0.62 | 0.01 | 0.00 | 0.02 | 0.690 | 0.493 | 95.02 | 11.0 |
| 19.5 | 0.20 | 0.20 | 0.27 | 0.01 | 0.00 | 0.01 | 0.71 | 0.70 | 0.58 | -0.01 | 0.01 | 0.00 | 0.681 | 0.490 | 96.78 | 11.1 |
| 20.0 | 0.20 | 0.19 | 0.26 | 0.02 | 0.00 | -0.02 | 0.67 | 0.65 | 0.56 | 0.00 | -0.01 | 0.03 | 0.662 | 0.471 | 95.56 | 11.3 |
| 20.5 | 0.17 | 0.19 | 0.27 | 0.01 | 0.01 | -0.01 | 0.63 | 0.63 | 0.50 | -0.02 | 0.00 | 0.01 | 0.646 | 0.454 | 94.33 | 11.3 |
| 21.0 | 0.22 | 0.21 | 0.31 | 0.01 | 0.03 | 0.00 | 0.55 | 0.56 | 0.51 | 0.00 | 0.01 | 0.00 | 0.649 | 0.416 | 88.59 | 10.3 |
| 21.5 | 0.22 | 0.22 | 0.29 | 0.02 | 0.00 | -0.01 | 0.55 | 0.55 | 0.52 | 0.02 | 0.01 | -0.02 | 0.644 | 0.418 | 91.03 | 10.5 |
| 22.0 | 0.23 | 0.25 | 0.30 | 0.01 | 0.00 | 0.02 | 0.58 | 0.58 | 0.55 | 0.04 | 0.01 | 0.01 | 0.664 | 0.428 | 95.44 | 10.1 |

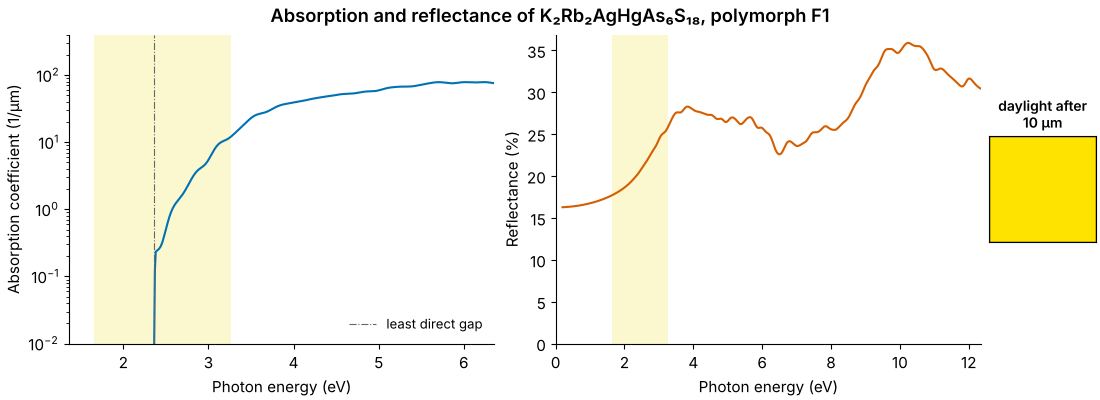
Ordering F1-16 (P1). The absorption coefficient of the mean permittivity (left), and the reflectance face on as a mean over polarisations, smoothed by 0.05 eV (middle), moved up by 0.61 eV to HSE06's gap. Yellow marks the visible range. The square is the colour of daylight after 10 µm of the crystal, with no loss to reflection.

Daylight that has passed 10 µm of the crystal has the CIELAB coordinates L* 92, a* 0, b* 142, which is yellow. With no shift it has L* 1, a* 8, b* 2, which is black. Daylight and the eye are the CIE's standards, D65 and the observer of 1931.

These are the most prominent peaks of the mean ε₂ between bands below 12 eV, after smoothing by 0.1 eV. The shares are those of the transitions within 0.25 eV of each, by the shells on which they start and end.

| Energy (eV) | ε₂ | Largest shares |
| --- | --- | --- |
| 5.14 | 5.99 | S p → As p 24% and S p → S p 21% |
| 8.96 | 5.41 | S p → S p 12% and S p → As p 12% |

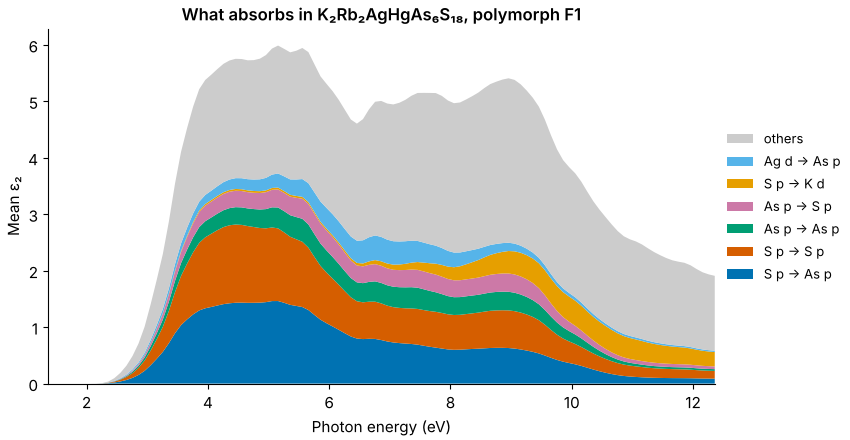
Ordering F1-16 (P1). The mean ε₂, moved up by 0.61 eV to HSE06's gap, smoothed by 0.1 eV and split by the shells on which its transitions start and end. The shares are those at the coarser mesh's points, by the states' weights in the atoms' spheres.

#### Energy loss and films

A fast electron loses energy in proportion to −Im(1/ε), which peaks at a plasmon, where ε₁ passes through zero. A peak at which ε₁ stays far from zero comes from transitions between bands, and the main plasmon can lie above the range shown. Local fields, which are left out, move such peaks, and transitions above 30 eV count here only by their static part.

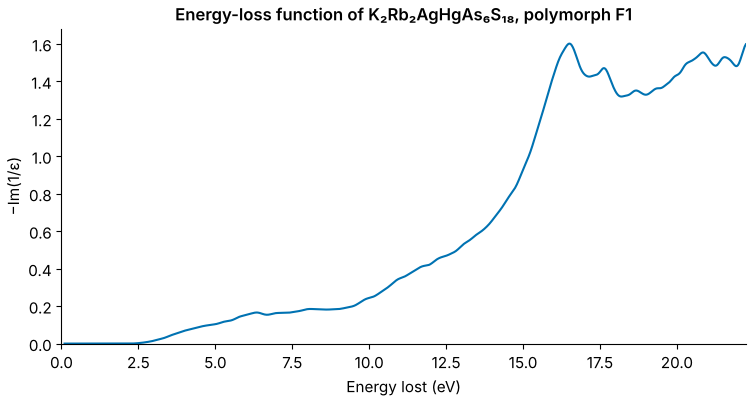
Ordering F1-16 (P1). The loss function of the mean permittivity, as fast electrons would see it at small angles, moved up by 0.61 eV to HSE06's gap, smoothed by 0.1 eV.

| Peak (eV) | −Im(1/ε) | ε₁ there | ε₂ there |
| --- | --- | --- | --- |
| 16.50 | 1.60 | 0.02 | 0.61 |

A free-standing film of thickness d passes the share |(1 − r²) e^(iδ) / (1 − r² e^(2iδ))|² of the light, with r = (√ε − 1)/(√ε + 1) and δ = 2π √ε d/λ. The table gives it in %, for the mean permittivity.

| Wavelength (nm) | 50 nm | 200 nm | 1000 nm |
| --- | --- | --- | --- |
| 193 | 2.0 | 0.0 | 0.0 |
| 248 | 3.5 | 0.0 | 0.0 |
| 355 | 20.7 | 0.6 | 0.0 |
| 405 | 38.2 | 14.1 | 0.0 |
| 486 | 41.9 | 52.6 | 29.4 |
| 589 | 47.5 | 60.3 | 51.3 |
| 656 | 51.3 | 47.8 | 50.7 |
| 1064 | 70.6 | 91.7 | 50.5 |
| 1550 | 83.1 | 54.4 | 96.6 |
| 2500 | 92.6 | 55.4 | 89.9 |

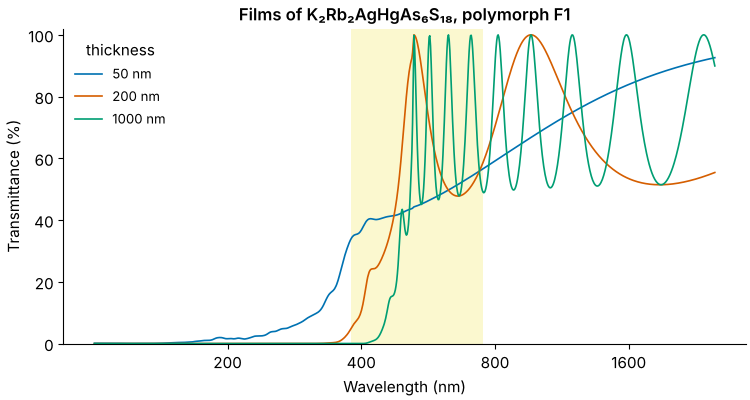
Ordering F1-16 (P1). The transmittance of free-standing films of fine grains, with their interference fringes, moved up by 0.61 eV to HSE06's gap. Yellow marks the visible range.

#### Refractive index

Under the gap the principal indices are the roots of the tensor's eigenvalues, and the birefringence is the greatest less the least. The lattice's part, which lowers the index in the infrared, is left out.

| Wavelength (nm) | Least | Middle | Greatest | Mean | Birefringence |
| --- | --- | --- | --- | --- | --- |
| 589 | 2.485 | 2.541 | 2.604 | 2.544 | 0.119 |
| 656 | 2.443 | 2.495 | 2.548 | 2.495 | 0.105 |
| 1064 | 2.356 | 2.401 | 2.439 | 2.399 | 0.083 |
| 1550 | 2.332 | 2.376 | 2.410 | 2.373 | 0.079 |
| 2500 | 2.319 | 2.363 | 2.395 | 2.359 | 0.076 |
| 5000 | 2.313 | 2.357 | 2.389 | 2.353 | 0.075 |

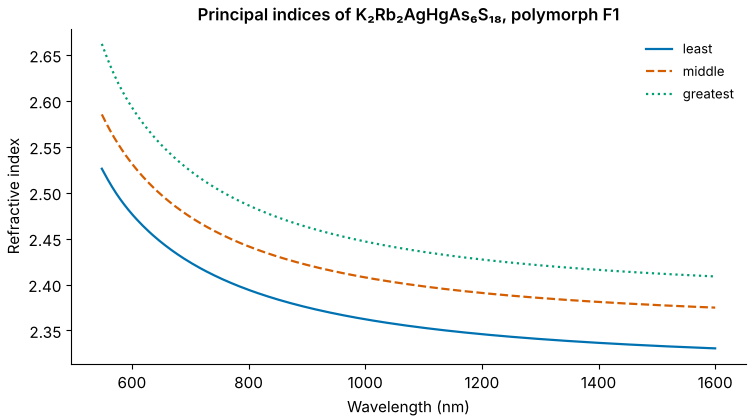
Ordering F1-16 (P1). The three principal refractive indices where the crystal doesn't absorb by direct transitions, moved up by 0.61 eV to HSE06's gap. The lattice's part is left out.

Up to 1.77 eV the mean permittivity fits Sellmeier's form n² = 3.0245 + 2.5047 λ²/(λ² − 0.09365), with λ in µm, and misses by 2.1e-04 as a root mean square. From it come the group index, n − λ dn/dλ, and the dispersion of the group velocity, λ³/(2πc²) d²n/dλ². The lattice's part, which turns the dispersion negative in the infrared, is left out.

| Wavelength (nm) | Index | Group index | Dispersion (fs²/mm) |
| --- | --- | --- | --- |
| 1064 | 2.399 | 2.502 | 642 |
| 1550 | 2.373 | 2.417 | 384 |
| 2500 | 2.360 | 2.376 | 222 |

#### Excitons

The gap is indirect, so this is the exciton between the two band edges, and not the one that light makes directly. The band structure's run gave the edges' curvatures along x, y and z, as inverse masses in units of the free electron's: -0.084, 0.063, 0.052 for holes and 1.134, 0.388, 0.084 for electrons. Their means are 0.010 and 0.535, so the reduced mass is μ = 1/(0.010 + 0.535) = 1.833. With the electronic permittivity ε = 5.53, the hydrogen model binds an exciton by 13.606 eV × μ/ε² = 816 meV, at a radius of 0.529 Å × ε/μ = 1.6 Å. That radius is under 8 Å, the least at which the model is trusted here, so the number only says that the exciton is tightly bound.

#### As a solar absorber

A film of thickness d with a mirror behind it absorbs the share 1 − exp(−2αd) of each energy in the standard spectrum AM1.5G (ASTM G173, 1000 W/m²), which gives its short-circuit current J. Its dark current is taken as the emission of a perfect absorber with its gap of 2.3496 eV, without spin–orbit coupling, at 300 K: J₀ = 2πq (kT)³ (x² + 2x + 2) exp(−x)/(h³c²) = 7.80e-34 mA/cm², with q the electron's charge and x the gap over kT. So a weak edge lowers the current, and isn't allowed to raise the open-circuit voltage, V = kT ln(J/J₀ + 1)/q. The efficiency is the greatest power on the diode's curve, J × V × the fill factor, over the sunlight's. All the sunlight above the gap would give 8.2 mA/cm² and 15.5%, which is Shockley and Queisser's limit. Defects, reflection and transport are left out.

| Thickness (nm) | J (mA/cm²) | Share of the light above the gap (%) | V (V) | Fill factor | Efficiency (%) |
| --- | --- | --- | --- | --- | --- |
| 50 | 2.19 | 27 | 1.991 | 0.931 | 4.1 |
| 100 | 3.18 | 39 | 2.001 | 0.932 | 5.9 |
| 200 | 4.28 | 52 | 2.008 | 0.932 | 8.0 |
| 500 | 5.73 | 70 | 2.016 | 0.932 | 10.8 |
| 1000 | 6.65 | 81 | 2.020 | 0.932 | 12.5 |
| 2000 | 7.33 | 89 | 2.022 | 0.932 | 13.8 |
| 5000 | 7.85 | 96 | 2.024 | 0.932 | 14.8 |

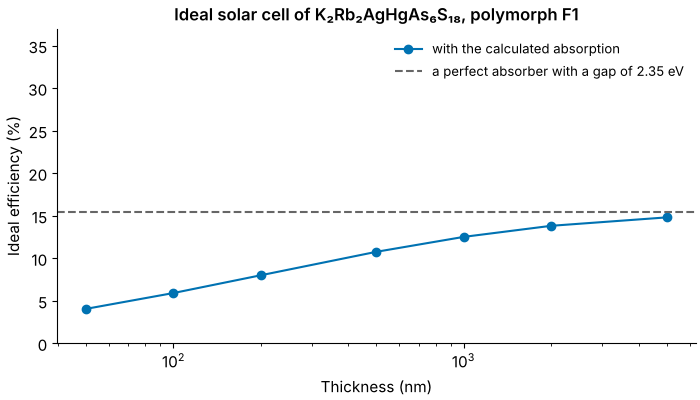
Ordering F1-16 (P1). An ideal solar cell's efficiency against the film's thickness, with two passes of the light and a perfect absorber's dark current.

#### Error bars

Each value was found again from the coarser mesh's spectrum, and with the gap raised by its own error bar. Its error bar is the root of the sum of the two changes' squares. That covers the sampling of the Brillouin zone alone. The last column has each value with r²SCAN+rVV10's own gap, and so shows how much it hangs on the functional. Neither covers excitons, local fields or the lattice's motion.

|  | Finer mesh | Coarser mesh | Gap raised by its error bar | ± | With no shift |
| --- | --- | --- | --- | --- | --- |
| Mean electronic permittivity after the shift | 5.529 | 5.553 | 5.528 | 0.024 | 6.061 |
| Least principal permittivity | 5.343 | 5.377 | 5.343 | 0.034 | 5.841 |
| Greatest principal permittivity | 5.695 | 5.706 | 5.695 | 0.010 | 6.272 |
| Mean index at 589 nm | 2.5436 | 2.5534 | 2.5434 | 0.0098 | – |
| Birefringence at 589 nm without local fields | 0.1191 | 0.1212 | 0.1191 | 0.0021 | – |
| Energy at which absorption first reaches 1 per µm (eV) | 2.575 | 2.513 | 2.575 | 0.062 | 2.027 |
| Absorption 0.5 eV above the least direct gap (1/µm) | 3.66 | 3.69 | 3.66 | 0.03 | 2.84 |
| Absorption 1 eV above the least direct gap (1/µm) | 15.61 | 15.38 | 15.62 | 0.23 | 12.66 |
| Ideal solar efficiency of a 500 nm film (%) | 10.77 | 11.84 | 10.76 | 1.07 | 20.22 |
| Ideal solar efficiency of a 2 µm film (%) | 13.82 | 14.36 | 13.82 | 0.53 | 25.25 |
| Solar limit of a perfect absorber with the same gap (%) | 15.48 | 15.48 | 15.47 | 0.01 | 28.30 |
| Reflectance at 589 nm (%) | 18.97 | 19.11 | 18.97 | 0.14 | 22.80 |

The error bar of HSE06's gaps is the 0.0007 eV between its two meshes, and covers the mesh alone.

### Means over the orderings

The weights are scaled to add to one: 0.803 and 0.197. The spread is the weighted standard deviation, and the error bar is the weighted mean of the orderings' own.

|  | F1-1 (P1) | F1-16 (P1) | Weighted mean | Spread |
| --- | --- | --- | --- | --- |
| Gap in r²SCAN+rVV10 (eV) | 1.79 | 1.74 | 1.78 | 0.02 |
| Least direct gap in r²SCAN+rVV10 (eV) | 1.81 | 1.75 | 1.80 | 0.02 |
| Gap in HSE06 (eV) | 2.41 | 2.35 | 2.40 ± 0.01 | 0.02 |
| Least direct gap after the shift (eV) | 2.42 | 2.36 | 2.41 ± 0.01 | 0.02 |
| Change of the gap by spin–orbit coupling (eV) | -0.01 | -0.01 | -0.01 | 0.00 |
| Gap in HSE06 with r²SCAN's spin–orbit change (eV) | 2.40 | 2.34 | 2.39 ± 0.01 | 0.02 |
| Mean electronic permittivity after the shift | 5.52 | 5.53 | 5.52 ± 0.03 | 0.00 |
| Most that the missing bands could add to it, by the sum rule | 0.38 | 0.38 | 0.38 | 0.00 |
| Least principal permittivity | 5.35 | 5.34 | 5.35 ± 0.04 | 0.00 |
| Greatest principal permittivity | 5.68 | 5.70 | 5.68 ± 0.01 | 0.01 |
| Mean permittivity with no shift | 6.06 | 6.06 | 6.06 | 0.00 |
| Mean index at 589 nm | 2.538 | 2.544 | 2.539 ± 0.010 | 0.002 |
| Birefringence at 589 nm without local fields | 0.108 | 0.119 | 0.110 ± 0.001 | 0.004 |
| Energy at which absorption first reaches 1 per µm (eV) | 2.62 | 2.57 | 2.61 ± 0.05 | 0.02 |
| Absorption 0.5 eV above the least direct gap (1/µm) | 4.2 | 3.7 | 4.1 ± 0.1 | 0.2 |
| Absorption 1 eV above the least direct gap (1/µm) | 18.2 | 15.6 | 17.7 ± 0.1 | 1.0 |
| Exciton's radius in the hydrogen model (Å) | 1.8 | 1.6 | 1.8 | 0.1 |
| Ideal solar efficiency of a 500 nm film (%) | 10.0 | 10.8 | 10.1 ± 1.1 | 0.3 |
| Ideal solar efficiency of a 2 µm film (%) | 12.9 | 13.8 | 13.1 ± 0.6 | 0.4 |
| Solar limit of a perfect absorber with the same gap (%) | 14.3 | 15.5 | 14.6 ± 0.1 | 0.5 |
| Reflectance at 589 nm (%) | 18.9 | 19.0 | 18.9 ± 0.1 | 0.0 |

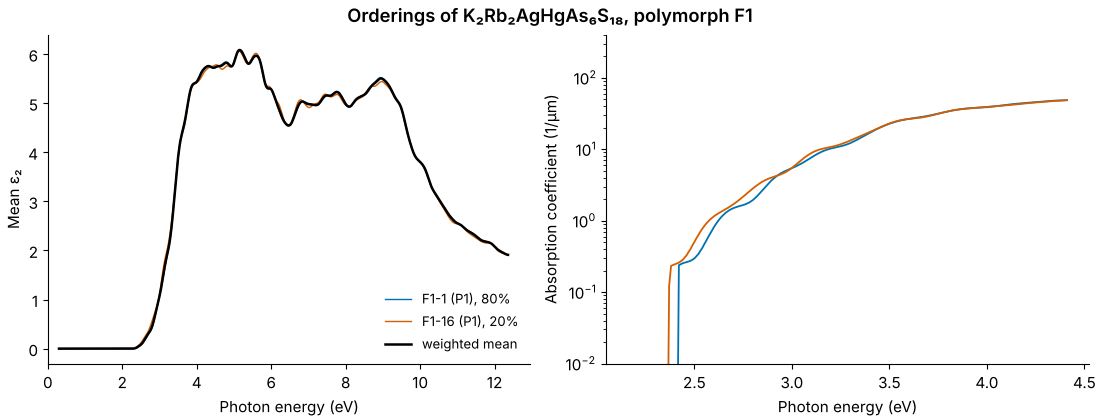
The mean ε₂ of each ordering, with the weight that it stands for at 300 K, and their weighted mean, smoothed by 0.05 eV (left), and each one's absorption near its edge (right). Any shift is each ordering's own.

### Limits

The shift rests on HSE06. Another hybrid can give another gap, which the error bars don't cover.

The exciton's radius is too small for the hydrogen model, so its binding is only a rough size.

Local fields differ between the axes, so they can change the birefringence by far more than its error bar here. A self-consistent response to a field includes them, and this spectrum doesn't.

Gaussians at a few k-points give the absorption just above the edge as separate bumps, and what they spill under the least direct gap is cut from ε₂ but kept in ε₁. So the onset and any thin film's efficiency are rough.

Further known sources of error: the limited number of empty bands.

## The gap against temperature of K2Rb2AgHgAs6S18 in polymorph F1

Structure: F1-1 (P1), 60 atoms, which stands for 80% of the polymorph's weight at 300 K; these results are for that ordering alone

Atoms move even at 0 K, and that moves the band edges. The shift is found here by freezing the motion. In a supercell every phonon is given its root mean square amplitude at a temperature, with a random sign, and DFT gives the levels of that one arrangement. Each pattern of signs is calculated forward and reversed, which cancels every term that is odd in the displacements, and several patterns show how much is left of the cross terms between modes. The same signs serve at every temperature. Freezing the atoms is sound between levels that lie far more than a phonon's energy apart, and is rough for closer ones.

The levels are from VASP with r²SCAN+rVV10 at a cutoff of 500 eV. The density is summed at the one wave vector (¼, ¼, ¼) of the supercell, which can split degenerate levels a little, and the wave vectors of the band edges are added with no weight. The weighted point alone sets the Fermi level, so the occupations that VASP prints at the others mean nothing, and the edges are found by counting bands. Only differences from the same supercell at rest are used. A single edge's shift is measured from the cell's mean electrostatic potential, and only the gap's is free of that reference.

### The supercells and their phonons

A displaced supercell samples only the phonons whose waves fit it, so it should be wide in every direction. Among the multiples of the cell of its size, the roundest was taken. There is no smaller one to check it against.

| Supercell | Atoms | Rows, in the cell's vectors | Lengths (Å) | Volume (Å³) |
| --- | --- | --- | --- | --- |
| Main | 60 | 1 0 0; 0 1 0; 0 0 1 | 7.16, 14.94, 15.33 | 1602 |

The phonons come from PET-MAD, a potential learned from r²SCAN, which is the one meant here unless another is named, by displacements of 0.02 Å at DFT's lattice. Its atoms were first relaxed, and moved by at most 0.145 Å. The modes are then laid on DFT's own positions. All of that took 83 s of wall time on 16 virtual x86-64 CPUs (AMD EPYC), loading included. The main supercell has 177 modes besides the translations, all real. Their frequencies in THz are:

```
0.54 0.65 0.69 0.72 0.75 0.80 0.86 0.92 0.95 1.00 1.02 1.07 1.08 1.12 1.19 1.24
1.27 1.29 1.32 1.34 1.41 1.42 1.46 1.48 1.52 1.54 1.56 1.60 1.65 1.69 1.73 1.74
1.78 1.80 1.83 1.87 1.92 1.97 1.98 2.03 2.09 2.09 2.11 2.16 2.21 2.25 2.30 2.33
2.38 2.44 2.47 2.48 2.50 2.53 2.58 2.65 2.68 2.77 2.79 2.83 2.87 2.87 2.93 2.96
2.98 3.02 3.08 3.11 3.15 3.17 3.22 3.26 3.27 3.30 3.34 3.38 3.46 3.47 3.53 3.55
3.58 3.59 3.65 3.71 3.81 3.84 3.91 4.01 4.09 4.11 4.29 4.34 4.42 4.46 4.49 4.49
4.56 4.72 4.81 4.83 4.85 4.88 5.02 5.04 5.12 5.14 5.18 5.30 5.49 5.62 5.66 5.73
5.86 5.89 6.11 6.24 6.32 6.33 6.37 6.49 6.55 6.57 7.07 7.25 7.35 7.39 8.04 8.63
8.64 8.78 8.79 8.86 8.91 9.07 9.17 9.29 9.38 9.54 9.63 9.71 9.72 9.79 9.79 9.88
9.92 9.96 10.06 10.08 10.15 10.21 10.29 10.38 10.40 10.62 11.63 11.66 11.71 11.76 11.85 12.15
12.19 12.36 12.84 12.87 13.07 13.30 13.45 13.75 13.86 13.89 13.95 13.97 14.01 14.02 14.04 14.10
14.22
```

A mode of angular frequency ω has the mean square amplitude σ² = (ħ/2ω) coth(ħω/2kT), in coordinates weighted by the square root of the mass. Summed over the modes, that gives each element's root mean square displacement along one axis, in pm:

| T (K) | S | K | As | Rb | Ag | Hg |
| --- | --- | --- | --- | --- | --- | --- |
| 0 | 6.3 | 7.0 | 5.0 | 6.3 | 5.4 | 4.4 |
| 75 | 8.8 | 9.4 | 7.6 | 10.8 | 8.9 | 8.0 |
| 150 | 11.6 | 12.6 | 10.4 | 15.0 | 12.3 | 11.2 |
| 300 | 16.1 | 17.5 | 14.5 | 21.1 | 17.2 | 15.8 |
| 600 | 22.6 | 24.7 | 20.4 | 29.8 | 24.3 | 22.3 |

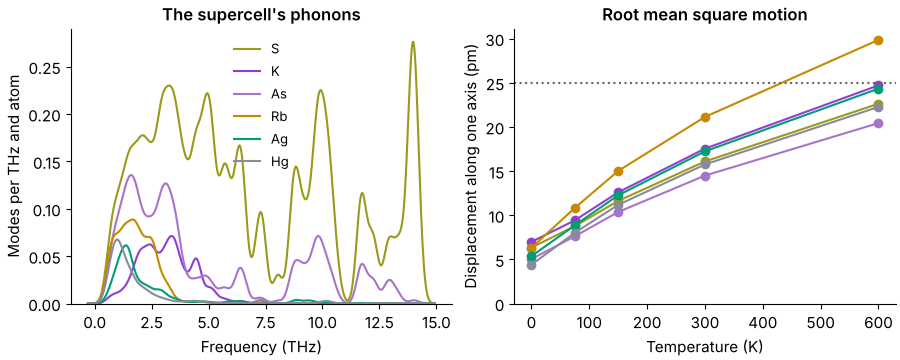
The phonons from which the supercell of 60 atoms is displaced, divided among the elements by their shares of each mode's kinetic energy (left), and each element's harmonic motion (right). Temperatures at which any element passes the dotted line aren't used.

Harmonic motion is taken as a guide only up to 25 pm, and the supercells are displaced as at 0, 150 and 300 K.

### The main supercell, of 60 atoms

At rest its 546 electrons fill 273 bands. VASP's settings, its cycles and its levels round the gap were:

```
ENCUT = 500
EDIFF = 1.8e-05
NBANDS = 327
ISMEAR = 0
SIGMA = 0.02
METAGGA = R2SCAN
LUSE_VDW = True
BPARAM = 11.95
CPARAM = 0.0093
ISYM = -1
```

```
       N       E                     dE             d eps       ncg     rms          rms(c)
DAV:   1    -0.711509437167E+03   -0.71151E+03   -0.19441E+01  2880   0.283E+01    0.717E+00
DAV:   2    -0.710929059011E+03    0.58038E+00   -0.55103E+00  3015   0.140E+01    0.187E+01
DAV:   3    -0.710948700513E+03   -0.19642E-01   -0.83249E-01  3180   0.209E+00    0.155E+01
DAV:   4    -0.710957347455E+03   -0.86469E-02   -0.10166E-01  3585   0.145E+00    0.453E+00
DAV:   5    -0.710846450026E+03    0.11090E+00   -0.36394E-01  3045   0.562E+00    0.339E+00
DAV:   6    -0.710875643965E+03   -0.29194E-01   -0.33306E-01  2940   0.121E+00    0.284E+00
DAV:   7    -0.710869000198E+03    0.66438E-02   -0.35985E-02  3315   0.130E+00    0.193E+00
DAV:   8    -0.710870905168E+03   -0.19050E-02   -0.88963E-03  3255   0.424E-01    0.123E+00
DAV:   9    -0.710869694720E+03    0.12104E-02   -0.11953E-03  3090   0.262E-01    0.506E-01
DAV:  10    -0.710869226644E+03    0.46808E-03   -0.18073E-03  3165   0.139E-01    0.336E-01
DAV:  11    -0.710869101541E+03    0.12510E-03   -0.54180E-04  3285   0.837E-02    0.211E-01
DAV:  12    -0.710869018908E+03    0.82633E-04   -0.11932E-04  2010   0.643E-02    0.177E-01
DAV:  13    -0.710868868907E+03    0.15000E-03   -0.45153E-04  2655   0.170E-01    0.405E-02
DAV:  14    -0.710868911686E+03   -0.42779E-04   -0.37823E-04  2115   0.361E-02    0.289E-02
DAV:  15    -0.710868912998E+03   -0.13121E-05   -0.82305E-06  1140   0.146E-02
   1 F= -.71086891E+03 E0= -.71086891E+03  d E =-.737992E-33
```

```
 k-point     2 :       0.0000   -0.5000   -0.5000
  band No.  band energies     occupation
    268       1.8781      2.00000
    269       1.9260      2.00000
    270       1.9816      2.00000
    271       1.9995      2.00000
    272       2.1490      2.00000
    273       2.2576      2.00000
    274       4.0645      0.00000
    275       4.3392      0.00000
    276       4.4147      0.00000
    277       4.5614      0.00000
    278       4.6221      0.00000
    279       4.7591      0.00000
 k-point     3 :       0.0000    0.0000    0.0000
  band No.  band energies     occupation
    268       1.8934      2.00000
    269       1.9547      2.00000
    270       2.0003      2.00000
    271       2.0164      2.00000
    272       2.1083      2.00000
    273       2.2275      2.00000
    274       4.0536      0.00000
    275       4.2542      0.00000
    276       4.4243      0.00000
    277       4.5926      0.00000
    278       4.6807      0.00000
    279       4.6941      0.00000
```

In the supercell's zone the valence edge lies at (0, −0.5, −0.5), and the conduction edge at Γ. The gap at rest is 4.0536 − 2.2576 = 1.7960 eV, the energy is −710.8689 eV, and the root mean square force 0.025 eV/Å.

Vibrations mix levels that are closer than a phonon's energy, which here reaches 59 meV. So each edge is followed as the mean of a group of levels, cut off at the widest spacing that starts within 59 meV of the edge and ends beyond 35 meV. That is one level for the valence edge, at 2.2576 eV, and one level for the conduction edge, at 4.0536 eV. Their separation at rest is 1.7960 eV, and its change is taken as the gap's shift.

#### Main supercell at 0 K

Pattern 1, forward: 27 cycles, energy −709.8520 eV, root mean square force 0.414 eV/Å.

```
 k-point     2 :       0.0000   -0.5000   -0.5000
  band No.  band energies     occupation
    268       1.8874      2.00000
    269       1.9021      2.00000
    270       1.9528      2.00000
    271       2.0005      2.00000
    272       2.1209      2.00000
    273       2.2864      2.00000
    274       3.9964      0.00000
    275       4.2653      0.00000
    276       4.3567      0.00000
    277       4.4034      0.00000
    278       4.5378      0.00000
    279       4.6202      0.00000
 k-point     3 :       0.0000    0.0000    0.0000
  band No.  band energies     occupation
    268       1.9330      2.00000
    269       1.9608      2.00000
    270       2.0001      2.00000
    271       2.0059      2.00000
    272       2.0765      2.00000
    273       2.2294      2.00000
    274       3.9600      0.00000
    275       4.2272      0.00000
    276       4.3323      0.00000
    277       4.4602      0.00000
    278       4.5502      0.00000
    279       4.6439      0.00000
```

Pattern 1, reversed: 15 cycles, energy −709.8249 eV, root mean square force 0.415 eV/Å.

```
 k-point     2 :       0.0000   -0.5000   -0.5000
  band No.  band energies     occupation
    268       1.9195      2.00000
    269       1.9961      2.00000
    270       2.0198      2.00000
    271       2.0700      2.00000
    272       2.1833      2.00000
    273       2.2532      2.00000
    274       4.0534      0.00000
    275       4.3064      0.00000
    276       4.4423      0.00000
    277       4.5726      0.00000
    278       4.5945      0.00000
    279       4.6391      0.00000
 k-point     3 :       0.0000    0.0000    0.0000
  band No.  band energies     occupation
    268       1.9227      2.00000
    269       2.0012      2.00000
    270       2.0558      2.00000
    271       2.0819      2.00000
    272       2.1523      2.00000
    273       2.2337      2.00000
    274       4.0957      0.00000
    275       4.2020      0.00000
    276       4.3922      0.00000
    277       4.5291      0.00000
    278       4.5548      0.00000
    279       4.6888      0.00000
```

Pattern 2, forward: 14 cycles, energy −709.7936 eV, root mean square force 0.431 eV/Å.

```
 k-point     2 :       0.0000   -0.5000   -0.5000
  band No.  band energies     occupation
    268       1.8627      2.00000
    269       1.9231      2.00000
    270       1.9605      2.00000
    271       2.0786      2.00000
    272       2.1270      2.00000
    273       2.2303      2.00000
    274       4.0171      0.00000
    275       4.2659      0.00000
    276       4.3961      0.00000
    277       4.4515      0.00000
    278       4.5537      0.00000
    279       4.6858      0.00000
 k-point     3 :       0.0000    0.0000    0.0000
  band No.  band energies     occupation
    268       1.8663      2.00000
    269       1.9283      2.00000
    270       1.9837      2.00000
    271       2.0619      2.00000
    272       2.0919      2.00000
    273       2.2202      2.00000
    274       4.0181      0.00000
    275       4.2254      0.00000
    276       4.3680      0.00000
    277       4.4453      0.00000
    278       4.5704      0.00000
    279       4.6313      0.00000
```

Pattern 2, reversed: 13 cycles, energy −709.8118 eV, root mean square force 0.432 eV/Å.

```
 k-point     2 :       0.0000   -0.5000   -0.5000
  band No.  band energies     occupation
    268       1.8620      2.00000
    269       2.0092      2.00000
    270       2.0556      2.00000
    271       2.0944      2.00000
    272       2.1689      2.00000
    273       2.3320      2.00000
    274       4.0454      0.00000
    275       4.2180      0.00000
    276       4.3899      0.00000
    277       4.5156      0.00000
    278       4.6064      0.00000
    279       4.6743      0.00000
 k-point     3 :       0.0000    0.0000    0.0000
  band No.  band energies     occupation
    268       1.9140      2.00000
    269       2.0469      2.00000
    270       2.0493      2.00000
    271       2.1123      2.00000
    272       2.1633      2.00000
    273       2.2836      2.00000
    274       3.9864      0.00000
    275       4.2428      0.00000
    276       4.3367      0.00000
    277       4.5361      0.00000
    278       4.6160      0.00000
    279       4.6691      0.00000
```

Pattern 3, forward: 14 cycles, energy −709.8141 eV, root mean square force 0.440 eV/Å.

```
 k-point     2 :       0.0000   -0.5000   -0.5000
  band No.  band energies     occupation
    268       1.8656      2.00000
    269       1.9155      2.00000
    270       1.9648      2.00000
    271       2.0154      2.00000
    272       2.1421      2.00000
    273       2.2146      2.00000
    274       4.1514      0.00000
    275       4.3651      0.00000
    276       4.4760      0.00000
    277       4.5472      0.00000
    278       4.6343      0.00000
    279       4.6502      0.00000
 k-point     3 :       0.0000    0.0000    0.0000
  band No.  band energies     occupation
    268       1.8993      2.00000
    269       1.9180      2.00000
    270       1.9879      2.00000
    271       2.0209      2.00000
    272       2.0641      2.00000
    273       2.2018      2.00000
    274       4.1531      0.00000
    275       4.2756      0.00000
    276       4.4267      0.00000
    277       4.4862      0.00000
    278       4.5886      0.00000
    279       4.6981      0.00000
```

Pattern 3, reversed: 17 cycles, energy −709.8475 eV, root mean square force 0.401 eV/Å.

```
 k-point     2 :       0.0000   -0.5000   -0.5000
  band No.  band energies     occupation
    268       1.9039      2.00000
    269       1.9510      2.00000
    270       1.9752      2.00000
    271       2.0654      2.00000
    272       2.2120      2.00000
    273       2.3131      2.00000
    274       3.9296      0.00000
    275       4.1554      0.00000
    276       4.2504      0.00000
    277       4.4325      0.00000
    278       4.5212      0.00000
    279       4.6060      0.00000
 k-point     3 :       0.0000    0.0000    0.0000
  band No.  band energies     occupation
    268       1.9226      2.00000
    269       1.9840      2.00000
    270       2.0099      2.00000
    271       2.0635      2.00000
    272       2.2062      2.00000
    273       2.2956      2.00000
    274       3.8912      0.00000
    275       4.1411      0.00000
    276       4.2843      0.00000
    277       4.4906      0.00000
    278       4.5504      0.00000
    279       4.5906      0.00000
```

| Pattern | Separation, forward (eV) | Reversed (eV) | Their mean (eV) | Less that at rest (meV) | Valence edge's shift (meV) | Conduction edge's shift (meV) |
| --- | --- | --- | --- | --- | --- | --- |
| 1 | 1.6736 | 1.8425 | 1.7580 | −38.0 | +12.2 | −25.8 |
| 2 | 1.7878 | 1.6544 | 1.7211 | −74.9 | +23.6 | −51.4 |
| 3 | 1.9385 | 1.5781 | 1.7583 | −37.7 | +6.2 | −31.5 |

The mean shift of the gap is −50.2 meV, with a standard error of 12.4 meV over the 3 patterns.

#### Main supercell at 150 K

Pattern 1, forward: 16 cycles, energy −709.3138 eV, root mean square force 0.434 eV/Å.

```
 k-point     2 :       0.0000   -0.5000   -0.5000
  band No.  band energies     occupation
    268       1.8861      2.00000
    269       1.9294      2.00000
    270       1.9660      2.00000
    271       2.0475      2.00000
    272       2.1243      2.00000
    273       2.3055      2.00000
    274       3.9830      0.00000
    275       4.2258      0.00000
    276       4.3018      0.00000
    277       4.3545      0.00000
    278       4.5142      0.00000
    279       4.5788      0.00000
 k-point     3 :       0.0000    0.0000    0.0000
  band No.  band energies     occupation
    268       1.9555      2.00000
    269       1.9654      2.00000
    270       2.0234      2.00000
    271       2.0428      2.00000
    272       2.0810      2.00000
    273       2.2473      2.00000
    274       3.9369      0.00000
    275       4.1889      0.00000
    276       4.3008      0.00000
    277       4.4087      0.00000
    278       4.4906      0.00000
    279       4.6009      0.00000
```

Pattern 1, reversed: 14 cycles, energy −709.2303 eV, root mean square force 0.434 eV/Å.

```
 k-point     2 :       0.0000   -0.5000   -0.5000
  band No.  band energies     occupation
    268       1.9302      2.00000
    269       1.9811      2.00000
    270       2.0063      2.00000
    271       2.0948      2.00000
    272       2.1709      2.00000
    273       2.2471      2.00000
    274       4.0467      0.00000
    275       4.3139      0.00000
    276       4.4267      0.00000
    277       4.5489      0.00000
    278       4.5796      0.00000
    279       4.6279      0.00000
 k-point     3 :       0.0000    0.0000    0.0000
  band No.  band energies     occupation
    268       1.9417      2.00000
    269       1.9942      2.00000
    270       2.0585      2.00000
    271       2.0790      2.00000
    272       2.1643      2.00000
    273       2.2228      2.00000
    274       4.1008      0.00000
    275       4.2188      0.00000
    276       4.3717      0.00000
    277       4.4658      0.00000
    278       4.5409      0.00000
    279       4.6587      0.00000
```

Pattern 2, forward: 14 cycles, energy −709.1851 eV, root mean square force 0.450 eV/Å.

```
 k-point     2 :       0.0000   -0.5000   -0.5000
  band No.  band energies     occupation
    268       1.8793      2.00000
    269       1.9044      2.00000
    270       1.9571      2.00000
    271       2.0926      2.00000
    272       2.1223      2.00000
    273       2.2218      2.00000
    274       4.0301      0.00000
    275       4.2094      0.00000
    276       4.3335      0.00000
    277       4.4268      0.00000
    278       4.5756      0.00000
    279       4.6528      0.00000
 k-point     3 :       0.0000    0.0000    0.0000
  band No.  band energies     occupation
    268       1.8409      2.00000
    269       1.9437      2.00000
    270       1.9756      2.00000
    271       2.0594      2.00000
    272       2.1087      2.00000
    273       2.2208      2.00000
    274       4.0306      0.00000
    275       4.2076      0.00000
    276       4.3385      0.00000
    277       4.3882      0.00000
    278       4.5315      0.00000
    279       4.6127      0.00000
```

Pattern 2, reversed: 16 cycles, energy −709.2335 eV, root mean square force 0.458 eV/Å.

```
 k-point     2 :       0.0000   -0.5000   -0.5000
  band No.  band energies     occupation
    268       1.8750      2.00000
    269       2.0032      2.00000
    270       2.0985      2.00000
    271       2.1188      2.00000
    272       2.1640      2.00000
    273       2.3585      2.00000
    274       3.9707      0.00000
    275       4.1320      0.00000
    276       4.3866      0.00000
    277       4.4467      0.00000
    278       4.5829      0.00000
    279       4.6456      0.00000
 k-point     3 :       0.0000    0.0000    0.0000
  band No.  band energies     occupation
    268       1.9275      2.00000
    269       2.0210      2.00000
    270       2.0661      2.00000
    271       2.1371      2.00000
    272       2.1817      2.00000
    273       2.3098      2.00000
    274       3.8906      0.00000
    275       4.1902      0.00000
    276       4.2985      0.00000
    277       4.5035      0.00000
    278       4.5558      0.00000
    279       4.5987      0.00000
```

Pattern 3, forward: 16 cycles, energy −709.2146 eV, root mean square force 0.449 eV/Å.

```
 k-point     2 :       0.0000   -0.5000   -0.5000
  band No.  band energies     occupation
    268       1.8732      2.00000
    269       1.9190      2.00000
    270       1.9588      2.00000
    271       2.0069      2.00000
    272       2.1293      2.00000
    273       2.2107      2.00000
    274       4.1417      0.00000
    275       4.3413      0.00000
    276       4.4725      0.00000
    277       4.5267      0.00000
    278       4.6094      0.00000
    279       4.6554      0.00000
 k-point     3 :       0.0000    0.0000    0.0000
  band No.  band energies     occupation
    268       1.8988      2.00000
    269       1.9461      2.00000
    270       1.9689      2.00000
    271       2.0151      2.00000
    272       2.0431      2.00000
    273       2.2061      2.00000
    274       4.1355      0.00000
    275       4.2564      0.00000
    276       4.4129      0.00000
    277       4.4415      0.00000
    278       4.5838      0.00000
    279       4.6748      0.00000
```

Pattern 3, reversed: 13 cycles, energy −709.2564 eV, root mean square force 0.431 eV/Å.

```
 k-point     2 :       0.0000   -0.5000   -0.5000
  band No.  band energies     occupation
    268       1.9200      2.00000
    269       1.9457      2.00000
    270       1.9719      2.00000
    271       2.0651      2.00000
    272       2.2497      2.00000
    273       2.3477      2.00000
    274       3.8788      0.00000
    275       4.1155      0.00000
    276       4.2205      0.00000
    277       4.4157      0.00000
    278       4.4754      0.00000
    279       4.5484      0.00000
 k-point     3 :       0.0000    0.0000    0.0000
  band No.  band energies     occupation
    268       1.9232      2.00000
    269       1.9799      2.00000
    270       2.0244      2.00000
    271       2.0669      2.00000
    272       2.2557      2.00000
    273       2.3314      2.00000
    274       3.8515      0.00000
    275       4.1170      0.00000
    276       4.2546      0.00000
    277       4.4236      0.00000
    278       4.5048      0.00000
    279       4.5297      0.00000
```

| Pattern | Separation, forward (eV) | Reversed (eV) | Their mean (eV) | Less that at rest (meV) | Valence edge's shift (meV) | Conduction edge's shift (meV) |
| --- | --- | --- | --- | --- | --- | --- |
| 1 | 1.6314 | 1.8537 | 1.7425 | −53.5 | +18.7 | −34.8 |
| 2 | 1.8088 | 1.5321 | 1.6704 | −125.6 | +32.5 | −93.0 |
| 3 | 1.9248 | 1.5038 | 1.7143 | −81.7 | +21.6 | −60.1 |

The mean shift of the gap is −86.9 meV, with a standard error of 21.0 meV over the 3 patterns.

#### Main supercell at 300 K

Pattern 1, forward: 14 cycles, energy −708.2910 eV, root mean square force 0.511 eV/Å.

```
 k-point     2 :       0.0000   -0.5000   -0.5000
  band No.  band energies     occupation
    268       1.8840      2.00000
    269       1.9656      2.00000
    270       1.9968      2.00000
    271       2.0831      2.00000
    272       2.1288      2.00000
    273       2.3340      2.00000
    274       3.9444      0.00000
    275       4.1715      0.00000
    276       4.2383      0.00000
    277       4.2841      0.00000
    278       4.4566      0.00000
    279       4.5028      0.00000
 k-point     3 :       0.0000    0.0000    0.0000
  band No.  band energies     occupation
    268       1.9520      2.00000
    269       2.0024      2.00000
    270       2.0471      2.00000
    271       2.0785      2.00000
    272       2.0908      2.00000
    273       2.2733      2.00000
    274       3.8934      0.00000
    275       4.1398      0.00000
    276       4.2396      0.00000
    277       4.3235      0.00000
    278       4.4186      0.00000
    279       4.5440      0.00000
```

Pattern 1, reversed: 17 cycles, energy −708.0895 eV, root mean square force 0.519 eV/Å.

```
 k-point     2 :       0.0000   -0.5000   -0.5000
  band No.  band energies     occupation
    268       1.9367      2.00000
    269       1.9845      2.00000
    270       2.0222      2.00000
    271       2.1165      2.00000
    272       2.1821      2.00000
    273       2.2445      2.00000
    274       4.0192      0.00000
    275       4.2829      0.00000
    276       4.3528      0.00000
    277       4.4940      0.00000
    278       4.5638      0.00000
    279       4.5881      0.00000
 k-point     3 :       0.0000    0.0000    0.0000
  band No.  band energies     occupation
    268       1.9467      2.00000
    269       2.0175      2.00000
    270       2.0649      2.00000
    271       2.0955      2.00000
    272       2.1899      2.00000
    273       2.2198      2.00000
    274       4.0899      0.00000
    275       4.2057      0.00000
    276       4.2880      0.00000
    277       4.4115      0.00000
    278       4.4865      0.00000
    279       4.5660      0.00000
```

Pattern 2, forward: 18 cycles, energy −708.0285 eV, root mean square force 0.529 eV/Å.

```
 k-point     2 :       0.0000   -0.5000   -0.5000
  band No.  band energies     occupation
    268       1.8773      2.00000
    269       1.9336      2.00000
    270       1.9740      2.00000
    271       2.0987      2.00000
    272       2.1471      2.00000
    273       2.2150      2.00000
    274       3.9976      0.00000
    275       4.1281      0.00000
    276       4.2388      0.00000
    277       4.3914      0.00000
    278       4.5644      0.00000
    279       4.5964      0.00000
 k-point     3 :       0.0000    0.0000    0.0000
  band No.  band energies     occupation
    268       1.8470      2.00000
    269       1.9694      2.00000
    270       1.9805      2.00000
    271       2.0542      2.00000
    272       2.1468      2.00000
    273       2.2206      2.00000
    274       3.9959      0.00000
    275       4.1623      0.00000
    276       4.2587      0.00000
    277       4.3242      0.00000
    278       4.4958      0.00000
    279       4.5539      0.00000
```

Pattern 2, reversed: 13 cycles, energy −708.0968 eV, root mean square force 0.546 eV/Å.

```
 k-point     2 :       0.0000   -0.5000   -0.5000
  band No.  band energies     occupation
    268       1.8898      2.00000
    269       2.0089      2.00000
    270       2.1240      2.00000
    271       2.1449      2.00000
    272       2.2013      2.00000
    273       2.3933      2.00000
    274       3.8868      0.00000
    275       4.0477      0.00000
    276       4.3017      0.00000
    277       4.3668      0.00000
    278       4.5418      0.00000
    279       4.5848      0.00000
 k-point     3 :       0.0000    0.0000    0.0000
  band No.  band energies     occupation
    268       1.9401      2.00000
    269       2.0113      2.00000
    270       2.0855      2.00000
    271       2.1714      2.00000
    272       2.2212      2.00000
    273       2.3509      2.00000
    274       3.8059      0.00000
    275       4.1052      0.00000
    276       4.2360      0.00000
    277       4.3998      0.00000
    278       4.4784      0.00000
    279       4.5379      0.00000
```

Pattern 3, forward: 16 cycles, energy −708.0289 eV, root mean square force 0.528 eV/Å.

```
 k-point     2 :       0.0000   -0.5000   -0.5000
  band No.  band energies     occupation
    268       1.8909      2.00000
    269       1.9409      2.00000
    270       1.9639      2.00000
    271       2.0160      2.00000
    272       2.1116      2.00000
    273       2.2285      2.00000
    274       4.1104      0.00000
    275       4.2992      0.00000
    276       4.4245      0.00000
    277       4.4812      0.00000
    278       4.5298      0.00000
    279       4.6260      0.00000
 k-point     3 :       0.0000    0.0000    0.0000
  band No.  band energies     occupation
    268       1.9095      2.00000
    269       1.9496      2.00000
    270       1.9819      2.00000
    271       2.0138      2.00000
    272       2.0502      2.00000
    273       2.2206      2.00000
    274       4.1013      0.00000
    275       4.2267      0.00000
    276       4.3450      0.00000
    277       4.3976      0.00000
    278       4.5440      0.00000
    279       4.6355      0.00000
```

Pattern 3, reversed: 14 cycles, energy −708.1648 eV, root mean square force 0.510 eV/Å.

```
 k-point     2 :       0.0000   -0.5000   -0.5000
  band No.  band energies     occupation
    268       1.9298      2.00000
    269       1.9441      2.00000
    270       1.9759      2.00000
    271       2.0715      2.00000
    272       2.2948      2.00000
    273       2.3837      2.00000
    274       3.8153      0.00000
    275       4.0280      0.00000
    276       4.1765      0.00000
    277       4.3518      0.00000
    278       4.4021      0.00000
    279       4.4607      0.00000
 k-point     3 :       0.0000    0.0000    0.0000
  band No.  band energies     occupation
    268       1.9294      2.00000
    269       1.9631      2.00000
    270       2.0421      2.00000
    271       2.0849      2.00000
    272       2.3093      2.00000
    273       2.3773      2.00000
    274       3.7865      0.00000
    275       4.0638      0.00000
    276       4.1938      0.00000
    277       4.3179      0.00000
    278       4.4425      0.00000
    279       4.4545      0.00000
```

| Pattern | Separation, forward (eV) | Reversed (eV) | Their mean (eV) | Less that at rest (meV) | Valence edge's shift (meV) | Conduction edge's shift (meV) |
| --- | --- | --- | --- | --- | --- | --- |
| 1 | 1.5594 | 1.8454 | 1.7024 | −93.6 | +31.6 | −62.0 |
| 2 | 1.7809 | 1.4126 | 1.5967 | −199.3 | +46.5 | −152.7 |
| 3 | 1.8728 | 1.4028 | 1.6378 | −158.2 | +48.5 | −109.7 |

The mean shift of the gap is −150.4 meV, with a standard error of 30.8 meV over the 3 patterns.

### Wider groups of levels

Displacements also make the edge's levels repel those a little further out. That narrows the gap in the real crystal too, but a supercell holds only a few of those levels, and one that happens to lie close can push far too hard. In a flat band the outermost level is also just that of the site which the displacements favour most. The mean of a wider group, cut off at the widest spacing between 0.15 and 0.35 eV from the edge, has none of these effects among its own levels, real or not, though it keeps those with deeper ones, and may take in other bands that move differently. Its difference from the edge's own shift is counted as an error. In the main supercell the wide groups have 2 and 1 of the valence and conduction levels, whose means lie 1.8503 eV apart at rest.

| Supercell | T (K) | Pattern | Separation, forward (eV) | Reversed (eV) | Their mean less that at rest (meV) |
| --- | --- | --- | --- | --- | --- |
| Main | 0 | 1 | 1.7564 | 1.8774 | −33.4 |
| Main | 0 | 2 | 1.8394 | 1.7360 | −62.6 |
| Main | 0 | 3 | 1.9748 | 1.6286 | −48.6 |
| Main | 150 | 1 | 1.7220 | 1.8918 | −43.4 |
| Main | 150 | 2 | 1.8585 | 1.6294 | −106.4 |
| Main | 150 | 3 | 1.9655 | 1.5528 | −91.2 |
| Main | 300 | 1 | 1.6620 | 1.8766 | −81.0 |
| Main | 300 | 2 | 1.8148 | 1.5086 | −188.6 |
| Main | 300 | 3 | 1.9313 | 1.4473 | −161.0 |

### The amplitudes against DFT's forces

The displaced supercells also test the amplitudes. DFT's forces F do the work W = −F·u against the displacements u, which for harmonic motion is twice the energy E above rest. So 2E − W/2 is the quadratic part of DFT's energy, which should equal the potential's harmonic energy, and W/2 − E is the quartic part.

| T (K) | Pattern | Potential's harmonic energy (eV) | E, mean of the pair (eV) | W, mean of the pair (eV) | Quadratic part (eV) | Quartic part (eV) |
| --- | --- | --- | --- | --- | --- | --- |
| 0 | 1 | 1.006 | 1.030 | 2.060 | 1.031 | 0.000 |
| 0 | 2 | 1.006 | 1.066 | 2.133 | 1.066 | 0.000 |
| 0 | 3 | 1.006 | 1.038 | 2.077 | 1.038 | 0.000 |
| 150 | 1 | 1.529 | 1.597 | 3.227 | 1.580 | 0.017 |
| 150 | 2 | 1.529 | 1.660 | 3.376 | 1.631 | 0.028 |
| 150 | 3 | 1.529 | 1.633 | 3.327 | 1.603 | 0.030 |
| 300 | 1 | 2.504 | 2.679 | 5.514 | 2.600 | 0.079 |
| 300 | 2 | 2.504 | 2.806 | 5.867 | 2.679 | 0.127 |
| 300 | 3 | 2.504 | 2.772 | 5.834 | 2.627 | 0.145 |

The mean work over twice the potential's mean harmonic energy is r = 1.039 at 0 K, r = 1.083 at 150 K and r = 1.146 at 300 K. A ratio above 1, from either part, means that DFT's own amplitudes would be smaller. Their squares, and with them the shift, go as 1/√r at 0 K and nearer to 1/r when warm.

### Polar waves longer than the supercell

A periodic supercell holds no wave longer than itself, and so misses the long-range field of those longitudinal optical phonons, which binds a free electron and a free hole. That part is added by Fröhlich's model, to lowest order, over a sphere of wave vectors with the volume of the supercell's zone. Its radius is q = (6π²/1602)^(1/3) = 0.3331 Å⁻¹. A phonon of energy ħω and strength s moves an edge of mass m into the gap by s (e²k/π) [(n + 1) arctan(q/k) + (n/2) ln|(q − k)/(q + k)|], where k = √(2mω/ħ), n is its Bose occupation and e² = 14.400 eV Å. The second term, for absorption, works against the first, so this part need not grow on warming. Its singularity at q = k is rounded off over a tenth of k.

The phonons and strengths are the poles of the inverse of the direction-averaged permittivity, from this structure's Born charges, modes at Γ and electronic permittivity, ε∞ = 5.018. Those three are taken from the calculation of the permittivity and Born charges, by perturbation theory and finite displacements. The strengths add up to 0.0828, which is 1/ε∞ less the inverse of the static permittivity. The bands' curvatures are second differences of VASP's r²SCAN levels in the relaxed structure, at each edge and 0.05 Å⁻¹ to either side of it:

| Inverse mass (1/mₑ) | Along x | Along y | Along z |
| --- | --- | --- | --- |
| Holes | 0.105 | 0.304 | 0.105 |
| Electrons | 0.934 | 0.231 | 0.210 |

The masses are the inverses of these. The formula is averaged over 400 directions d, along each of which the inverse mass is the sum of d²/m over x, y and z.

| Phonon (meV) | Strength s | Hole at 0 K (meV) | Electron at 0 K (meV) | Hole at 150 K (meV) | Electron at 150 K (meV) | Hole at 300 K (meV) | Electron at 300 K (meV) |
| --- | --- | --- | --- | --- | --- | --- | --- |
| 2.28 | 0.0021 | 0.8 | 0.5 | 4.5 | 3.1 | 8.5 | 5.9 |
| 2.82 | 0.0013 | 0.6 | 0.4 | 2.5 | 1.8 | 4.7 | 3.3 |
| 3.00 | 0.0012 | 0.5 | 0.4 | 2.3 | 1.6 | 4.3 | 3.1 |
| 3.09 | 0.0003 | 0.1 | 0.1 | 0.5 | 0.4 | 0.9 | 0.7 |
| 3.28 | 0.0008 | 0.4 | 0.2 | 1.4 | 1.0 | 2.7 | 1.9 |
| 3.59 | 0.0012 | 0.6 | 0.4 | 2.1 | 1.5 | 3.8 | 2.8 |
| 3.70 | 0.0011 | 0.5 | 0.4 | 1.8 | 1.3 | 3.3 | 2.4 |
| 3.83 | 0.0016 | 0.8 | 0.5 | 2.7 | 1.9 | 4.9 | 3.5 |
| 3.93 | 0.0006 | 0.3 | 0.2 | 0.9 | 0.7 | 1.7 | 1.2 |
| 4.06 | 0.0014 | 0.7 | 0.5 | 2.2 | 1.6 | 4.0 | 2.9 |
| 4.38 | 0.0002 | 0.1 | 0.1 | 0.4 | 0.3 | 0.7 | 0.5 |
| 4.48 | 0.0007 | 0.4 | 0.2 | 1.1 | 0.8 | 1.9 | 1.4 |
| 4.57 | 0.0015 | 0.8 | 0.5 | 2.2 | 1.6 | 4.0 | 2.9 |
| 4.80 | 0.0001 | 0.1 | 0.0 | 0.2 | 0.1 | 0.3 | 0.2 |
| 4.93 | 0.0002 | 0.1 | 0.1 | 0.2 | 0.2 | 0.4 | 0.3 |
| 5.14 | 0.0005 | 0.3 | 0.2 | 0.7 | 0.5 | 1.2 | 0.9 |
| 5.20 | 0.0003 | 0.2 | 0.1 | 0.5 | 0.3 | 0.8 | 0.6 |
| 5.27 | 0.0003 | 0.2 | 0.1 | 0.4 | 0.3 | 0.7 | 0.5 |
| 5.37 | 0.0003 | 0.2 | 0.1 | 0.4 | 0.3 | 0.8 | 0.6 |
| 5.55 | 0.0003 | 0.2 | 0.1 | 0.4 | 0.3 | 0.8 | 0.6 |
| 5.69 | 0.0006 | 0.3 | 0.2 | 0.8 | 0.6 | 1.4 | 1.0 |
| 5.97 | 0.0003 | 0.2 | 0.1 | 0.4 | 0.3 | 0.7 | 0.5 |
| 6.02 | 0.0002 | 0.1 | 0.1 | 0.3 | 0.2 | 0.4 | 0.3 |
| 6.16 | 0.0002 | 0.1 | 0.1 | 0.3 | 0.2 | 0.5 | 0.4 |
| 6.28 | 0.0008 | 0.5 | 0.3 | 1.0 | 0.8 | 1.8 | 1.3 |
| 6.36 | 0.0011 | 0.7 | 0.4 | 1.4 | 1.0 | 2.4 | 1.8 |
| 6.45 | 0.0008 | 0.5 | 0.3 | 1.0 | 0.8 | 1.7 | 1.3 |
| 6.67 | 0.0008 | 0.5 | 0.3 | 1.0 | 0.7 | 1.7 | 1.3 |
| 6.74 | 0.0004 | 0.2 | 0.2 | 0.5 | 0.3 | 0.8 | 0.6 |
| 6.85 | 0.0011 | 0.7 | 0.5 | 1.3 | 1.0 | 2.2 | 1.7 |
| 7.19 | 0.0001 | 0.1 | 0.0 | 0.1 | 0.1 | 0.2 | 0.2 |
| 7.32 | 0.0004 | 0.2 | 0.2 | 0.5 | 0.4 | 0.8 | 0.6 |
| 7.42 | 0.0014 | 0.9 | 0.6 | 1.7 | 1.3 | 2.8 | 2.2 |
| 7.50 | 0.0003 | 0.2 | 0.1 | 0.3 | 0.2 | 0.5 | 0.4 |
| 7.56 | 0.0014 | 0.9 | 0.6 | 1.7 | 1.3 | 2.8 | 2.1 |
| 7.80 | 0.0013 | 0.8 | 0.6 | 1.5 | 1.1 | 2.4 | 1.9 |
| 7.96 | 0.0014 | 0.9 | 0.6 | 1.6 | 1.2 | 2.6 | 2.0 |
| 8.14 | 0.0001 | 0.1 | 0.1 | 0.2 | 0.1 | 0.3 | 0.2 |
| 8.35 | 0.0016 | 1.0 | 0.7 | 1.8 | 1.4 | 2.9 | 2.3 |
| 8.76 | 0.0002 | 0.1 | 0.1 | 0.2 | 0.2 | 0.4 | 0.3 |
| 8.81 | 0.0005 | 0.4 | 0.3 | 0.6 | 0.5 | 1.0 | 0.8 |
| 8.97 | 0.0006 | 0.4 | 0.3 | 0.7 | 0.5 | 1.1 | 0.9 |
| 9.25 | 0.0004 | 0.2 | 0.2 | 0.4 | 0.3 | 0.6 | 0.5 |
| 9.39 | 0.0004 | 0.3 | 0.2 | 0.5 | 0.4 | 0.8 | 0.6 |
| 9.53 | 0.0001 | 0.1 | 0.0 | 0.1 | 0.1 | 0.2 | 0.1 |
| 9.63 | 0.0021 | 1.5 | 1.0 | 2.3 | 1.8 | 3.6 | 2.8 |
| 9.86 | 0.0004 | 0.3 | 0.2 | 0.5 | 0.4 | 0.7 | 0.6 |
| 10.09 | 0.0003 | 0.2 | 0.1 | 0.3 | 0.2 | 0.4 | 0.4 |
| 10.25 | 0.0007 | 0.5 | 0.3 | 0.7 | 0.6 | 1.1 | 0.9 |
| 10.36 | 0.0002 | 0.1 | 0.1 | 0.2 | 0.1 | 0.3 | 0.2 |
| 10.53 | 0.0001 | 0.1 | 0.1 | 0.2 | 0.1 | 0.2 | 0.2 |
| 10.55 | 0.0005 | 0.3 | 0.2 | 0.5 | 0.4 | 0.7 | 0.6 |
| 10.67 | 0.0005 | 0.4 | 0.3 | 0.6 | 0.4 | 0.8 | 0.7 |
| 10.94 | 0.0001 | 0.1 | 0.1 | 0.2 | 0.1 | 0.2 | 0.2 |
| 11.61 | 0.0003 | 0.2 | 0.1 | 0.3 | 0.2 | 0.4 | 0.3 |
| 11.81 | 0.0005 | 0.4 | 0.3 | 0.5 | 0.4 | 0.8 | 0.6 |
| 11.85 | 0.0003 | 0.2 | 0.2 | 0.3 | 0.3 | 0.5 | 0.4 |
| 11.98 | 0.0006 | 0.4 | 0.3 | 0.6 | 0.5 | 0.9 | 0.7 |
| 12.28 | 0.0002 | 0.2 | 0.1 | 0.2 | 0.2 | 0.3 | 0.2 |
| 12.52 | 0.0015 | 1.1 | 0.8 | 1.5 | 1.2 | 2.2 | 1.8 |
| 12.58 | 0.0005 | 0.4 | 0.3 | 0.5 | 0.4 | 0.8 | 0.6 |
| 12.93 | 0.0002 | 0.1 | 0.1 | 0.2 | 0.1 | 0.2 | 0.2 |
| 13.15 | 0.0003 | 0.3 | 0.2 | 0.3 | 0.3 | 0.5 | 0.4 |
| 13.35 | 0.0005 | 0.4 | 0.3 | 0.5 | 0.4 | 0.7 | 0.5 |
| 13.43 | 0.0002 | 0.1 | 0.1 | 0.2 | 0.1 | 0.2 | 0.2 |
| 13.59 | 0.0005 | 0.4 | 0.3 | 0.5 | 0.4 | 0.6 | 0.5 |
| 13.88 | 0.0005 | 0.4 | 0.3 | 0.5 | 0.4 | 0.7 | 0.6 |
| 14.15 | 0.0002 | 0.2 | 0.1 | 0.2 | 0.2 | 0.3 | 0.2 |
| 14.25 | 0.0007 | 0.6 | 0.4 | 0.7 | 0.6 | 1.0 | 0.8 |
| 14.52 | 0.0002 | 0.1 | 0.1 | 0.2 | 0.1 | 0.2 | 0.2 |
| 14.84 | 0.0004 | 0.3 | 0.2 | 0.4 | 0.3 | 0.5 | 0.4 |
| 15.01 | 0.0003 | 0.2 | 0.1 | 0.3 | 0.2 | 0.3 | 0.3 |
| 15.05 | 0.0006 | 0.5 | 0.4 | 0.6 | 0.5 | 0.8 | 0.7 |
| 15.29 | 0.0004 | 0.4 | 0.3 | 0.4 | 0.3 | 0.6 | 0.5 |
| 15.43 | 0.0010 | 0.8 | 0.6 | 1.0 | 0.8 | 1.3 | 1.1 |
| 16.06 | 0.0003 | 0.3 | 0.2 | 0.3 | 0.3 | 0.4 | 0.4 |
| 16.35 | 0.0009 | 0.7 | 0.5 | 0.9 | 0.7 | 1.2 | 1.0 |
| 16.72 | 0.0001 | 0.1 | 0.1 | 0.1 | 0.1 | 0.1 | 0.1 |
| 17.49 | 0.0010 | 0.8 | 0.6 | 1.0 | 0.8 | 1.2 | 1.1 |
| 17.59 | 0.0008 | 0.7 | 0.5 | 0.8 | 0.6 | 1.0 | 0.9 |
| 18.08 | 0.0002 | 0.2 | 0.1 | 0.2 | 0.2 | 0.3 | 0.2 |
| 18.54 | 0.0006 | 0.5 | 0.4 | 0.6 | 0.5 | 0.8 | 0.6 |
| 18.63 | 0.0005 | 0.5 | 0.3 | 0.5 | 0.4 | 0.7 | 0.6 |
| 18.85 | 0.0012 | 1.0 | 0.7 | 1.1 | 0.9 | 1.4 | 1.2 |
| 19.16 | 0.0002 | 0.2 | 0.1 | 0.2 | 0.1 | 0.2 | 0.2 |
| 19.45 | 0.0006 | 0.6 | 0.4 | 0.6 | 0.5 | 0.8 | 0.7 |
| 19.89 | 0.0008 | 0.7 | 0.5 | 0.7 | 0.6 | 0.9 | 0.8 |
| 20.59 | 0.0006 | 0.6 | 0.4 | 0.6 | 0.5 | 0.7 | 0.6 |
| 21.08 | 0.0009 | 0.8 | 0.6 | 0.8 | 0.7 | 1.0 | 0.9 |
| 21.60 | 0.0001 | 0.1 | 0.1 | 0.1 | 0.1 | 0.1 | 0.1 |
| 21.78 | 0.0011 | 1.0 | 0.8 | 1.1 | 0.9 | 1.3 | 1.2 |
| 21.86 | 0.0005 | 0.5 | 0.3 | 0.5 | 0.4 | 0.6 | 0.5 |
| 22.79 | 0.0004 | 0.4 | 0.3 | 0.4 | 0.3 | 0.4 | 0.4 |
| 23.56 | 0.0008 | 0.7 | 0.5 | 0.8 | 0.6 | 0.9 | 0.8 |
| 23.63 | 0.0005 | 0.5 | 0.4 | 0.5 | 0.4 | 0.6 | 0.5 |
| 24.16 | 0.0001 | 0.1 | 0.1 | 0.1 | 0.1 | 0.1 | 0.1 |
| 24.38 | 0.0003 | 0.3 | 0.2 | 0.3 | 0.2 | 0.3 | 0.3 |
| 26.27 | 0.0015 | 1.5 | 1.1 | 1.5 | 1.2 | 1.7 | 1.5 |
| 26.51 | 0.0001 | 0.1 | 0.1 | 0.1 | 0.1 | 0.1 | 0.1 |
| 26.75 | 0.0002 | 0.2 | 0.2 | 0.2 | 0.2 | 0.3 | 0.2 |
| 27.07 | 0.0004 | 0.4 | 0.3 | 0.4 | 0.3 | 0.5 | 0.4 |
| 27.29 | 0.0007 | 0.7 | 0.5 | 0.7 | 0.6 | 0.8 | 0.7 |
| 27.52 | 0.0008 | 0.8 | 0.6 | 0.8 | 0.6 | 0.8 | 0.8 |
| 29.74 | 0.0010 | 1.0 | 0.7 | 1.0 | 0.8 | 1.0 | 0.9 |
| 30.55 | 0.0004 | 0.4 | 0.3 | 0.4 | 0.3 | 0.4 | 0.4 |
| 30.91 | 0.0003 | 0.3 | 0.2 | 0.3 | 0.2 | 0.3 | 0.3 |
| 31.63 | 0.0004 | 0.4 | 0.3 | 0.4 | 0.3 | 0.4 | 0.4 |
| 36.22 | 0.0001 | 0.1 | 0.1 | 0.1 | 0.1 | 0.1 | 0.1 |
| 36.97 | 0.0001 | 0.1 | 0.1 | 0.1 | 0.1 | 0.1 | 0.1 |
| 37.05 | 0.0003 | 0.3 | 0.3 | 0.3 | 0.3 | 0.3 | 0.3 |
| 38.10 | 0.0004 | 0.4 | 0.3 | 0.4 | 0.3 | 0.4 | 0.3 |
| 39.09 | 0.0002 | 0.2 | 0.1 | 0.2 | 0.2 | 0.2 | 0.2 |
| 39.18 | 0.0001 | 0.2 | 0.1 | 0.2 | 0.1 | 0.2 | 0.1 |
| 39.39 | 0.0029 | 3.1 | 2.4 | 3.1 | 2.5 | 2.9 | 2.7 |
| 40.57 | 0.0006 | 0.7 | 0.5 | 0.7 | 0.5 | 0.7 | 0.6 |
| 41.76 | 0.0003 | 0.4 | 0.3 | 0.4 | 0.3 | 0.3 | 0.3 |
| 41.81 | 0.0012 | 1.3 | 1.0 | 1.3 | 1.0 | 1.2 | 1.1 |
| 42.09 | 0.0001 | 0.1 | 0.1 | 0.1 | 0.1 | 0.1 | 0.1 |
| 42.45 | 0.0005 | 0.5 | 0.4 | 0.5 | 0.4 | 0.5 | 0.4 |
| 42.61 | 0.0005 | 0.5 | 0.4 | 0.5 | 0.4 | 0.5 | 0.5 |
| 42.66 | 0.0004 | 0.4 | 0.3 | 0.4 | 0.3 | 0.4 | 0.4 |
| 42.98 | 0.0002 | 0.2 | 0.1 | 0.2 | 0.1 | 0.2 | 0.1 |
| 43.14 | 0.0002 | 0.3 | 0.2 | 0.3 | 0.2 | 0.2 | 0.2 |
| 43.40 | 0.0024 | 2.6 | 2.0 | 2.6 | 2.1 | 2.4 | 2.2 |
| 44.19 | 0.0003 | 0.3 | 0.2 | 0.3 | 0.3 | 0.3 | 0.3 |
| 44.44 | 0.0002 | 0.2 | 0.2 | 0.2 | 0.2 | 0.2 | 0.2 |
| 45.05 | 0.0003 | 0.3 | 0.2 | 0.3 | 0.2 | 0.3 | 0.3 |
| 48.21 | 0.0001 | 0.1 | 0.1 | 0.1 | 0.1 | 0.1 | 0.1 |
| 48.65 | 0.0001 | 0.2 | 0.1 | 0.2 | 0.1 | 0.2 | 0.1 |
| 49.24 | 0.0015 | 1.7 | 1.4 | 1.7 | 1.4 | 1.6 | 1.4 |
| 49.43 | 0.0003 | 0.4 | 0.3 | 0.4 | 0.3 | 0.3 | 0.3 |
| 50.03 | 0.0004 | 0.4 | 0.3 | 0.4 | 0.3 | 0.4 | 0.3 |
| 50.76 | 0.0004 | 0.4 | 0.3 | 0.4 | 0.3 | 0.4 | 0.3 |
| 51.85 | 0.0007 | 0.8 | 0.6 | 0.8 | 0.6 | 0.7 | 0.7 |
| 53.68 | 0.0002 | 0.3 | 0.2 | 0.3 | 0.2 | 0.3 | 0.2 |
| 53.96 | 0.0004 | 0.4 | 0.3 | 0.4 | 0.3 | 0.4 | 0.3 |
| 54.71 | 0.0002 | 0.3 | 0.2 | 0.2 | 0.2 | 0.2 | 0.2 |
| 55.27 | 0.0002 | 0.2 | 0.2 | 0.2 | 0.2 | 0.2 | 0.2 |
| 55.77 | 0.0009 | 1.0 | 0.8 | 1.0 | 0.8 | 0.9 | 0.8 |
| 58.63 | 0.0002 | 0.2 | 0.2 | 0.2 | 0.2 | 0.2 | 0.2 |
| 58.87 | 0.0002 | 0.2 | 0.1 | 0.2 | 0.2 | 0.2 | 0.2 |
| Sum | 0.0828 | 64.8 | 47.3 | 99.7 | 75.5 | 143.9 | 114.1 |

Both edges move into the gap, so its shift is minus their sum. A band isn't parabolic over the whole sphere, so the sum is repeated with every mass halved and doubled, and the larger change is its error bar.

| T (K) | Shift of the gap (meV) | With the masses halved | Doubled | Error bar |
| --- | --- | --- | --- | --- |
| 0 | −112.1 | −87.6 | −138.9 | 26.8 |
| 150 | −175.2 | −140.2 | −205.3 | 35.0 |
| 300 | −258.0 | −212.4 | −285.8 | 45.5 |

Fröhlich's coupling constant, the sum of s e²k/2ħω averaged over directions, is 7.45 for holes and 4.72 for electrons with these masses. The carriers' calculation uses its own bands' thermally averaged masses and one effective phonon, so its constants differ.

### Thermal expansion

The supercells keep the static lattice. In the calculation of compression and biaxial strain, VASP's relaxations under pressure changed this polymorph's gap by dE/d ln V = 1.80 eV. The calculation of thermal expansion and heat capacity works to first order in the phonons' Grüneisen tensors, in the structure search's learned potential, which isn't PET-MAD. It gave the volume's expansion coefficient, in 10⁻⁶/K, as 76.8 at 100 K, 86.2 at 200 K and 88.8 at 300 K. That is joined by straight lines from zero at 0 K and integrated. This leaves out the expansion by zero-point motion, and takes the cell to swell in the shape in which it shrinks under pressure.

| T (K) | ΔV/V | Shift of the gap (meV) |
| --- | --- | --- |
| 150 | 0.00780 | 1.80 eV × 0.00780 = +14.0 |
| 300 | 0.02074 | 1.80 eV × 0.02074 = +37.3 |

### Error bars and the sum

The sampling error is the standard error over the patterns. The error from the choice of levels is the difference from the wide groups' mean shifts, of −48.2 meV at 0 K, −80.3 meV at 150 K and −143.5 meV at 300 K. The error from the amplitudes is the shift times |1/√r − 1| at 0 K, and times |1/r − 1| above.

| T (K) | Sampling (meV) | Choice of levels (meV) | Supercell's size, by the wider groups (meV) | Amplitudes (meV) | In quadrature (meV) | DFT's restoring work over the harmonic one |
| --- | --- | --- | --- | --- | --- | --- |
| 0 | 12.4 | 2.0 | not tested | 0.9 | 12.6 | 1.04 |
| 150 | 21.0 | 6.6 | not tested | 6.6 | 23.0 | 1.08 |
| 300 | 30.8 | 6.8 | not tested | 19.1 | 36.9 | 1.15 |

The parts add up as follows, and their bars in quadrature.

| T (K) | In the supercell (meV) | By longer polar waves (meV) | By expansion (meV) | In all (meV) |
| --- | --- | --- | --- | --- |
| 0 | −50 ± 13 | −112 ± 27 | 0 | −162 ± 30 |
| 150 | −87 ± 23 | −175 ± 35 | +14 | −248 ± 42 |
| 300 | −150 ± 37 | −258 ± 46 | +37 | −371 ± 59 |

Between 150 and 300 K the slope is (−371 − (−248))/150 = −0.820 meV/K. The patterns' own slopes in the supercell are −0.268, −0.491 and −0.510 meV/K, with a standard error of 0.078. The errors from the levels, the size and the amplitudes change between those temperatures by 0.001, 0.000 and 0.083 meV/K, and all four in quadrature give ±0.114 meV/K.

If one phonon of energy E did it all, the supercell's shift would be A coth(E/2kT). A least-squares fit to the three temperatures gives A = −51.0 meV and E = 18.1 meV, and misses by at most 2.6 meV. Fitted one at a time, the patterns give 22.1, 21.0 and 12.5 meV, a standard error of 3.0. Fitted in the same way, the wider groups of levels give 18.1. The supercell's mean phonon has 22.7 meV.

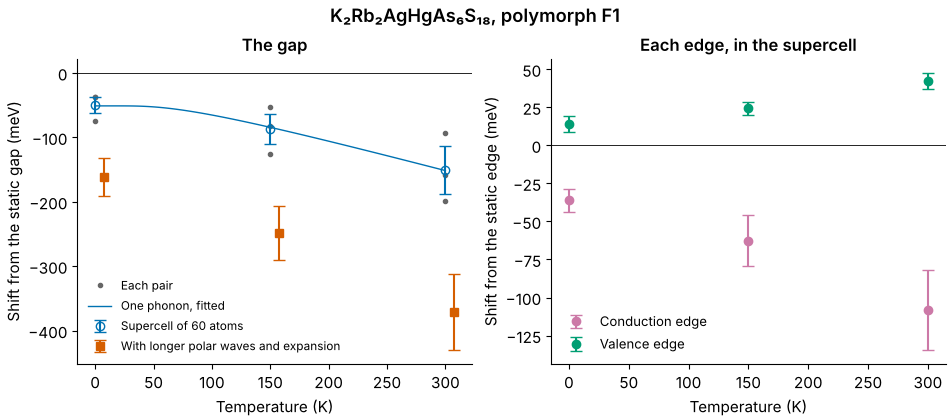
The gap's shift from its value with the atoms at rest, with its error bars (left), and each edge's shift in the main supercell, with its standard error (right). Points of one temperature are set a little apart.

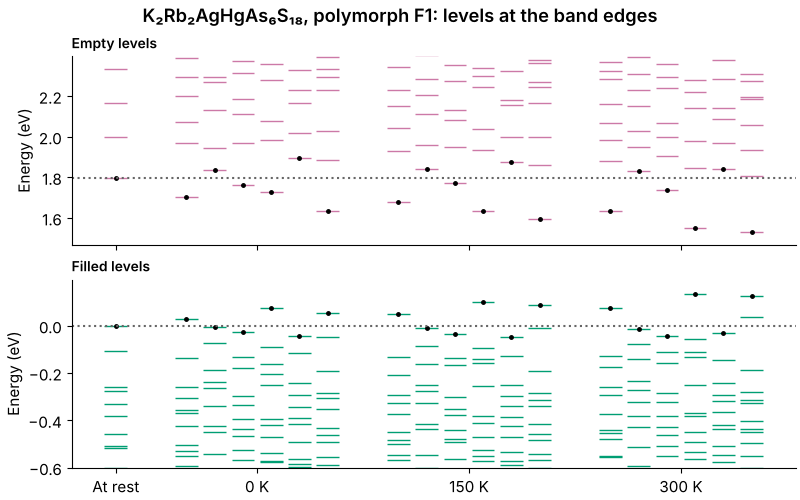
The levels at each band edge's wave vector in the main supercell, at rest and in each displaced arrangement that is used, measured from the highest filled level at rest. Black dots are the means that stand for the edges, and the dotted lines are those at rest.

### Limits

No bar covers the functional's error in the coupling, or the error of the expansion's part. Self-trapping and spin–orbit coupling are left out. Each edge is followed at one wave vector, and another may pass it.

The phonons are those of the potential's own structure, whose atoms lie up to 0.14 Å from DFT's.

Fröhlich's coupling constant is 7.5 for holes and 4.7 for electrons, from the masses at the very edges and summed over all polar phonons (thermally averaged masses and one effective phonon, as used for mobility, give other values). The longer polar waves are taken only to lowest order, which no bar covers.

The longer polar waves' part is for a free electron and a free hole, and would be smaller for a bound pair. Its bar is from halving and doubling the masses.

The expansion by zero-point motion is left out.

Harmonic motion would pass 25 pm at 600 K, so no harmonic displacements were made above 300 K.

### Wall time and hardware

Phonons by finite displacements in PET-MAD, supercells of 60 atoms: 83 s of wall time on 16 virtual x86-64 CPUs (AMD EPYC), loading included
VASP, r²SCAN+rVV10, self-consistent supercell of 60 atoms: 6 min of wall time in one run, on 60 virtual x86-64 CPUs of shared hosts
VASP, r²SCAN+rVV10, self-consistent supercell of 60 atoms: a median of 14 min of wall time each (10 to 22 over 18 runs, to the nearest minute), on 16 virtual x86-64 CPUs of shared hosts

## Molecular dynamics of K2Rb2AgHgAs6S18, polymorph F1

Classical molecular dynamics in a learned interatomic potential, by velocity Verlet with stochastic rescaling of the velocities and of the cell, which sample the constant-temperature, constant-pressure ensemble. It asks whether the structure survives heat, where it melts, and how its atoms move. The nuclei are classical, which overstates the heat capacity and the expansion of light or stiffly bound atoms near room temperature, and understates their motion. The potential has no explicit electrons. The runs last tens of picoseconds in small boxes, so surviving them shows that nothing happens quickly, and says nothing of slow decomposition.

Polymorph F1 has several orderings. Only F1-1 was run, and it stands for orderings that have 80% of the weight at 300 K. No run is long enough for the orderings to come to equilibrium, so each keeps the one that it began with unless atoms are seen to move.

### The box

Relaxed again in the learned potential, the cell has 60 atoms, with a = 7.058, b = 14.888 and c = 15.405 Å, α = 92.6°, β = 93.4° and γ = 101.6°. Its volume is 26.335 Å³ per atom, 1.4% less than in r²SCAN+rVV10. This is the smallest cell with its shortest edges, and all directions below refer to it.

| Atom | Element | x | y | z |
| --- | --- | --- | --- | --- |
| 1 | S | 0.6449 | 0.0061 | 0.8074 |
| 2 | S | 0.3459 | 0.0566 | 0.2535 |
| 3 | S | 0.5667 | 0.1583 | 0.9445 |
| 4 | S | 0.4076 | 0.8326 | 0.0020 |
| 5 | S | 0.6899 | 0.9580 | 0.3989 |
| 6 | S | 0.1882 | 0.9453 | 0.6775 |
| 7 | S | 0.3535 | 0.7576 | 0.6267 |
| 8 | S | 0.3943 | 0.8278 | 0.5136 |
| 9 | S | 0.4635 | 0.8846 | 0.1297 |
| 10 | S | 0.5114 | 0.0901 | 0.5745 |
| 11 | S | 0.6465 | 0.2174 | 0.0691 |
| 12 | S | 0.5253 | 0.1461 | 0.4539 |
| 13 | S | 0.3011 | 0.2838 | 0.7430 |
| 14 | S | 0.9959 | 0.3613 | 0.1815 |
| 15 | S | 0.2025 | 0.4606 | 0.8673 |
| 16 | S | 0.0456 | 0.1414 | 0.9231 |
| 17 | S | 0.3506 | 0.2992 | 0.3462 |
| 18 | S | 0.7659 | 0.3900 | 0.6279 |
| 19 | S | 0.0412 | 0.1202 | 0.5870 |
| 20 | S | 0.0513 | 0.1856 | 0.4713 |
| 21 | S | 0.1187 | 0.1934 | 0.0508 |
| 22 | S | 0.1824 | 0.4692 | 0.5326 |
| 23 | S | 0.2847 | 0.5185 | 0.9919 |
| 24 | S | 0.3504 | 0.6017 | 0.3218 |
| 25 | S | 0.0835 | 0.7474 | 0.8479 |
| 26 | S | 0.6329 | 0.6221 | 0.1273 |
| 27 | S | 0.9294 | 0.8668 | 0.0028 |
| 28 | S | 0.6759 | 0.4244 | 0.8559 |
| 29 | S | 0.1106 | 0.7638 | 0.2926 |
| 30 | S | 0.5087 | 0.5819 | 0.7123 |
| 31 | S | 0.7536 | 0.5194 | 0.4664 |
| 32 | S | 0.8496 | 0.5582 | 0.3472 |
| 33 | S | 0.7505 | 0.4816 | 0.9815 |
| 34 | S | 0.8235 | 0.7347 | 0.6208 |
| 35 | S | 0.9900 | 0.9168 | 0.1313 |
| 36 | S | 0.8705 | 0.7935 | 0.5030 |
| 37 | K | 0.2333 | 0.9692 | 0.8760 |
| 38 | K | 0.0233 | 0.5779 | 0.7045 |
| 39 | K | 0.6736 | 0.7707 | 0.2859 |
| 40 | K | 0.0745 | 0.5899 | 0.1545 |
| 41 | As | 0.2958 | 0.0016 | 0.1203 |
| 42 | As | 0.2029 | 0.0052 | 0.5506 |
| 43 | As | 0.7061 | 0.9097 | 0.5296 |
| 44 | As | 0.7530 | 0.0490 | 0.9441 |
| 45 | As | 0.9416 | 0.3091 | 0.0478 |
| 46 | As | 0.8734 | 0.3904 | 0.4962 |
| 47 | As | 0.3666 | 0.2606 | 0.4836 |
| 48 | As | 0.3713 | 0.3457 | 0.8764 |
| 49 | As | 0.5942 | 0.6031 | 0.9879 |
| 50 | As | 0.5206 | 0.6482 | 0.5860 |
| 51 | As | 0.1324 | 0.6646 | 0.3931 |
| 52 | As | 0.0950 | 0.7486 | 0.9885 |
| 53 | Rb | 0.8879 | 0.1258 | 0.2578 |
| 54 | Rb | 0.7889 | 0.2247 | 0.7505 |
| 55 | Rb | 0.5027 | 0.3988 | 0.1648 |
| 56 | Rb | 0.6107 | 0.7767 | 0.8224 |
| 57 | Ag | 0.8768 | 0.9713 | 0.7113 |
| 58 | Ag | 0.3374 | 0.9100 | 0.3360 |
| 59 | Hg | 0.4087 | 0.4146 | 0.6493 |
| 60 | Hg | 0.3328 | 0.4564 | 0.3823 |

It was repeated 3×2×1 times, which gives 360 atoms and a box 15.4 Å wide at its narrowest. The time step was 3 fs, set by the lightest atom.

### Heating until it flows

Three independent runs began at 100 K and were heated at 20 K/ps at zero pressure, with the cell free to change size and shape. The first run's table has every element. Each row is a mean over 2 ps. An element's order is the projection of its 20 strongest Bragg amplitudes on those of the crystal at rest, Re Σ F(hkl) F₀(hkl)* / Σ |F₀(hkl)|². Vibration lowers it gently, and melting takes it to 0. Its move is the mean squared shift, in Å², of its atoms' mean positions since two rows before. The order counts as lost from where its mean over the atoms stays under 0.25, which sliding layers or turning groups can bring about too. The box flows from where every element's move stays over 1.5 Å².

| T (K) | Enthalpy (meV/atom) | V (Å³/atom) | S order | K order | As order | Rb order | Ag order | Hg order | Mean order | S move | K move | As move | Rb move | Ag move | Hg move |
| --- | --- | --- | --- | --- | --- | --- | --- | --- | --- | --- | --- | --- | --- | --- | --- |
| 120 | 0.0 | 26.659 | 0.97 | 0.97 | 0.98 | 0.98 | 0.98 | 0.99 | 0.98 | 0.00 | 0.00 | 0.00 | 0.00 | 0.00 | 0.00 |
| 160 | 10.4 | 26.635 | 0.96 | 0.96 | 0.97 | 0.96 | 0.98 | 0.98 | 0.96 | 0.00 | 0.00 | 0.00 | 0.01 | 0.01 | 0.00 |
| 199 | 20.4 | 26.691 | 0.95 | 0.95 | 0.96 | 0.95 | 0.97 | 0.98 | 0.96 | 0.00 | 0.00 | 0.00 | 0.01 | 0.01 | 0.00 |
| 239 | 29.8 | 26.707 | 0.95 | 0.95 | 0.95 | 0.95 | 0.96 | 0.97 | 0.95 | 0.01 | 0.01 | 0.00 | 0.01 | 0.01 | 0.01 |
| 279 | 41.4 | 26.835 | 0.94 | 0.94 | 0.94 | 0.93 | 0.96 | 0.97 | 0.94 | 0.01 | 0.01 | 0.01 | 0.01 | 0.02 | 0.01 |
| 319 | 52.3 | 27.013 | 0.92 | 0.93 | 0.93 | 0.93 | 0.95 | 0.97 | 0.93 | 0.01 | 0.01 | 0.01 | 0.01 | 0.02 | 0.01 |
| 358 | 64.6 | 27.265 | 0.92 | 0.93 | 0.93 | 0.90 | 0.95 | 0.96 | 0.92 | 0.01 | 0.01 | 0.01 | 0.01 | 0.02 | 0.01 |
| 398 | 71.2 | 27.396 | 0.90 | 0.92 | 0.92 | 0.90 | 0.96 | 0.95 | 0.91 | 0.01 | 0.01 | 0.01 | 0.02 | 0.03 | 0.02 |
| 438 | 85.7 | 27.728 | 0.89 | 0.89 | 0.89 | 0.88 | 0.96 | 0.95 | 0.89 | 0.01 | 0.01 | 0.01 | 0.03 | 0.02 | 0.01 |
| 478 | 98.9 | 27.739 | 0.87 | 0.88 | 0.89 | 0.87 | 0.93 | 0.96 | 0.88 | 0.02 | 0.02 | 0.01 | 0.04 | 0.03 | 0.02 |
| 518 | 101.6 | 27.442 | 0.87 | 0.89 | 0.89 | 0.88 | 0.92 | 0.96 | 0.88 | 0.02 | 0.02 | 0.01 | 0.03 | 0.03 | 0.02 |
| 557 | 115.2 | 27.859 | 0.86 | 0.87 | 0.87 | 0.87 | 0.93 | 0.94 | 0.87 | 0.02 | 0.02 | 0.01 | 0.05 | 0.03 | 0.02 |
| 597 | 130.1 | 28.146 | 0.84 | 0.86 | 0.86 | 0.86 | 0.92 | 0.93 | 0.85 | 0.02 | 0.02 | 0.02 | 0.04 | 0.05 | 0.03 |
| 637 | 141.0 | 28.156 | 0.81 | 0.84 | 0.84 | 0.84 | 0.88 | 0.92 | 0.83 | 0.04 | 0.02 | 0.03 | 0.06 | 0.04 | 0.04 |
| 677 | 151.6 | 28.164 | 0.80 | 0.82 | 0.82 | 0.81 | 0.86 | 0.90 | 0.81 | 0.03 | 0.04 | 0.03 | 0.08 | 0.07 | 0.04 |
| 716 | 162.4 | 28.551 | 0.74 | 0.76 | 0.79 | 0.81 | 0.85 | 0.86 | 0.76 | 0.08 | 0.08 | 0.06 | 0.07 | 0.25 | 0.14 |
| 756 | 176.6 | 28.479 | 0.73 | 0.76 | 0.76 | 0.76 | 0.83 | 0.89 | 0.75 | 0.08 | 0.07 | 0.06 | 0.15 | 0.28 | 0.06 |
| 796 | 193.5 | 28.889 | 0.70 | 0.71 | 0.73 | 0.68 | 0.72 | 0.86 | 0.71 | 0.09 | 0.11 | 0.06 | 0.15 | 0.24 | 0.19 |
| 836 | 206.6 | 29.097 | 0.66 | 0.67 | 0.68 | 0.63 | 0.59 | 0.85 | 0.67 | 0.28 | 0.28 | 0.19 | 0.38 | 1.84 | 0.23 |
| 876 | 212.8 | 29.479 | 0.65 | 0.62 | 0.68 | 0.67 | 0.63 | 0.81 | 0.66 | 0.19 | 0.48 | 0.13 | 0.25 | 1.32 | 0.29 |
| 915 | 223.7 | 29.673 | 0.61 | 0.65 | 0.69 | 0.64 | 0.68 | 0.85 | 0.64 | 0.36 | 0.23 | 0.17 | 0.36 | 2.19 | 0.32 |
| 955 | 239.3 | 29.794 | 0.52 | 0.55 | 0.58 | 0.57 | 0.58 | 0.78 | 0.55 | 0.43 | 0.93 | 0.28 | 0.52 | 1.82 | 0.37 |
| 995 | 256.8 | 29.691 | 0.55 | 0.50 | 0.58 | 0.55 | 0.47 | 0.77 | 0.56 | 0.39 | 0.52 | 0.26 | 0.62 | 1.56 | 0.38 |
| 1035 | 265.7 | 30.071 | 0.47 | 0.48 | 0.52 | 0.52 | 0.44 | 0.69 | 0.49 | 0.67 | 1.06 | 0.53 | 1.05 | 1.75 | 0.97 |
| 1074 | 282.7 | 30.758 | 0.48 | 0.39 | 0.54 | 0.49 | 0.45 | 0.72 | 0.49 | 0.54 | 0.78 | 0.38 | 0.87 | 2.77 | 0.37 |
| 1114 | 310.9 | 31.382 | 0.27 | 0.31 | 0.36 | 0.39 | 0.35 | 0.53 | 0.31 | 1.66 | 1.25 | 1.23 | 1.85 | 2.82 | 1.65 |
| 1154 | 335.2 | 31.975 | 0.21 | 0.28 | 0.23 | 0.22 | 0.23 | 0.52 | 0.23 | 2.67 | 1.86 | 2.20 | 3.26 | 3.48 | 1.50 |
| 1194 | 352.9 | 32.111 | 0.13 | 0.18 | 0.13 | 0.16 | 0.17 | 0.35 | 0.14 | 3.56 | 4.02 | 2.91 | 6.39 | 6.30 | 3.33 |
| 1234 | 374.3 | 33.102 | 0.06 | 0.06 | 0.12 | 0.12 | 0.12 | 0.27 | 0.08 | 3.99 | 5.37 | 3.18 | 7.19 | 7.36 | 4.63 |
| 1273 | 398.6 | 33.960 | 0.04 | 0.00 | 0.05 | 0.06 | 0.04 | 0.11 | 0.04 | 7.20 | 13.05 | 5.83 | 8.19 | 11.11 | 7.32 |
| 1313 | 396.1 | 33.890 | 0.04 | 0.03 | 0.05 | 0.08 | 0.06 | 0.15 | 0.05 | 8.61 | 17.40 | 6.90 | 13.43 | 16.62 | 5.24 |
| 1353 | 428.1 | 33.617 | 0.01 | 0.01 | 0.02 | 0.01 | -0.05 | 0.06 | 0.01 | 12.57 | 27.85 | 9.38 | 12.68 | 13.07 | 20.78 |
| 1393 | 438.2 | 34.237 | 0.01 | 0.01 | 0.00 | 0.03 | -0.05 | -0.02 | 0.01 | 10.83 | 19.47 | 7.94 | 12.36 | 10.92 | 18.25 |
| 1433 | 474.4 | 34.889 | 0.01 | -0.01 | 0.02 | 0.03 | -0.04 | 0.05 | 0.01 | 11.67 | 21.90 | 9.75 | 21.30 | 11.64 | 11.60 |

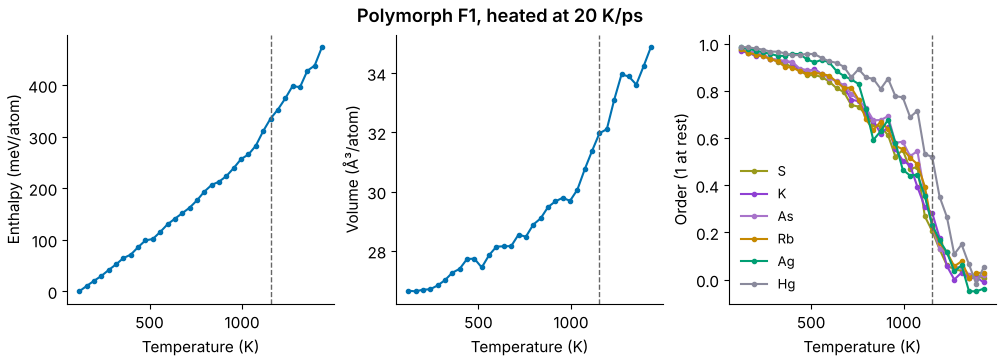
The enthalpy (from the first point), volume and each element's order as polymorph F1 is heated at 20 K/ps in the learned potential. The dashed line, at 1154 K, is where the order's mean over the atoms falls under 0.25 for good.

Heated at 20 K/ps, the crystal lost its order at about 1154 K, and all its atoms flowed from about 1194 K. A perfect crystal with no surface superheats at this rate, so it would melt below where it flowed.

Another run, with the order's mean over the atoms, and the least move among the elements:

| T (K) | Enthalpy (meV/atom) | V (Å³/atom) | Mean order | Move |
| --- | --- | --- | --- | --- |
| 120 | 0.0 | 26.512 | 0.98 | 0.00 |
| 160 | 10.2 | 26.551 | 0.97 | 0.00 |
| 199 | 19.0 | 26.688 | 0.96 | 0.00 |
| 239 | 32.5 | 26.876 | 0.95 | 0.00 |
| 279 | 43.0 | 26.973 | 0.94 | 0.01 |
| 319 | 54.2 | 27.043 | 0.93 | 0.00 |
| 358 | 64.2 | 27.139 | 0.91 | 0.01 |
| 398 | 75.0 | 27.225 | 0.91 | 0.01 |
| 438 | 86.2 | 27.605 | 0.90 | 0.01 |
| 478 | 94.4 | 27.580 | 0.89 | 0.01 |
| 518 | 105.9 | 27.752 | 0.88 | 0.01 |
| 557 | 119.0 | 27.632 | 0.85 | 0.02 |
| 597 | 128.3 | 27.823 | 0.83 | 0.02 |
| 637 | 146.0 | 28.090 | 0.81 | 0.03 |
| 677 | 146.6 | 27.914 | 0.82 | 0.05 |
| 716 | 160.8 | 28.181 | 0.79 | 0.06 |
| 756 | 176.6 | 28.236 | 0.81 | 0.05 |
| 796 | 193.8 | 28.700 | 0.75 | 0.08 |
| 836 | 204.7 | 28.892 | 0.71 | 0.09 |
| 876 | 220.8 | 29.773 | 0.69 | 0.14 |
| 915 | 231.0 | 29.915 | 0.66 | 0.13 |
| 955 | 233.2 | 29.789 | 0.65 | 0.17 |
| 995 | 246.1 | 30.250 | 0.62 | 0.25 |
| 1035 | 266.8 | 30.225 | 0.54 | 0.35 |
| 1074 | 288.3 | 31.061 | 0.43 | 0.55 |
| 1114 | 308.2 | 31.595 | 0.39 | 0.89 |
| 1154 | 311.5 | 31.655 | 0.33 | 0.77 |
| 1194 | 344.6 | 32.558 | 0.21 | 2.96 |
| 1234 | 372.1 | 33.896 | 0.09 | 3.13 |
| 1273 | 384.7 | 33.921 | 0.04 | 5.57 |
| 1313 | 397.1 | 34.071 | 0.01 | 8.14 |
| 1353 | 416.0 | 34.385 | 0.00 | 7.24 |
| 1393 | 444.8 | 34.277 | 0.00 | 9.01 |

Another run, with the order's mean over the atoms, and the least move among the elements:

| T (K) | Enthalpy (meV/atom) | V (Å³/atom) | Mean order | Move |
| --- | --- | --- | --- | --- |
| 120 | 0.0 | 26.701 | 0.97 | 0.00 |
| 160 | 9.7 | 26.763 | 0.96 | 0.00 |
| 199 | 20.2 | 26.822 | 0.95 | 0.00 |
| 239 | 31.3 | 27.160 | 0.94 | 0.00 |
| 279 | 41.7 | 27.172 | 0.93 | 0.00 |
| 319 | 49.5 | 27.236 | 0.93 | 0.00 |
| 358 | 61.3 | 27.248 | 0.92 | 0.01 |
| 398 | 71.6 | 27.361 | 0.90 | 0.01 |
| 438 | 81.4 | 27.137 | 0.91 | 0.01 |
| 478 | 90.7 | 27.245 | 0.89 | 0.01 |
| 518 | 103.9 | 27.349 | 0.88 | 0.01 |
| 557 | 117.8 | 27.886 | 0.85 | 0.01 |
| 597 | 132.6 | 28.110 | 0.84 | 0.03 |
| 637 | 135.9 | 27.921 | 0.85 | 0.02 |
| 677 | 149.0 | 28.137 | 0.82 | 0.04 |
| 716 | 167.2 | 28.519 | 0.79 | 0.03 |
| 756 | 179.9 | 28.316 | 0.76 | 0.06 |
| 796 | 185.9 | 28.612 | 0.69 | 0.15 |
| 836 | 195.6 | 28.728 | 0.67 | 0.13 |
| 876 | 212.1 | 28.905 | 0.65 | 0.11 |
| 915 | 233.5 | 29.689 | 0.62 | 0.25 |
| 955 | 250.4 | 30.014 | 0.62 | 0.24 |
| 995 | 248.2 | 29.867 | 0.60 | 0.27 |
| 1035 | 266.1 | 29.897 | 0.55 | 0.27 |
| 1074 | 276.8 | 29.849 | 0.56 | 0.34 |
| 1114 | 293.3 | 30.518 | 0.41 | 0.83 |
| 1154 | 309.4 | 30.975 | 0.36 | 1.04 |
| 1194 | 332.8 | 31.943 | 0.26 | 1.27 |
| 1234 | 364.2 | 32.460 | 0.12 | 3.22 |
| 1273 | 389.5 | 33.356 | 0.07 | 4.35 |
| 1313 | 413.3 | 33.520 | 0.03 | 6.17 |
| 1353 | 421.1 | 33.955 | 0.02 | 5.97 |
| 1393 | 448.3 | 33.337 | 0.02 | 9.16 |
| 1433 | 480.4 | 33.791 | 0.01 | 7.48 |
| 1472 | 483.1 | 34.141 | 0.00 | 9.33 |

Read in the same way, the runs give:

| Run | Order lost (K) | Flows (K) |
| --- | --- | --- |
| 1 | 1154 | 1194 |
| 2 | 1194 | 1194 |
| 3 | 1234 | 1234 |

Over 3 independent heating runs the order was lost at 1194 ± 23 K. That error is the runs' scatter, and leaves out the potential's own. It is the standard error of the mean, or half the step between rows if that is larger.

### The crystal beside its own melt

A second copy of the box was melted, and cooled to 880 K. That melt and the crystal were each followed there for 8 ps at zero pressure. The enthalpy is from the crystal at rest. Errors are from five blocks, and are doubled, since blocks so short are correlated.

|  | Enthalpy (meV/atom) | V (Å³/atom) |
| --- | --- | --- |
| Crystal | 249.7 ± 2.5 | 29.639 ± 0.215 |
| Melt | 323.7 ± 1.3 | 32.107 ± 0.195 |

So the heat of melting at that temperature is 323.7 − 249.7 = 74 ± 3 meV per atom, and the volume changes by 32.107/29.639 − 1 = 8%. A melt that is thick at that temperature may not have had time to settle, which those errors leave out.

A surface takes away the barrier to melting, so such a melt was stacked on a slab of the crystal 61.0 Å thick, cut across the b axis where that leaves the least dipole. That gave 1080 atoms, 94.8 Å long, with two interfaces of 348 Å². Copies settled for 4 ps at each temperature and then ran for 40 ps at zero pressure. Melting takes up heat and freezing gives it out, so the enthalpy shows which side grows. The table has it in meV per atom, from the mean of each run's first three values.

| Time (ps) | 710 K | 800 K | 890 K | 980 K | 1070 K | 1160 K |
| --- | --- | --- | --- | --- | --- | --- |
| 1 | 0.5 | 2.5 | -0.5 | -1.8 | 0.8 | -7.7 |
| 3 | 2.0 | 1.1 | 2.5 | -0.2 | 1.0 | 2.7 |
| 5 | -2.5 | -3.6 | -2.0 | 2.0 | -1.8 | 5.0 |
| 7 | -9.9 | -3.3 | -3.3 | -0.1 | 2.1 | 7.7 |
| 9 | -11.3 | 0.6 | -3.3 | -2.6 | 5.8 | 19.1 |
| 11 | -10.0 | -1.5 | -4.6 | -1.3 | 5.6 | 13.6 |
| 13 | -11.9 | 0.0 | -4.5 | 0.3 | 12.1 | 14.8 |
| 15 | -13.8 | -2.9 | -7.1 | -4.1 | 16.7 | 17.8 |
| 17 | -11.1 | -0.8 | -3.9 | 3.0 | 19.7 | 21.5 |
| 19 | -8.7 | -4.0 | 2.7 | 5.1 | 8.9 | 22.2 |
| 21 | -3.8 | 0.2 | -2.2 | 5.8 | 11.6 | 16.8 |
| 23 | -9.6 | -1.5 | -6.3 | 1.7 | 14.1 | 21.7 |
| 25 | -13.6 | 4.0 | -4.1 | 2.2 | 17.0 | 27.4 |
| 27 | -14.6 | -4.5 | -2.5 | -0.3 | 14.4 | 23.1 |
| 29 | -12.1 | -4.7 | -0.1 | 4.6 | 11.7 | 25.2 |
| 31 | -12.1 | -6.6 | 0.1 | 0.6 | 18.0 | 25.1 |
| 33 | -9.8 | -7.6 | 0.2 | 5.5 | 15.7 | 29.1 |
| 35 | -11.8 | -0.2 | -4.1 | 5.0 | 14.9 | 23.6 |
| 37 | -8.9 | -5.1 | -4.9 | 7.4 | 14.6 | 28.1 |
| 39 | -9.8 | -2.6 | -2.3 | 6.1 | 15.1 | 26.2 |

The mean of the last three values, over the heat of melting of 74 meV per atom, is the run's rise, which is about the share of the box that melted between those times. It misses what melted sooner, so it can be small in a hot run whose slab has gone. Its error is from the scatter between successive values, taken 1.6 times since they are correlated. The table also gives the share of each element's atoms in the slab that ended within 1.5 Å of where they began, and the share of the melt's atoms within 0.7 Å of the crystal's lattice, carried on beyond its faces, at the start and at the end. A run melts if its rise is over 6% and over twice its error. If instead no element kept 30% of its places, its slab counts as gone, by melting while it settled, provided that a colder run melted. Otherwise it has only left its places, as sliding would do too. It grows if half the melt ends on the lattice, or if the enthalpy fell by 6% and the share on the lattice rose by 10 points, since a cold melt also gives out heat by relaxing.

| T (K) | Rise (%) | S kept (%) | K kept (%) | As kept (%) | Rb kept (%) | Ag kept (%) | Hg kept (%) | Melt on the lattice (%) | Verdict |
| --- | --- | --- | --- | --- | --- | --- | --- | --- | --- |
| 710 | -14 ± 4 | 81 | 73 | 82 | 81 | 33 | 75 | 1 to 3 | steady |
| 800 | -4 ± 5 | 76 | 69 | 76 | 73 | 54 | 75 | 2 to 2 | steady |
| 890 | -5 ± 4 | 59 | 62 | 65 | 58 | 29 | 62 | 4 to 2 | steady |
| 980 | 8 ± 4 | 15 | 12 | 18 | 10 | 0 | 12 | 2 to 2 | melts |
| 1070 | 20 ± 5 | 2 | 0 | 3 | 0 | 0 | 0 | 1 to 3 | melts |
| 1160 | 35 ± 6 | 3 | 0 | 0 | 0 | 0 | 0 | 1 to 3 | melts |

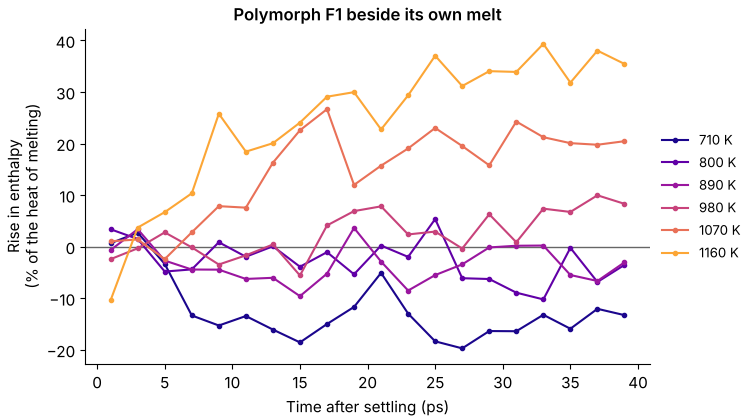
The enthalpy of a box of polymorph F1 and its melt against time, at 6 temperatures, from each run's start and as a share of the heat of melting. A rising line is melting, and a falling one is growth or a relaxing melt. A level line is a slab that neither melts nor grows, or one that has already gone.

Beside its own melt it melted from 980 K, and at 890 K did not clearly melt in 40 ps. It was never seen to grow, so the melting point may be well below 980 K, and below runs in which the slab stood. A complex crystal grows far more slowly than it melts, and a slab this thin can melt a little below the bulk. This is melting to a liquid of the same composition, and a real sample may first split into other compounds, which takes longer than any of these runs.

### Runs at fixed temperatures

Independent runs began from the crystal at rest. Each settled for 10 ps and was measured for 20 ps at zero pressure, and then ran for 20 ps in its mean cell with a weak thermostat, so that the vibrations are undisturbed. The temperatures were chosen from the runs above. The enthalpy is measured from the crystal at rest, and errors are from five blocks.

| T set (K) | T found (K) | Enthalpy (meV/atom) | V (Å³/atom) | a (Å) | b (Å) | c (Å) | α (°) | β (°) | γ (°) |
| --- | --- | --- | --- | --- | --- | --- | --- | --- | --- |
| 300 | 299 | 78.9 ± 0.8 | 27.100 ± 0.084 | 7.159 ± 0.007 | 15.026 ± 0.010 | 15.511 ± 0.029 | 92.27 ± 0.10 | 93.50 ± 0.19 | 102.09 ± 0.21 |
| 450 | 457 | 122.7 ± 0.6 | 27.605 ± 0.075 | 7.163 ± 0.011 | 15.188 ± 0.030 | 15.649 ± 0.027 | 93.46 ± 0.10 | 92.42 ± 0.22 | 102.49 ± 0.31 |
| 600 | 608 | 165.7 ± 0.9 | 28.149 ± 0.101 | 7.193 ± 0.012 | 15.236 ± 0.045 | 15.805 ± 0.052 | 93.02 ± 0.23 | 92.87 ± 0.20 | 101.90 ± 0.21 |
| 750 | 760 | 211.9 ± 2.1 | 28.883 ± 0.165 | 7.278 ± 0.018 | 15.298 ± 0.031 | 15.971 ± 0.069 | 92.74 ± 0.36 | 93.20 ± 0.10 | 102.02 ± 0.36 |
| 900 | 907 | 260.7 ± 3.8 | 29.747 ± 0.170 | 7.351 ± 0.012 | 15.351 ± 0.038 | 16.347 ± 0.098 | 90.79 ± 0.38 | 94.03 ± 0.21 | 103.87 ± 0.36 |

A run that is still changing shows a drift. These are successive tenths of each measured stretch, as the enthalpy in meV per atom and V in Å³ per atom.

| Tenth | 300 K | 450 K | 600 K | 750 K | 900 K |
| --- | --- | --- | --- | --- | --- |
| 1 | 80.5, 27.360 | 121.6, 27.792 | 162.8, 28.202 | 202.7, 29.027 | 248.0, 29.270 |
| 2 | 77.6, 27.241 | 126.1, 27.800 | 172.0, 28.357 | 211.0, 28.570 | 251.9, 29.322 |
| 3 | 77.8, 26.978 | 122.3, 27.673 | 165.2, 28.016 | 211.4, 28.295 | 253.4, 29.534 |
| 4 | 79.7, 26.872 | 123.8, 27.738 | 169.8, 28.152 | 220.8, 28.463 | 258.5, 29.362 |
| 5 | 79.2, 26.958 | 124.9, 27.742 | 164.6, 27.901 | 217.0, 29.191 | 261.4, 29.761 |
| 6 | 76.8, 26.849 | 121.6, 27.502 | 160.6, 27.685 | 214.9, 29.231 | 262.5, 29.781 |
| 7 | 75.5, 27.056 | 123.2, 27.349 | 162.0, 28.246 | 214.6, 29.064 | 263.3, 30.001 |
| 8 | 78.6, 27.135 | 122.2, 27.366 | 167.0, 28.494 | 213.1, 29.489 | 262.9, 30.022 |
| 9 | 81.3, 27.265 | 120.0, 27.432 | 165.9, 28.118 | 211.1, 28.982 | 273.7, 30.221 |
| 10 | 82.5, 27.291 | 120.9, 27.660 | 166.6, 28.322 | 202.5, 28.514 | 271.1, 30.199 |

Straight lines were put through the runs at 300, 450, 600 and 750 K. They take the two coldest runs, and further ones for as long as the framework stands, no element diffuses and the relaxed frame stays within 3 meV per atom of the coldest's (below). A line's slope is Σ (T − T̄) y / Σ (T − T̄)², where T is the temperature found and Σ (T − T̄)² = 117670 K². With y = ln V, the volume's expansion is 16.143/117670 = 137 ± 13 × 10⁻⁶/K. The same for a, b and c gives 35 ± 12, 37 ± 8 and 64 ± 9 × 10⁻⁶/K. With y the enthalpy in meV, the heat capacity is 33892/117670 = 0.2880 meV/K per atom, or 3.34 ± 0.05 k. The errors are from the blocks' errors, or from the points' scatter about the line where that is larger. These are means over that range with classical nuclei, and a classical harmonic crystal has exactly 3 k.

### Whether it survives

The last frame of each run was relaxed at 0 K, cell and all. A crystal that only vibrated returns to its starting energy, one that gathered defects ends above it, and an end below it is a lower structure or distortion that this box can hold. The framework counts as standing if the order's mean over the atoms is over 0.2 and some element's is over 0.3.

| T (K) | S order | K order | As order | Rb order | Ag order | Hg order | Mean order | Relaxed energy (meV/atom) | Relaxed V (Å³/atom) | Atoms off their sites |
| --- | --- | --- | --- | --- | --- | --- | --- | --- | --- | --- |
| 300 | 0.92 | 0.93 | 0.93 | 0.93 | 0.96 | 0.96 | 0.93 | 0.0 | 26.341 | 0 |
| 450 | 0.89 | 0.88 | 0.91 | 0.88 | 0.93 | 0.95 | 0.90 | 0.0 | 26.339 | 0 |
| 600 | 0.78 | 0.82 | 0.81 | 0.80 | 0.64 | 0.91 | 0.79 | 2.5 | 26.272 | 8 S, 1 As, 8 Ag |
| 750 | 0.69 | 0.72 | 0.74 | 0.71 | 0.60 | 0.87 | 0.71 | 2.5 | 26.356 | 7 S, 1 As, 1 Rb, 5 Ag |
| 900 | 0.53 | 0.56 | 0.56 | 0.52 | 0.34 | 0.74 | 0.54 | 7.4 | 26.605 | 62 S, 5 K, 14 As, 4 Rb, 10 Ag, 2 Hg |

The framework stood for 50 ps at 300, 450, 600, 750 and 900 K. Relaxed at 0 K, the last frame from 300 and 450 K returned to the starting structure. That from 900 K ended 7.4 meV per atom above the starting structure, with 97 atoms more than 0.7 Å from any starting site of their element, and 600 and 750 K gave a higher state too. Most S atoms were at some time over 1 Å from their first site at 900 K, though no D was resolved. Wide swings, groups that turn or tilt, and a few hops can each do that. Most K atoms were at some time over 1 Å from their first site at 900 K, though no D was resolved. Wide swings, groups that turn or tilt, and a few hops can each do that. Most As atoms were at some time over 1 Å from their first site at 900 K, though no D was resolved. Wide swings, groups that turn or tilt, and a few hops can each do that. Most Rb atoms were at some time over 1 Å from their first site at 750 and 900 K, though no D was resolved. Wide swings, groups that turn or tilt, and a few hops can each do that. Most Ag atoms were at some time over 1 Å from their first site at 600, 750 and 900 K, though no D was resolved. Wide swings, groups that turn or tilt, and a few hops can each do that. Most Hg atoms were at some time over 1 Å from their first site at 900 K, though no D was resolved. Wide swings, groups that turn or tilt, and a few hops can each do that. No element's own diffusion was resolved while the framework stood.

### Thermal motion

The atoms' paths were followed over the last 40 ps of each run.

The mean squared displacement of S, in Å²:

| Time (ps) | 300 K | 450 K | 600 K | 750 K | 900 K |
| --- | --- | --- | --- | --- | --- |
| 0.05 | 0.038 | 0.059 | 0.080 | 0.099 | 0.121 |
| 0.10 | 0.088 | 0.136 | 0.185 | 0.231 | 0.287 |
| 0.15 | 0.125 | 0.197 | 0.271 | 0.342 | 0.434 |
| 0.26 | 0.178 | 0.287 | 0.404 | 0.521 | 0.677 |
| 0.46 | 0.225 | 0.372 | 0.552 | 0.751 | 1.031 |
| 0.77 | 0.231 | 0.382 | 0.589 | 0.831 | 1.232 |
| 1.33 | 0.195 | 0.337 | 0.549 | 0.806 | 1.334 |
| 2.29 | 0.185 | 0.323 | 0.517 | 0.782 | 1.367 |
| 3.98 | 0.190 | 0.340 | 0.538 | 0.809 | 1.376 |
| 6.02 | 0.190 | 0.329 | 0.537 | 0.828 | 1.473 |
| 8.01 | 0.191 | 0.331 | 0.529 | 0.861 | 1.519 |
| 10.00 | 0.200 | 0.337 | 0.542 | 0.866 | 1.537 |
| 11.98 | 0.197 | 0.324 | 0.544 | 0.857 | 1.578 |
| 13.97 | 0.212 | 0.332 | 0.536 | 0.839 | 1.607 |
| 16.01 | 0.193 | 0.319 | 0.559 | 0.921 | 1.655 |

The mean squared displacement of K, in Å²:

| Time (ps) | 300 K | 450 K | 600 K | 750 K | 900 K |
| --- | --- | --- | --- | --- | --- |
| 0.05 | 0.046 | 0.069 | 0.092 | 0.115 | 0.138 |
| 0.10 | 0.140 | 0.213 | 0.286 | 0.365 | 0.442 |
| 0.15 | 0.215 | 0.335 | 0.456 | 0.600 | 0.744 |
| 0.26 | 0.257 | 0.422 | 0.596 | 0.836 | 1.103 |
| 0.46 | 0.268 | 0.443 | 0.649 | 0.954 | 1.356 |
| 0.77 | 0.290 | 0.459 | 0.678 | 1.032 | 1.525 |
| 1.33 | 0.246 | 0.430 | 0.642 | 1.055 | 1.655 |
| 2.29 | 0.237 | 0.404 | 0.630 | 1.021 | 1.656 |
| 3.98 | 0.239 | 0.422 | 0.621 | 1.088 | 1.678 |
| 6.02 | 0.240 | 0.419 | 0.621 | 1.150 | 1.718 |
| 8.01 | 0.240 | 0.415 | 0.624 | 1.257 | 1.722 |
| 10.00 | 0.257 | 0.391 | 0.603 | 1.227 | 1.775 |
| 11.98 | 0.244 | 0.419 | 0.599 | 1.225 | 1.831 |
| 13.97 | 0.258 | 0.397 | 0.637 | 1.224 | 2.064 |
| 16.01 | 0.259 | 0.389 | 0.592 | 1.256 | 2.152 |

The mean squared displacement of As, in Å²:

| Time (ps) | 300 K | 450 K | 600 K | 750 K | 900 K |
| --- | --- | --- | --- | --- | --- |
| 0.05 | 0.020 | 0.030 | 0.040 | 0.050 | 0.061 |
| 0.10 | 0.055 | 0.084 | 0.114 | 0.141 | 0.172 |
| 0.15 | 0.094 | 0.144 | 0.195 | 0.243 | 0.300 |
| 0.26 | 0.145 | 0.227 | 0.314 | 0.396 | 0.503 |
| 0.46 | 0.190 | 0.306 | 0.447 | 0.587 | 0.788 |
| 0.77 | 0.190 | 0.308 | 0.472 | 0.647 | 0.945 |
| 1.33 | 0.160 | 0.271 | 0.433 | 0.611 | 1.010 |
| 2.29 | 0.150 | 0.257 | 0.397 | 0.582 | 1.002 |
| 3.98 | 0.153 | 0.270 | 0.413 | 0.603 | 0.999 |
| 6.02 | 0.153 | 0.258 | 0.416 | 0.603 | 1.071 |
| 8.01 | 0.156 | 0.262 | 0.402 | 0.632 | 1.085 |
| 10.00 | 0.165 | 0.267 | 0.414 | 0.655 | 1.076 |
| 11.98 | 0.160 | 0.254 | 0.422 | 0.636 | 1.093 |
| 13.97 | 0.171 | 0.254 | 0.421 | 0.624 | 1.146 |
| 16.01 | 0.157 | 0.258 | 0.428 | 0.656 | 1.170 |

The mean squared displacement of Rb, in Å²:

| Time (ps) | 300 K | 450 K | 600 K | 750 K | 900 K |
| --- | --- | --- | --- | --- | --- |
| 0.05 | 0.022 | 0.034 | 0.045 | 0.057 | 0.068 |
| 0.10 | 0.081 | 0.124 | 0.163 | 0.205 | 0.246 |
| 0.15 | 0.157 | 0.241 | 0.319 | 0.404 | 0.485 |
| 0.26 | 0.293 | 0.458 | 0.617 | 0.793 | 0.976 |
| 0.46 | 0.379 | 0.616 | 0.878 | 1.187 | 1.584 |
| 0.77 | 0.338 | 0.569 | 0.901 | 1.287 | 1.877 |
| 1.33 | 0.321 | 0.534 | 0.831 | 1.193 | 1.911 |
| 2.29 | 0.285 | 0.504 | 0.754 | 1.163 | 1.863 |
| 3.98 | 0.278 | 0.509 | 0.776 | 1.210 | 1.884 |
| 6.02 | 0.293 | 0.534 | 0.791 | 1.252 | 1.975 |
| 8.01 | 0.317 | 0.504 | 0.785 | 1.256 | 2.005 |
| 10.00 | 0.310 | 0.530 | 0.767 | 1.216 | 1.997 |
| 11.98 | 0.320 | 0.498 | 0.831 | 1.169 | 2.031 |
| 13.97 | 0.314 | 0.546 | 0.771 | 1.285 | 2.015 |
| 16.01 | 0.298 | 0.484 | 0.852 | 1.393 | 2.268 |

The mean squared displacement of Ag, in Å²:

| Time (ps) | 300 K | 450 K | 600 K | 750 K | 900 K |
| --- | --- | --- | --- | --- | --- |
| 0.05 | 0.018 | 0.026 | 0.035 | 0.043 | 0.052 |
| 0.10 | 0.062 | 0.093 | 0.124 | 0.151 | 0.184 |
| 0.15 | 0.122 | 0.184 | 0.247 | 0.302 | 0.367 |
| 0.26 | 0.249 | 0.383 | 0.525 | 0.648 | 0.789 |
| 0.46 | 0.391 | 0.645 | 0.932 | 1.195 | 1.498 |
| 0.77 | 0.334 | 0.637 | 1.034 | 1.453 | 1.959 |
| 1.33 | 0.274 | 0.528 | 1.027 | 1.563 | 2.179 |
| 2.29 | 0.271 | 0.548 | 1.124 | 1.835 | 2.474 |
| 3.98 | 0.277 | 0.546 | 1.207 | 2.286 | 2.858 |
| 6.02 | 0.265 | 0.572 | 1.172 | 2.629 | 3.115 |
| 8.01 | 0.266 | 0.541 | 1.184 | 2.906 | 3.400 |
| 10.00 | 0.271 | 0.532 | 1.313 | 3.057 | 3.757 |
| 11.98 | 0.291 | 0.546 | 1.340 | 3.491 | 3.859 |
| 13.97 | 0.288 | 0.544 | 1.450 | 3.813 | 4.050 |
| 16.01 | 0.298 | 0.534 | 1.482 | 4.387 | 4.029 |

The mean squared displacement of Hg, in Å²:

| Time (ps) | 300 K | 450 K | 600 K | 750 K | 900 K |
| --- | --- | --- | --- | --- | --- |
| 0.05 | 0.010 | 0.015 | 0.021 | 0.024 | 0.030 |
| 0.10 | 0.037 | 0.055 | 0.074 | 0.087 | 0.106 |
| 0.15 | 0.074 | 0.111 | 0.150 | 0.177 | 0.215 |
| 0.26 | 0.162 | 0.242 | 0.330 | 0.391 | 0.478 |
| 0.46 | 0.297 | 0.442 | 0.625 | 0.763 | 0.966 |
| 0.77 | 0.317 | 0.477 | 0.734 | 0.956 | 1.366 |
| 1.33 | 0.215 | 0.373 | 0.622 | 0.849 | 1.543 |
| 2.29 | 0.235 | 0.355 | 0.578 | 0.788 | 1.587 |
| 3.98 | 0.235 | 0.403 | 0.623 | 0.822 | 1.603 |
| 6.02 | 0.216 | 0.375 | 0.602 | 0.824 | 1.755 |
| 8.01 | 0.224 | 0.365 | 0.583 | 0.824 | 1.789 |
| 10.00 | 0.229 | 0.362 | 0.582 | 0.889 | 1.879 |
| 11.98 | 0.230 | 0.377 | 0.589 | 0.813 | 1.857 |
| 13.97 | 0.240 | 0.363 | 0.562 | 0.807 | 1.938 |
| 16.01 | 0.257 | 0.389 | 0.568 | 0.850 | 1.886 |

U is the variance of an atom's position along one direction, for the atoms that kept to one site, with their mean position over each picosecond within 1 Å of it, and B = 8π²U is the thermal factor that diffraction would measure. Their errors are from the scatter among copies of one site, and from how far the run was off its temperature, and are doubled, since the copies don't move independently. The counts and the furthest move compare an atom's mean position in the last picosecond with that in the first, so they leave out vibration and fast turning. D is a sixth of the slope of the mean squared displacement, between a tenth and four tenths of the run. It is resolved if it's over three times its error, from resampling the atoms, and ten atoms went beyond 2 Å, or if it's over twice its error and five went beyond 6 Å. The element then diffuses if two went beyond 6 Å, and otherwise D is an upper limit. Short of that, it changes place if any atom went beyond 2 Å, and strays if over a quarter of its atoms didn't keep to one site. Otherwise it vibrates, off its site if half its atoms ended over 0.5 Å from any.

| T (K) | Element | Atoms | Kept one site | Median from a site (Å) | U (Å²) | B (Å²) | Over 2 Å | Over 6 Å | Furthest (Å) | D (cm²/s) | Verdict |
| --- | --- | --- | --- | --- | --- | --- | --- | --- | --- | --- | --- |
| 300 | S | 216 | 216 | 0.12 | 0.0319 ± 0.0004 | 2.52 ± 0.03 | 0 | 0 | 0.4 | not resolved | vibrates |
| 300 | K | 24 | 24 | 0.10 | 0.0407 ± 0.0016 | 3.22 ± 0.13 | 0 | 0 | 0.2 | not resolved | vibrates |
| 300 | As | 72 | 72 | 0.11 | 0.0260 ± 0.0006 | 2.05 ± 0.04 | 0 | 0 | 0.3 | not resolved | vibrates |
| 300 | Rb | 24 | 24 | 0.17 | 0.0498 ± 0.0016 | 3.93 ± 0.13 | 0 | 0 | 0.5 | not resolved | vibrates |
| 300 | Ag | 12 | 12 | 0.14 | 0.0471 ± 0.0020 | 3.72 ± 0.16 | 0 | 0 | 0.4 | not resolved | vibrates |
| 300 | Hg | 12 | 12 | 0.13 | 0.0380 ± 0.0029 | 3.00 ± 0.23 | 0 | 0 | 0.3 | not resolved | vibrates |
| 450 | S | 216 | 214 | 0.16 | 0.0543 ± 0.0018 | 4.29 ± 0.14 | 0 | 0 | 0.8 | not resolved | vibrates |
| 450 | K | 24 | 24 | 0.12 | 0.0686 ± 0.0028 | 5.41 ± 0.22 | 0 | 0 | 0.5 | not resolved | vibrates |
| 450 | As | 72 | 72 | 0.14 | 0.0433 ± 0.0016 | 3.42 ± 0.13 | 0 | 0 | 0.6 | not resolved | vibrates |
| 450 | Rb | 24 | 22 | 0.19 | 0.0819 ± 0.0035 | 6.47 ± 0.27 | 0 | 0 | 0.9 | not resolved | vibrates |
| 450 | Ag | 12 | 10 | 0.15 | 0.0834 ± 0.0045 | 6.59 ± 0.35 | 0 | 0 | 0.4 | not resolved | vibrates |
| 450 | Hg | 12 | 12 | 0.17 | 0.0607 ± 0.0046 | 4.79 ± 0.37 | 0 | 0 | 0.5 | not resolved | vibrates |
| 600 | S | 216 | 196 | 0.25 | 0.0867 ± 0.0027 | 6.85 ± 0.21 | 0 | 0 | 1.7 | not resolved | vibrates |
| 600 | K | 24 | 24 | 0.24 | 0.1067 ± 0.0047 | 8.42 ± 0.37 | 0 | 0 | 0.6 | not resolved | vibrates |
| 600 | As | 72 | 70 | 0.24 | 0.0699 ± 0.0028 | 5.52 ± 0.22 | 0 | 0 | 0.7 | not resolved | vibrates |
| 600 | Rb | 24 | 21 | 0.31 | 0.1251 ± 0.0055 | 9.88 ± 0.44 | 0 | 0 | 0.7 | not resolved | vibrates |
| 600 | Ag | 12 | 1 | 0.88 | none | none | 0 | 0 | 1.6 | not resolved | strays |
| 600 | Hg | 12 | 12 | 0.30 | 0.1000 ± 0.0065 | 7.90 ± 0.51 | 0 | 0 | 0.7 | not resolved | vibrates |
| 750 | S | 216 | 134 | 0.39 | 0.1189 ± 0.0040 | 9.38 ± 0.32 | 0 | 0 | 1.5 | not resolved | strays |
| 750 | K | 24 | 20 | 0.34 | 0.1594 ± 0.0081 | 12.59 ± 0.64 | 0 | 0 | 1.1 | not resolved | vibrates |
| 750 | As | 72 | 58 | 0.37 | 0.0977 ± 0.0042 | 7.71 ± 0.33 | 0 | 0 | 1.0 | not resolved | vibrates |
| 750 | Rb | 24 | 8 | 0.40 | 0.1721 ± 0.0151 | 13.59 ± 1.19 | 0 | 0 | 1.2 | not resolved | strays |
| 750 | Ag | 12 | 0 | 0.81 | none | none | 3 | 1 | 6.3 | not resolved | changes place |
| 750 | Hg | 12 | 8 | 0.41 | 0.1287 ± 0.0064 | 10.16 ± 0.51 | 0 | 0 | 1.1 | not resolved | strays |
| 900 | S | 216 | 24 | 0.69 | 0.1804 ± 0.0049 | 14.24 ± 0.39 | 6 | 0 | 2.4 | not resolved | changes place |
| 900 | K | 24 | 0 | 0.62 | none | none | 1 | 0 | 2.7 | not resolved | changes place |
| 900 | As | 72 | 15 | 0.62 | 0.1462 ± 0.0105 | 11.54 ± 0.83 | 1 | 0 | 2.2 | not resolved | changes place |
| 900 | Rb | 24 | 1 | 0.66 | none | none | 2 | 0 | 2.9 | not resolved | changes place |
| 900 | Ag | 12 | 0 | 1.44 | none | none | 3 | 0 | 4.9 | not resolved | changes place |
| 900 | Hg | 12 | 0 | 0.62 | none | none | 0 | 0 | 1.9 | not resolved | strays |

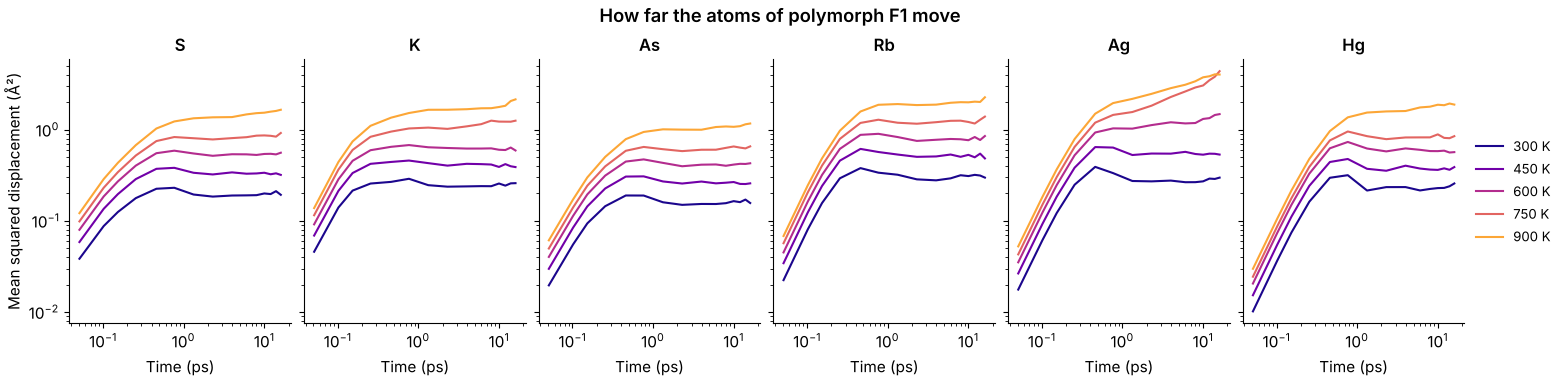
Each element's mean squared displacement against time in polymorph F1, with no defects put in. A level line is bounded motion, such as vibration or a group's turning, and one that keeps rising is hopping, diffusion or the sliding of layers or chains.

### Radial distributions

g(r) is the density of one element's atoms at a distance r from another's, over their mean density. It was gathered in the mean cell in steps of 0.05 Å, and is printed in steps of 0.1 Å from the first that isn't empty.

At 300 K:

| r (Å) | S–S | S–K | S–As | S–Rb | S–Ag | S–Hg | K–K | K–As | K–Rb | K–Ag | K–Hg | As–As | As–Rb | As–Ag | As–Hg | Rb–Rb | Rb–Ag | Rb–Hg | Ag–Ag | Ag–Hg | Hg–Hg |
| --- | --- | --- | --- | --- | --- | --- | --- | --- | --- | --- | --- | --- | --- | --- | --- | --- | --- | --- | --- | --- | --- |
| 1.95 | 0.21 | 0 | 0 | 0 | 0 | 0 | 0 | 0 | 0 | 0 | 0 | 0 | 0 | 0 | 0 | 0 | 0 | 0 | 0 | 0 | 0 |
| 2.05 | 3.50 | 0 | 0.29 | 0 | 0 | 0 | 0 | 0 | 0 | 0 | 0 | 0 | 0 | 0 | 0 | 0 | 0 | 0 | 0 | 0 | 0 |
| 2.15 | 1.37 | 0 | 4.67 | 0 | 0 | 0 | 0 | 0 | 0 | 0 | 0 | 0 | 0 | 0 | 0 | 0 | 0 | 0 | 0 | 0 | 0 |
| 2.25 | 0.02 | 0 | 9.25 | 0 | 0.24 | 0.32 | 0 | 0 | 0 | 0 | 0 | 0 | 0 | 0 | 0 | 0 | 0 | 0 | 0 | 0 | 0 |
| 2.35 | 0 | 0 | 6.13 | 0 | 3.14 | 3.01 | 0 | 0 | 0 | 0 | 0 | 0 | 0 | 0 | 0 | 0 | 0 | 0 | 0 | 0 | 0 |
| 2.45 | 0 | 0 | 0.71 | 0 | 4.86 | 5.38 | 0 | 0 | 0 | 0 | 0 | 0 | 0 | 0 | 0 | 0 | 0 | 0 | 0 | 0 | 0 |
| 2.55 | 0 | 0 | 0.02 | 0 | 3.54 | 4.92 | 0 | 0 | 0 | 0 | 0 | 0 | 0 | 0.14 | 0 | 0 | 0 | 0 | 0 | 0 | 0 |
| 2.65 | 0 | 0 | 0 | 0 | 1.96 | 3.46 | 0 | 0 | 0 | 0 | 0 | 0 | 0 | 0.57 | 0 | 0 | 0 | 0 | 0 | 0 | 0 |
| 2.75 | 0 | 0.02 | 0 | 0 | 0.71 | 1.42 | 0 | 0 | 0 | 0 | 0 | 0 | 0 | 0.46 | 0 | 0 | 0 | 0 | 0 | 0 | 0 |
| 2.85 | 0 | 0.15 | 0 | 0 | 0.58 | 0.80 | 0 | 0 | 0 | 0 | 0 | 0 | 0 | 0.75 | 0.02 | 0 | 0 | 0 | 0 | 0 | 0 |
| 2.95 | 0.03 | 0.97 | 0.06 | 0.03 | 0.81 | 0.46 | 0 | 0 | 0 | 0 | 0 | 0 | 0 | 0.80 | 0.04 | 0 | 0 | 0 | 0 | 0 | 0 |
| 3.05 | 0.23 | 2.76 | 0.31 | 0.34 | 0.93 | 0.39 | 0 | 0.01 | 0 | 0.41 | 0 | 0 | 0 | 0.95 | 0.20 | 0 | 0 | 0 | 0 | 0 | 0 |
| 3.15 | 0.67 | 4.13 | 0.96 | 1.08 | 0.95 | 0.43 | 0 | 0.01 | 0 | 0.55 | 0 | 0.01 | 0 | 0.78 | 0.61 | 0 | 0 | 0 | 0 | 0 | 0 |
| 3.25 | 1.35 | 4.43 | 1.97 | 2.22 | 0.85 | 0.47 | 0 | 0.07 | 0 | 1.51 | 0 | 0.09 | 0 | 0.95 | 1.39 | 0 | 0.16 | 0 | 0 | 0 | 0 |
| 3.35 | 1.76 | 3.46 | 2.28 | 3.22 | 0.80 | 0.39 | 0 | 0.31 | 0 | 3.28 | 0 | 0.21 | 0.04 | 1.58 | 2.62 | 0 | 0.34 | 0.05 | 0 | 0 | 0 |
| 3.45 | 1.89 | 2.69 | 1.81 | 3.76 | 0.56 | 0.46 | 0 | 0.61 | 0 | 4.01 | 0 | 0.36 | 0.06 | 2.30 | 3.75 | 0 | 1.29 | 0.32 | 0 | 0 | 0 |
| 3.55 | 1.62 | 2.06 | 1.29 | 3.62 | 0.61 | 0.78 | 0 | 1.02 | 0 | 4.10 | 0.09 | 0.57 | 0.28 | 2.74 | 4.70 | 0 | 1.83 | 0.61 | 0 | 0 | 0 |
| 3.65 | 1.27 | 1.52 | 0.92 | 2.98 | 0.63 | 0.83 | 0 | 1.78 | 0 | 3.60 | 0.25 | 0.60 | 0.45 | 3.39 | 4.60 | 0 | 3.02 | 1.61 | 0 | 0 | 0.17 |
| 3.75 | 1.24 | 1.17 | 0.78 | 2.25 | 0.81 | 1.02 | 0 | 2.42 | 0 | 3.09 | 0.55 | 0.83 | 0.54 | 3.72 | 3.99 | 0 | 3.28 | 2.23 | 0 | 0 | 0.47 |
| 3.85 | 1.33 | 0.91 | 0.76 | 1.73 | 0.98 | 1.02 | 0 | 2.81 | 0.04 | 1.97 | 0.89 | 1.26 | 1.21 | 3.83 | 2.76 | 0 | 2.93 | 1.86 | 0 | 0 | 0.89 |
| 3.95 | 1.35 | 0.68 | 0.71 | 1.37 | 1.04 | 0.94 | 0.03 | 2.68 | 0.11 | 1.34 | 1.34 | 1.89 | 1.74 | 2.83 | 1.66 | 0 | 2.79 | 1.84 | 0 | 0 | 2.67 |
| 4.05 | 1.40 | 0.58 | 0.73 | 1.03 | 1.13 | 0.87 | 0.03 | 2.58 | 0.30 | 0.67 | 1.61 | 2.64 | 2.73 | 1.57 | 1.69 | 0 | 2.52 | 1.31 | 0 | 0 | 6.16 |
| 4.15 | 1.28 | 0.56 | 0.73 | 0.72 | 1.07 | 0.66 | 0.03 | 2.66 | 0.80 | 0.61 | 1.88 | 2.25 | 2.86 | 0.74 | 1.80 | 0 | 1.38 | 0.77 | 0 | 0 | 6.04 |
| 4.25 | 1.05 | 0.56 | 0.69 | 0.63 | 1.07 | 0.58 | 0.09 | 2.36 | 1.05 | 0.30 | 2.43 | 1.54 | 2.89 | 0.40 | 2.01 | 0 | 1.28 | 0.73 | 0 | 0 | 7.19 |
| 4.35 | 0.92 | 0.62 | 0.72 | 0.47 | 1.01 | 0.68 | 0.46 | 1.96 | 1.70 | 0.46 | 2.77 | 1.24 | 2.70 | 0.20 | 1.58 | 0 | 1.05 | 0.79 | 0 | 0 | 7.44 |
| 4.45 | 0.93 | 0.68 | 0.65 | 0.39 | 1.14 | 0.77 | 0.58 | 1.46 | 2.08 | 0.97 | 2.83 | 0.99 | 2.78 | 0.11 | 1.37 | 0 | 0.94 | 0.64 | 0 | 0 | 3.33 |
| 4.55 | 0.87 | 0.72 | 0.60 | 0.39 | 1.03 | 0.89 | 1.43 | 0.96 | 2.62 | 0.80 | 2.95 | 0.96 | 2.35 | 0.05 | 0.89 | 0 | 1.17 | 1.46 | 0 | 0 | 1.38 |
| 4.65 | 0.82 | 0.69 | 0.55 | 0.44 | 1.05 | 0.88 | 1.75 | 0.68 | 2.75 | 1.02 | 2.70 | 0.78 | 1.76 | 0.08 | 0.50 | 0 | 1.22 | 1.85 | 0 | 0 | 0.21 |
| 4.75 | 0.78 | 0.77 | 0.47 | 0.53 | 1.11 | 0.88 | 1.93 | 0.64 | 2.80 | 1.05 | 1.93 | 0.58 | 1.67 | 0.10 | 0.39 | 0.02 | 1.20 | 1.76 | 0 | 0 | 0.29 |
| 4.85 | 0.78 | 0.81 | 0.41 | 0.70 | 1.20 | 0.81 | 2.36 | 0.77 | 2.88 | 0.98 | 1.71 | 0.39 | 1.33 | 0.25 | 0.22 | 0.05 | 1.57 | 1.33 | 0 | 0 | 0.09 |
| 4.95 | 1.01 | 0.88 | 0.42 | 0.99 | 1.39 | 0.89 | 1.73 | 1.07 | 2.22 | 1.24 | 1.60 | 0.35 | 1.17 | 0.28 | 0.08 | 0.18 | 1.21 | 1.62 | 0 | 0 | 0 |
| 5.05 | 1.28 | 0.95 | 0.44 | 1.20 | 1.38 | 1.03 | 1.45 | 1.07 | 2.65 | 0.95 | 1.81 | 0.43 | 1.11 | 0.36 | 0.03 | 0.24 | 1.38 | 1.27 | 0 | 0 | 0 |
| 5.15 | 1.13 | 0.87 | 0.54 | 1.29 | 1.45 | 1.17 | 1.04 | 1.17 | 1.96 | 1.18 | 1.03 | 0.46 | 1.13 | 0.52 | 0.01 | 0.56 | 1.14 | 1.08 | 0 | 0 | 0 |
| 5.25 | 0.81 | 0.94 | 0.64 | 1.29 | 1.29 | 1.31 | 0.52 | 1.08 | 1.68 | 1.93 | 1.16 | 0.59 | 1.08 | 0.78 | 0.07 | 0.62 | 1.06 | 1.26 | 0 | 0 | 0 |
| 5.35 | 0.76 | 0.90 | 0.86 | 1.16 | 1.19 | 1.21 | 0.23 | 0.96 | 1.85 | 2.16 | 0.85 | 0.73 | 1.33 | 0.83 | 0.10 | 1.06 | 0.77 | 1.13 | 0 | 0 | 0 |
| 5.45 | 0.78 | 0.84 | 1.12 | 1.01 | 1.07 | 1.07 | 0.07 | 1.07 | 1.82 | 2.13 | 0.65 | 0.96 | 1.34 | 1.14 | 0.20 | 1.28 | 0.59 | 1.11 | 0 | 0 | 0 |
| 5.55 | 0.87 | 0.70 | 1.40 | 0.89 | 1.19 | 1.04 | 0.09 | 1.05 | 1.52 | 1.66 | 0.46 | 1.06 | 1.27 | 1.33 | 0.37 | 1.38 | 0.34 | 1.34 | 0 | 0 | 0 |
| 5.65 | 0.96 | 0.76 | 1.59 | 0.72 | 1.22 | 1.00 | 0.03 | 0.99 | 1.31 | 1.10 | 0.60 | 1.03 | 1.21 | 1.45 | 0.53 | 1.14 | 0.22 | 1.53 | 0 | 0 | 0 |
| 5.75 | 1.01 | 0.86 | 1.73 | 0.68 | 1.11 | 1.03 | 0.05 | 1.00 | 1.09 | 0.62 | 0.80 | 0.98 | 1.00 | 1.32 | 0.83 | 1.32 | 0.05 | 1.47 | 0 | 0 | 0 |
| 5.85 | 1.05 | 0.98 | 1.69 | 0.65 | 1.00 | 0.97 | 0.27 | 1.01 | 0.89 | 0.42 | 0.52 | 0.88 | 0.94 | 1.10 | 0.94 | 0.98 | 0.10 | 1.67 | 0 | 0 | 0 |
| 5.95 | 1.05 | 1.02 | 1.59 | 0.74 | 0.97 | 1.00 | 0.36 | 0.94 | 0.72 | 0.39 | 0.67 | 0.81 | 0.73 | 1.08 | 1.20 | 0.59 | 0.05 | 1.34 | 0.06 | 0 | 0 |

At 450 K:

| r (Å) | S–S | S–K | S–As | S–Rb | S–Ag | S–Hg | K–K | K–As | K–Rb | K–Ag | K–Hg | As–As | As–Rb | As–Ag | As–Hg | Rb–Rb | Rb–Ag | Rb–Hg | Ag–Ag | Ag–Hg | Hg–Hg |
| --- | --- | --- | --- | --- | --- | --- | --- | --- | --- | --- | --- | --- | --- | --- | --- | --- | --- | --- | --- | --- | --- |
| 1.95 | 0.42 | 0 | 0 | 0 | 0 | 0 | 0 | 0 | 0 | 0 | 0 | 0 | 0 | 0 | 0 | 0 | 0 | 0 | 0 | 0 | 0 |
| 2.05 | 2.98 | 0 | 0.56 | 0 | 0 | 0 | 0 | 0 | 0 | 0 | 0 | 0 | 0 | 0 | 0 | 0 | 0 | 0 | 0 | 0 | 0 |
| 2.15 | 1.68 | 0 | 4.62 | 0 | 0.01 | 0 | 0 | 0 | 0 | 0 | 0 | 0 | 0 | 0 | 0 | 0 | 0 | 0 | 0 | 0 | 0 |
| 2.25 | 0.10 | 0 | 8.94 | 0 | 0.68 | 0.35 | 0 | 0 | 0 | 0 | 0 | 0 | 0 | 0 | 0 | 0 | 0 | 0 | 0 | 0 | 0 |
| 2.35 | 0 | 0 | 6.00 | 0 | 2.94 | 3.15 | 0 | 0 | 0 | 0 | 0 | 0 | 0 | 0 | 0 | 0 | 0 | 0 | 0 | 0 | 0 |
| 2.45 | 0 | 0 | 1.17 | 0 | 4.59 | 5.40 | 0 | 0 | 0 | 0 | 0 | 0 | 0 | 0.19 | 0 | 0 | 0 | 0 | 0 | 0 | 0 |
| 2.55 | 0 | 0 | 0.11 | 0 | 3.44 | 4.56 | 0 | 0 | 0 | 0 | 0 | 0 | 0 | 0.37 | 0 | 0 | 0 | 0 | 0 | 0 | 0 |
| 2.65 | 0 | 0 | 0.01 | 0 | 1.77 | 3.20 | 0 | 0 | 0 | 0 | 0 | 0 | 0 | 0.45 | 0 | 0 | 0 | 0 | 0 | 0 | 0 |
| 2.75 | 0 | 0.05 | 0 | 0 | 1.08 | 1.64 | 0 | 0 | 0 | 0 | 0 | 0 | 0 | 0.77 | 0 | 0 | 0 | 0 | 0 | 0 | 0 |
| 2.85 | 0.01 | 0.36 | 0.03 | 0.02 | 0.85 | 0.94 | 0 | 0 | 0 | 0 | 0 | 0 | 0 | 0.71 | 0 | 0 | 0 | 0 | 0 | 0 | 0 |
| 2.95 | 0.10 | 1.31 | 0.13 | 0.14 | 0.67 | 0.63 | 0 | 0 | 0 | 0.06 | 0 | 0 | 0 | 0.64 | 0.17 | 0 | 0 | 0 | 0 | 0 | 0 |
| 3.05 | 0.32 | 2.44 | 0.44 | 0.57 | 0.70 | 0.40 | 0 | 0 | 0 | 0.42 | 0 | 0.02 | 0 | 0.64 | 0.34 | 0 | 0 | 0 | 0 | 0 | 0 |
| 3.15 | 0.71 | 3.82 | 0.99 | 1.28 | 0.87 | 0.45 | 0 | 0.03 | 0 | 0.96 | 0 | 0.03 | 0 | 0.96 | 0.69 | 0 | 0.06 | 0 | 0 | 0 | 0 |
| 3.25 | 1.28 | 3.71 | 1.69 | 2.37 | 0.87 | 0.44 | 0 | 0.17 | 0 | 1.22 | 0 | 0.06 | 0.03 | 1.06 | 1.64 | 0 | 0.26 | 0.11 | 0 | 0 | 0 |
| 3.35 | 1.70 | 3.32 | 1.91 | 3.04 | 0.77 | 0.51 | 0 | 0.34 | 0 | 3.00 | 0 | 0.23 | 0.08 | 1.45 | 2.29 | 0 | 0.75 | 0.10 | 0 | 0 | 0 |
| 3.45 | 1.75 | 2.81 | 1.78 | 3.24 | 0.73 | 0.60 | 0 | 0.63 | 0 | 3.16 | 0 | 0.43 | 0.16 | 2.07 | 3.49 | 0 | 0.75 | 0.70 | 0 | 0 | 0 |
| 3.55 | 1.60 | 2.14 | 1.28 | 3.00 | 0.71 | 0.88 | 0 | 1.06 | 0 | 3.11 | 0.09 | 0.64 | 0.26 | 2.67 | 4.15 | 0 | 1.42 | 0.89 | 0 | 0 | 0 |
| 3.65 | 1.34 | 1.67 | 1.01 | 2.77 | 0.83 | 0.90 | 0 | 1.66 | 0.08 | 3.87 | 0.17 | 0.71 | 0.47 | 3.40 | 4.41 | 0 | 1.97 | 1.34 | 0 | 0 | 0.51 |
| 3.75 | 1.17 | 1.29 | 0.84 | 2.27 | 0.88 | 0.87 | 0 | 2.27 | 0.02 | 2.76 | 0.68 | 0.91 | 0.73 | 3.40 | 4.13 | 0 | 2.71 | 1.75 | 0 | 0 | 1.43 |
| 3.85 | 1.23 | 1.02 | 0.72 | 1.73 | 0.89 | 0.84 | 0.04 | 2.43 | 0.13 | 2.08 | 0.79 | 1.50 | 1.14 | 3.52 | 3.09 | 0 | 2.61 | 1.82 | 0 | 0 | 2.57 |
| 3.95 | 1.33 | 0.82 | 0.69 | 1.39 | 0.93 | 0.89 | 0.11 | 2.54 | 0.23 | 1.58 | 1.40 | 1.84 | 1.79 | 2.74 | 2.22 | 0 | 2.01 | 1.66 | 0 | 0 | 2.72 |
| 4.05 | 1.30 | 0.67 | 0.73 | 1.22 | 1.06 | 0.85 | 0.10 | 2.76 | 0.53 | 1.19 | 1.98 | 2.45 | 2.38 | 1.93 | 1.97 | 0 | 2.60 | 1.19 | 0 | 0 | 4.10 |
| 4.15 | 1.29 | 0.66 | 0.68 | 0.87 | 1.05 | 0.75 | 0.06 | 2.59 | 0.70 | 1.14 | 2.15 | 2.09 | 2.62 | 0.98 | 1.60 | 0 | 2.79 | 0.98 | 0 | 0 | 4.82 |
| 4.25 | 1.11 | 0.65 | 0.70 | 0.70 | 1.06 | 0.73 | 0.40 | 2.22 | 1.36 | 0.65 | 1.86 | 1.47 | 2.79 | 0.50 | 1.66 | 0.03 | 1.80 | 0.97 | 0 | 0 | 6.46 |
| 4.35 | 0.99 | 0.63 | 0.70 | 0.60 | 1.02 | 0.69 | 0.56 | 1.95 | 1.60 | 0.71 | 2.55 | 1.15 | 2.75 | 0.35 | 1.41 | 0 | 1.40 | 0.95 | 0 | 0 | 5.11 |
| 4.45 | 0.90 | 0.65 | 0.71 | 0.51 | 1.15 | 0.75 | 1.05 | 1.53 | 2.18 | 0.96 | 2.35 | 0.87 | 2.53 | 0.27 | 1.16 | 0 | 1.27 | 1.05 | 0 | 0 | 4.20 |
| 4.55 | 0.89 | 0.67 | 0.66 | 0.49 | 1.03 | 0.79 | 1.13 | 1.20 | 2.35 | 0.79 | 2.69 | 0.79 | 1.96 | 0.14 | 0.96 | 0 | 1.14 | 1.38 | 0 | 0 | 1.52 |
| 4.65 | 0.84 | 0.68 | 0.61 | 0.49 | 1.00 | 0.76 | 1.56 | 0.88 | 2.71 | 1.06 | 2.13 | 0.67 | 1.69 | 0.17 | 0.75 | 0 | 1.40 | 1.32 | 0 | 0 | 1.77 |
| 4.75 | 0.80 | 0.77 | 0.53 | 0.67 | 1.02 | 0.87 | 2.01 | 0.90 | 2.56 | 1.24 | 2.31 | 0.58 | 1.84 | 0.18 | 0.46 | 0.15 | 1.22 | 1.32 | 0 | 0 | 0.90 |
| 4.85 | 0.83 | 0.80 | 0.50 | 0.76 | 1.14 | 0.83 | 1.91 | 0.84 | 2.76 | 1.29 | 1.81 | 0.49 | 1.41 | 0.27 | 0.40 | 0.10 | 0.86 | 1.43 | 0 | 0 | 0.29 |
| 4.95 | 1.03 | 0.84 | 0.48 | 0.95 | 1.20 | 0.91 | 1.62 | 0.95 | 2.23 | 1.03 | 1.83 | 0.46 | 1.36 | 0.32 | 0.15 | 0.32 | 1.03 | 1.14 | 0 | 0 | 0.27 |
| 5.05 | 1.19 | 0.78 | 0.52 | 1.04 | 1.41 | 0.97 | 1.19 | 1.10 | 2.13 | 1.34 | 1.52 | 0.49 | 1.20 | 0.56 | 0.12 | 0.39 | 1.06 | 1.67 | 0 | 0 | 0 |
| 5.15 | 1.12 | 0.93 | 0.57 | 1.20 | 1.35 | 1.15 | 0.89 | 0.94 | 1.87 | 1.56 | 1.39 | 0.57 | 1.26 | 0.53 | 0.05 | 0.29 | 1.08 | 0.93 | 0 | 0 | 0.09 |
| 5.25 | 0.92 | 0.82 | 0.71 | 1.11 | 1.37 | 1.26 | 0.90 | 1.05 | 1.93 | 1.69 | 1.04 | 0.64 | 1.35 | 0.62 | 0.08 | 0.75 | 0.65 | 0.98 | 0 | 0 | 0 |
| 5.35 | 0.82 | 0.82 | 0.90 | 1.13 | 1.35 | 1.27 | 0.35 | 1.06 | 1.53 | 1.78 | 1.29 | 0.77 | 1.28 | 0.85 | 0.16 | 0.80 | 0.71 | 1.45 | 0 | 0 | 0 |
| 5.45 | 0.81 | 0.83 | 1.13 | 1.01 | 1.21 | 1.20 | 0.21 | 1.02 | 1.58 | 1.61 | 0.81 | 0.69 | 1.30 | 1.09 | 0.26 | 0.68 | 0.72 | 1.41 | 0 | 0 | 0 |
| 5.55 | 0.83 | 0.84 | 1.30 | 0.91 | 1.18 | 1.08 | 0.20 | 0.94 | 1.40 | 1.55 | 0.62 | 0.85 | 1.22 | 1.01 | 0.36 | 1.15 | 0.58 | 1.17 | 0.07 | 0 | 0 |
| 5.65 | 0.90 | 0.85 | 1.46 | 0.79 | 1.16 | 1.06 | 0.17 | 1.02 | 1.26 | 1.07 | 0.67 | 0.89 | 1.15 | 1.08 | 0.52 | 1.00 | 0.53 | 1.47 | 0.28 | 0 | 0 |
| 5.75 | 0.96 | 0.93 | 1.55 | 0.75 | 1.15 | 1.04 | 0.22 | 1.00 | 1.03 | 0.81 | 0.85 | 0.87 | 0.98 | 1.15 | 0.71 | 0.95 | 0.49 | 1.53 | 0.14 | 0.03 | 0 |
| 5.85 | 1.00 | 0.99 | 1.56 | 0.81 | 0.95 | 1.04 | 0.25 | 0.91 | 0.81 | 0.57 | 0.74 | 0.91 | 0.97 | 1.11 | 0.94 | 0.94 | 0.33 | 1.38 | 0.33 | 0 | 0 |
| 5.95 | 1.04 | 1.06 | 1.47 | 0.89 | 0.95 | 0.99 | 0.40 | 0.87 | 0.81 | 0.47 | 0.76 | 0.79 | 0.80 | 1.04 | 0.99 | 0.81 | 0.14 | 1.52 | 0.19 | 0.03 | 0 |

At 600 K:

| r (Å) | S–S | S–K | S–As | S–Rb | S–Ag | S–Hg | K–K | K–As | K–Rb | K–Ag | K–Hg | As–As | As–Rb | As–Ag | As–Hg | Rb–Rb | Rb–Ag | Rb–Hg | Ag–Ag | Ag–Hg | Hg–Hg |
| --- | --- | --- | --- | --- | --- | --- | --- | --- | --- | --- | --- | --- | --- | --- | --- | --- | --- | --- | --- | --- | --- |
| 1.95 | 0.53 | 0 | 0.01 | 0 | 0 | 0 | 0 | 0 | 0 | 0 | 0 | 0 | 0 | 0 | 0 | 0 | 0 | 0 | 0 | 0 | 0 |
| 2.05 | 2.86 | 0 | 0.70 | 0 | 0 | 0 | 0 | 0 | 0 | 0 | 0 | 0 | 0 | 0 | 0 | 0 | 0 | 0 | 0 | 0 | 0 |
| 2.15 | 1.71 | 0 | 4.89 | 0 | 0.05 | 0 | 0 | 0 | 0 | 0 | 0 | 0 | 0 | 0 | 0 | 0 | 0 | 0 | 0 | 0 | 0 |
| 2.25 | 0.17 | 0 | 8.44 | 0 | 0.48 | 0.51 | 0 | 0 | 0 | 0 | 0 | 0 | 0 | 0 | 0 | 0 | 0 | 0 | 0 | 0 | 0 |
| 2.35 | 0.01 | 0 | 5.74 | 0 | 2.46 | 3.36 | 0 | 0 | 0 | 0 | 0 | 0 | 0 | 0.10 | 0 | 0 | 0 | 0 | 0 | 0 | 0 |
| 2.45 | 0 | 0 | 1.71 | 0 | 3.96 | 5.21 | 0 | 0 | 0 | 0 | 0 | 0 | 0 | 0.22 | 0 | 0 | 0 | 0 | 0 | 0 | 0 |
| 2.55 | 0 | 0 | 0.24 | 0 | 3.63 | 4.39 | 0 | 0 | 0 | 0 | 0 | 0 | 0 | 0.67 | 0 | 0 | 0 | 0 | 0 | 0 | 0 |
| 2.65 | 0 | 0.02 | 0.03 | 0 | 2.10 | 3.05 | 0 | 0 | 0 | 0 | 0 | 0 | 0 | 0.59 | 0 | 0 | 0 | 0 | 0 | 0 | 0 |
| 2.75 | 0 | 0.12 | 0.01 | 0 | 1.29 | 1.63 | 0 | 0 | 0 | 0 | 0 | 0 | 0 | 0.78 | 0.07 | 0 | 0 | 0 | 0 | 0 | 0 |
| 2.85 | 0.03 | 0.56 | 0.05 | 0.03 | 0.92 | 0.92 | 0 | 0 | 0 | 0 | 0 | 0 | 0 | 0.75 | 0.07 | 0 | 0 | 0 | 0 | 0 | 0 |
| 2.95 | 0.12 | 1.51 | 0.23 | 0.26 | 0.77 | 0.59 | 0 | 0.01 | 0 | 0.20 | 0 | 0.01 | 0 | 0.66 | 0.15 | 0 | 0 | 0 | 0 | 0 | 0 |
| 3.05 | 0.39 | 2.50 | 0.48 | 0.69 | 0.79 | 0.59 | 0 | 0.04 | 0 | 0.61 | 0 | 0.04 | 0 | 0.76 | 0.28 | 0 | 0.12 | 0 | 0 | 0 | 0 |
| 3.15 | 0.72 | 3.16 | 0.95 | 1.48 | 0.83 | 0.48 | 0 | 0.11 | 0 | 0.75 | 0 | 0.08 | 0.01 | 1.21 | 0.67 | 0 | 0.06 | 0 | 0 | 0 | 0 |
| 3.25 | 1.20 | 3.37 | 1.54 | 2.13 | 0.92 | 0.60 | 0 | 0.17 | 0 | 1.24 | 0.05 | 0.11 | 0.04 | 0.99 | 1.47 | 0 | 0.38 | 0.21 | 0 | 0 | 0 |
| 3.35 | 1.65 | 3.16 | 1.80 | 2.75 | 0.98 | 0.69 | 0 | 0.32 | 0.03 | 1.84 | 0.16 | 0.29 | 0.06 | 1.53 | 2.22 | 0 | 0.97 | 0.20 | 0 | 0 | 0 |
| 3.45 | 1.68 | 2.60 | 1.62 | 3.01 | 0.93 | 0.75 | 0 | 0.65 | 0.02 | 2.54 | 0 | 0.34 | 0.19 | 2.06 | 3.66 | 0 | 1.35 | 0.52 | 0 | 0 | 0.39 |
| 3.55 | 1.53 | 2.09 | 1.32 | 2.90 | 0.97 | 0.82 | 0 | 0.97 | 0.09 | 2.45 | 0.31 | 0.51 | 0.30 | 2.36 | 4.21 | 0 | 1.54 | 0.77 | 0 | 0 | 0.36 |
| 3.65 | 1.34 | 1.78 | 1.12 | 2.55 | 0.89 | 0.79 | 0 | 1.38 | 0.02 | 2.45 | 0.47 | 0.60 | 0.49 | 3.04 | 4.02 | 0 | 1.93 | 1.37 | 0 | 0 | 0.86 |
| 3.75 | 1.16 | 1.43 | 0.88 | 2.19 | 0.86 | 0.86 | 0 | 2.02 | 0.20 | 2.36 | 0.73 | 0.98 | 0.85 | 2.95 | 3.65 | 0 | 2.15 | 1.75 | 0 | 0 | 1.78 |
| 3.85 | 1.19 | 1.18 | 0.72 | 1.87 | 0.81 | 0.80 | 0.12 | 2.37 | 0.19 | 2.47 | 0.77 | 1.33 | 1.19 | 2.73 | 3.25 | 0 | 2.66 | 1.16 | 0 | 0 | 2.46 |
| 3.95 | 1.24 | 0.99 | 0.70 | 1.32 | 0.97 | 0.90 | 0.14 | 2.65 | 0.42 | 2.01 | 1.54 | 1.72 | 1.79 | 2.39 | 2.66 | 0 | 2.38 | 1.80 | 0 | 0 | 2.34 |
| 4.05 | 1.29 | 0.84 | 0.70 | 1.19 | 0.91 | 0.79 | 0.28 | 2.49 | 0.52 | 1.78 | 1.77 | 1.99 | 2.31 | 1.90 | 1.74 | 0 | 2.48 | 1.70 | 0.14 | 0 | 3.20 |
| 4.15 | 1.25 | 0.71 | 0.64 | 0.97 | 1.05 | 0.76 | 0.30 | 2.46 | 0.89 | 1.13 | 1.89 | 1.90 | 2.52 | 1.38 | 1.79 | 0 | 2.09 | 0.86 | 0.13 | 0 | 3.05 |
| 4.25 | 1.13 | 0.72 | 0.68 | 0.83 | 1.11 | 0.78 | 0.60 | 2.23 | 1.29 | 1.07 | 1.65 | 1.59 | 2.40 | 0.89 | 1.52 | 0.03 | 1.68 | 1.20 | 0 | 0 | 3.80 |
| 4.35 | 1.01 | 0.68 | 0.64 | 0.79 | 0.91 | 0.74 | 0.70 | 1.84 | 1.68 | 1.06 | 2.12 | 1.36 | 2.57 | 0.72 | 1.29 | 0 | 1.87 | 1.12 | 0 | 0 | 4.82 |
| 4.45 | 0.94 | 0.67 | 0.65 | 0.67 | 1.00 | 0.68 | 1.07 | 1.75 | 1.76 | 0.78 | 2.02 | 1.09 | 2.40 | 0.62 | 1.14 | 0.11 | 1.24 | 0.81 | 0 | 0 | 3.80 |
| 4.55 | 0.92 | 0.76 | 0.65 | 0.63 | 1.02 | 0.81 | 1.21 | 1.55 | 2.13 | 1.30 | 1.94 | 0.91 | 2.11 | 0.51 | 0.86 | 0.08 | 1.38 | 1.21 | 0.11 | 0 | 3.11 |
| 4.65 | 0.87 | 0.69 | 0.61 | 0.62 | 1.08 | 0.81 | 1.19 | 1.34 | 2.18 | 0.90 | 2.04 | 0.75 | 1.86 | 0.52 | 0.64 | 0.13 | 1.27 | 1.08 | 0.11 | 0 | 2.00 |
| 4.75 | 0.85 | 0.80 | 0.57 | 0.72 | 1.03 | 0.74 | 1.52 | 1.04 | 2.44 | 1.44 | 2.51 | 0.62 | 1.65 | 0.37 | 0.57 | 0.18 | 0.86 | 1.27 | 0 | 0 | 1.83 |
| 4.85 | 0.88 | 0.79 | 0.54 | 0.75 | 1.08 | 0.76 | 1.41 | 0.94 | 2.58 | 1.19 | 2.19 | 0.57 | 1.57 | 0.53 | 0.52 | 0.14 | 0.87 | 1.41 | 0.10 | 0 | 1.07 |
| 4.95 | 1.04 | 0.80 | 0.55 | 0.89 | 1.16 | 0.80 | 1.17 | 0.98 | 2.48 | 1.35 | 1.68 | 0.50 | 1.38 | 0.43 | 0.43 | 0.51 | 0.82 | 1.30 | 0.28 | 0 | 0.75 |
| 5.05 | 1.15 | 0.76 | 0.59 | 0.92 | 1.23 | 0.93 | 1.32 | 1.05 | 2.34 | 1.57 | 1.48 | 0.47 | 1.28 | 0.43 | 0.26 | 0.36 | 0.94 | 1.32 | 0.18 | 0 | 0.63 |
| 5.15 | 1.10 | 0.75 | 0.65 | 1.02 | 1.24 | 1.11 | 1.14 | 1.03 | 1.91 | 1.06 | 1.81 | 0.55 | 1.25 | 0.65 | 0.24 | 0.56 | 0.56 | 1.12 | 0.43 | 0 | 0.09 |
| 5.25 | 0.96 | 0.78 | 0.73 | 0.99 | 1.32 | 1.24 | 0.64 | 0.98 | 1.73 | 1.18 | 1.31 | 0.66 | 1.31 | 0.68 | 0.20 | 0.74 | 0.72 | 1.27 | 0.25 | 0 | 0 |
| 5.35 | 0.84 | 0.82 | 0.92 | 1.05 | 1.39 | 1.28 | 0.66 | 1.11 | 1.39 | 1.70 | 1.16 | 0.65 | 1.30 | 0.69 | 0.32 | 0.88 | 0.66 | 1.24 | 0.64 | 0 | 0.08 |
| 5.45 | 0.83 | 0.82 | 1.07 | 0.97 | 1.27 | 1.26 | 0.50 | 0.93 | 1.54 | 1.23 | 1.12 | 0.74 | 1.19 | 0.75 | 0.29 | 0.81 | 0.44 | 1.27 | 0.46 | 0 | 0 |
| 5.55 | 0.87 | 0.92 | 1.23 | 0.87 | 1.20 | 1.17 | 0.32 | 0.85 | 1.48 | 1.52 | 0.94 | 0.85 | 1.17 | 0.78 | 0.42 | 0.78 | 0.33 | 1.48 | 1.26 | 0 | 0 |
| 5.65 | 0.90 | 0.85 | 1.38 | 0.85 | 1.11 | 1.14 | 0.29 | 0.83 | 1.34 | 1.31 | 0.81 | 0.80 | 1.16 | 0.92 | 0.57 | 0.90 | 0.57 | 1.50 | 1.29 | 0 | 0 |
| 5.75 | 0.96 | 0.92 | 1.45 | 0.86 | 1.15 | 1.08 | 0.31 | 0.88 | 1.18 | 0.90 | 0.59 | 0.89 | 1.00 | 0.88 | 0.63 | 0.83 | 0.45 | 1.66 | 1.32 | 0.03 | 0.07 |
| 5.85 | 1.02 | 0.96 | 1.51 | 0.88 | 0.95 | 1.11 | 0.43 | 0.79 | 1.07 | 0.80 | 0.74 | 0.88 | 0.96 | 1.00 | 0.73 | 0.62 | 0.60 | 1.27 | 1.54 | 0 | 0.13 |
| 5.95 | 1.02 | 1.04 | 1.46 | 0.90 | 0.91 | 1.10 | 0.49 | 0.91 | 0.81 | 0.78 | 0.57 | 0.87 | 0.87 | 0.87 | 0.72 | 0.74 | 0.53 | 1.18 | 1.81 | 0.06 | 0.13 |

At 750 K:

| r (Å) | S–S | S–K | S–As | S–Rb | S–Ag | S–Hg | K–K | K–As | K–Rb | K–Ag | K–Hg | As–As | As–Rb | As–Ag | As–Hg | Rb–Rb | Rb–Ag | Rb–Hg | Ag–Ag | Ag–Hg | Hg–Hg |
| --- | --- | --- | --- | --- | --- | --- | --- | --- | --- | --- | --- | --- | --- | --- | --- | --- | --- | --- | --- | --- | --- |
| 1.95 | 0.71 | 0 | 0.01 | 0 | 0 | 0 | 0 | 0 | 0 | 0 | 0 | 0 | 0 | 0 | 0 | 0 | 0 | 0 | 0 | 0 | 0 |
| 2.05 | 2.69 | 0 | 0.88 | 0 | 0 | 0 | 0 | 0 | 0 | 0 | 0 | 0 | 0 | 0 | 0 | 0 | 0 | 0 | 0 | 0 | 0 |
| 2.15 | 1.69 | 0 | 4.93 | 0 | 0.08 | 0.01 | 0 | 0 | 0 | 0 | 0 | 0 | 0 | 0 | 0 | 0 | 0 | 0 | 0 | 0 | 0 |
| 2.25 | 0.29 | 0 | 8.01 | 0 | 0.74 | 0.79 | 0 | 0 | 0 | 0 | 0 | 0 | 0 | 0 | 0 | 0 | 0 | 0 | 0 | 0 | 0 |
| 2.35 | 0.02 | 0 | 5.75 | 0 | 2.97 | 3.63 | 0 | 0 | 0 | 0 | 0 | 0 | 0 | 0.07 | 0 | 0 | 0 | 0 | 0 | 0 | 0 |
| 2.45 | 0 | 0 | 2.07 | 0 | 3.86 | 4.83 | 0 | 0 | 0 | 0 | 0 | 0 | 0 | 0.13 | 0 | 0 | 0 | 0 | 0 | 0 | 0 |
| 2.55 | 0 | 0 | 0.46 | 0 | 3.42 | 4.25 | 0 | 0 | 0 | 0 | 0 | 0 | 0 | 0.30 | 0 | 0 | 0 | 0 | 0 | 0 | 0 |
| 2.65 | 0.01 | 0.04 | 0.08 | 0 | 2.18 | 2.81 | 0 | 0 | 0 | 0 | 0 | 0 | 0 | 0.31 | 0 | 0 | 0 | 0 | 0 | 0 | 0 |
| 2.75 | 0.02 | 0.20 | 0.04 | 0 | 1.48 | 1.72 | 0 | 0 | 0 | 0 | 0 | 0 | 0 | 0.51 | 0.05 | 0 | 0 | 0 | 0 | 0 | 0 |
| 2.85 | 0.05 | 0.79 | 0.10 | 0.09 | 1.09 | 1.05 | 0 | 0 | 0 | 0 | 0 | 0.01 | 0 | 0.45 | 0.12 | 0 | 0 | 0 | 0.28 | 0 | 0 |
| 2.95 | 0.17 | 1.42 | 0.25 | 0.33 | 0.78 | 0.74 | 0 | 0.01 | 0 | 0.40 | 0 | 0.01 | 0 | 0.40 | 0.20 | 0 | 0.07 | 0 | 0.54 | 0 | 0 |
| 3.05 | 0.41 | 2.42 | 0.54 | 0.79 | 0.80 | 0.62 | 0 | 0.08 | 0 | 0.94 | 0 | 0.05 | 0.02 | 0.52 | 0.44 | 0 | 0.13 | 0 | 0.76 | 0 | 0 |
| 3.15 | 0.77 | 2.98 | 0.98 | 1.61 | 0.83 | 0.62 | 0 | 0.10 | 0 | 1.18 | 0 | 0.09 | 0.04 | 0.77 | 0.94 | 0 | 0.29 | 0.18 | 0 | 0 | 0 |
| 3.25 | 1.18 | 3.04 | 1.46 | 2.19 | 0.98 | 0.62 | 0 | 0.28 | 0 | 1.50 | 0.16 | 0.14 | 0.07 | 0.98 | 1.44 | 0 | 0.50 | 0.11 | 0.89 | 0 | 0 |
| 3.35 | 1.44 | 3.02 | 1.68 | 2.68 | 0.92 | 0.62 | 0 | 0.37 | 0.05 | 1.99 | 0.16 | 0.26 | 0.11 | 1.24 | 2.35 | 0 | 0.94 | 0.47 | 0.21 | 0 | 0 |
| 3.45 | 1.62 | 2.47 | 1.57 | 2.51 | 0.72 | 0.77 | 0 | 0.52 | 0.05 | 2.41 | 0.15 | 0.32 | 0.18 | 1.62 | 3.18 | 0 | 0.79 | 0.74 | 0.39 | 0 | 0.39 |
| 3.55 | 1.50 | 2.18 | 1.39 | 2.53 | 0.84 | 0.82 | 0 | 0.68 | 0.02 | 2.61 | 0.37 | 0.39 | 0.39 | 2.06 | 4.00 | 0 | 1.36 | 1.01 | 0.38 | 0 | 0.19 |
| 3.65 | 1.36 | 1.71 | 1.05 | 2.28 | 0.88 | 0.73 | 0.04 | 1.37 | 0.15 | 2.43 | 0.62 | 0.61 | 0.43 | 2.49 | 4.18 | 0 | 1.50 | 1.10 | 0.17 | 0 | 1.23 |
| 3.75 | 1.21 | 1.44 | 0.85 | 2.05 | 0.89 | 0.86 | 0 | 1.67 | 0.19 | 2.37 | 1.29 | 0.86 | 0.67 | 2.75 | 3.73 | 0 | 1.96 | 1.33 | 0.50 | 0 | 1.33 |
| 3.85 | 1.13 | 1.22 | 0.74 | 1.80 | 0.82 | 0.80 | 0.04 | 2.19 | 0.36 | 2.45 | 1.34 | 1.32 | 0.98 | 2.78 | 3.03 | 0 | 2.49 | 1.46 | 0.32 | 0 | 1.58 |
| 3.95 | 1.25 | 1.11 | 0.71 | 1.43 | 0.93 | 0.71 | 0.11 | 2.47 | 0.40 | 2.07 | 1.32 | 1.84 | 1.51 | 2.42 | 2.41 | 0 | 1.99 | 1.24 | 0 | 0.15 | 1.94 |
| 4.05 | 1.20 | 0.93 | 0.67 | 1.31 | 0.84 | 0.81 | 0.14 | 2.46 | 0.79 | 2.29 | 1.75 | 1.90 | 1.70 | 2.24 | 2.28 | 0.04 | 1.93 | 1.36 | 0.14 | 0.14 | 3.16 |
| 4.15 | 1.21 | 0.77 | 0.66 | 1.14 | 0.89 | 0.77 | 0.41 | 2.48 | 1.09 | 2.04 | 1.57 | 2.06 | 2.17 | 1.76 | 1.70 | 0.07 | 2.14 | 1.81 | 0.28 | 0 | 5.58 |
| 4.25 | 1.13 | 0.77 | 0.67 | 0.97 | 0.90 | 0.67 | 0.68 | 2.19 | 1.05 | 1.62 | 1.53 | 1.64 | 2.42 | 1.22 | 1.59 | 0.06 | 1.78 | 0.75 | 0.65 | 0.06 | 3.63 |
| 4.35 | 1.06 | 0.74 | 0.68 | 0.89 | 0.92 | 0.79 | 0.68 | 1.97 | 1.16 | 1.24 | 2.01 | 1.32 | 2.49 | 1.11 | 1.32 | 0 | 2.08 | 0.96 | 0.12 | 0.06 | 3.34 |
| 4.45 | 0.98 | 0.77 | 0.64 | 0.72 | 0.95 | 0.85 | 0.98 | 1.76 | 2.04 | 0.89 | 1.74 | 1.05 | 2.47 | 0.78 | 0.96 | 0.06 | 1.33 | 1.27 | 0.36 | 0 | 3.55 |
| 4.55 | 0.90 | 0.74 | 0.64 | 0.71 | 0.92 | 0.82 | 1.27 | 1.73 | 1.71 | 1.28 | 2.15 | 0.89 | 2.12 | 0.71 | 0.98 | 0.14 | 1.33 | 1.05 | 0.11 | 0.06 | 3.06 |
| 4.65 | 0.86 | 0.82 | 0.59 | 0.75 | 1.02 | 0.75 | 1.11 | 1.36 | 2.13 | 1.43 | 1.63 | 0.72 | 2.01 | 0.68 | 0.71 | 0.22 | 1.19 | 1.36 | 0.43 | 0 | 2.50 |
| 4.75 | 0.86 | 0.77 | 0.57 | 0.77 | 0.98 | 0.80 | 1.30 | 1.30 | 2.06 | 1.45 | 1.95 | 0.67 | 1.84 | 0.66 | 0.59 | 0.16 | 1.04 | 1.12 | 0.21 | 0.10 | 1.66 |
| 4.85 | 0.95 | 0.79 | 0.60 | 0.79 | 1.10 | 0.82 | 1.45 | 1.14 | 2.53 | 0.92 | 1.87 | 0.57 | 1.68 | 0.55 | 0.51 | 0.45 | 1.37 | 1.14 | 0.30 | 0.10 | 1.69 |
| 4.95 | 1.05 | 0.83 | 0.60 | 0.90 | 1.08 | 0.84 | 1.34 | 1.24 | 2.05 | 1.48 | 1.82 | 0.54 | 1.55 | 0.56 | 0.40 | 0.31 | 0.91 | 1.20 | 0.58 | 0.10 | 0.76 |
| 5.05 | 1.16 | 0.79 | 0.60 | 0.91 | 1.11 | 0.92 | 1.17 | 1.16 | 2.29 | 0.85 | 1.88 | 0.61 | 1.47 | 0.70 | 0.40 | 0.32 | 1.04 | 1.56 | 0.19 | 0 | 0.46 |
| 5.15 | 1.12 | 0.79 | 0.66 | 0.93 | 1.18 | 1.11 | 1.06 | 1.17 | 1.87 | 1.68 | 1.66 | 0.56 | 1.48 | 0.52 | 0.32 | 0.46 | 0.93 | 1.37 | 0.09 | 0.04 | 0.44 |
| 5.25 | 0.97 | 0.78 | 0.77 | 0.91 | 1.20 | 1.23 | 0.85 | 0.87 | 1.92 | 1.19 | 1.66 | 0.65 | 1.38 | 0.58 | 0.33 | 0.57 | 0.96 | 1.47 | 0.42 | 0 | 0.17 |
| 5.35 | 0.88 | 0.79 | 0.88 | 0.94 | 1.19 | 1.26 | 0.86 | 0.94 | 1.81 | 1.21 | 1.43 | 0.66 | 1.30 | 0.69 | 0.32 | 0.68 | 0.68 | 1.15 | 0.16 | 0 | 0.08 |
| 5.45 | 0.83 | 0.86 | 1.02 | 0.92 | 1.15 | 1.35 | 0.63 | 0.84 | 1.82 | 1.24 | 1.12 | 0.72 | 1.21 | 0.83 | 0.43 | 0.71 | 0.79 | 1.26 | 0.55 | 0 | 0 |
| 5.55 | 0.87 | 0.78 | 1.23 | 0.91 | 1.09 | 1.16 | 0.30 | 0.89 | 1.62 | 0.99 | 0.76 | 0.79 | 1.17 | 0.82 | 0.38 | 0.74 | 0.72 | 1.52 | 0.15 | 0 | 0.08 |
| 5.65 | 0.89 | 0.87 | 1.33 | 0.86 | 1.15 | 1.16 | 0.29 | 0.88 | 1.48 | 0.73 | 1.20 | 0.78 | 1.19 | 0.86 | 0.54 | 0.92 | 0.72 | 1.45 | 0.51 | 0.04 | 0 |
| 5.75 | 0.94 | 0.94 | 1.36 | 0.84 | 1.14 | 1.09 | 0.39 | 0.87 | 1.14 | 0.78 | 0.73 | 0.84 | 0.95 | 1.20 | 0.51 | 0.89 | 0.58 | 1.20 | 0.42 | 0.04 | 0.14 |
| 5.85 | 0.96 | 0.91 | 1.42 | 0.90 | 1.09 | 1.09 | 0.36 | 0.80 | 1.00 | 0.57 | 0.75 | 0.80 | 0.98 | 1.04 | 0.64 | 0.80 | 0.34 | 1.05 | 0.82 | 0 | 0.21 |
| 5.95 | 1.01 | 0.99 | 1.40 | 0.96 | 1.06 | 1.05 | 0.35 | 0.90 | 0.89 | 0.65 | 0.76 | 0.86 | 0.98 | 0.98 | 0.67 | 0.81 | 0.48 | 1.27 | 0.99 | 0.03 | 0.13 |

At 900 K:

| r (Å) | S–S | S–K | S–As | S–Rb | S–Ag | S–Hg | K–K | K–As | K–Rb | K–Ag | K–Hg | As–As | As–Rb | As–Ag | As–Hg | Rb–Rb | Rb–Ag | Rb–Hg | Ag–Ag | Ag–Hg | Hg–Hg |
| --- | --- | --- | --- | --- | --- | --- | --- | --- | --- | --- | --- | --- | --- | --- | --- | --- | --- | --- | --- | --- | --- |
| 1.85 | 0.02 | 0 | 0 | 0 | 0 | 0 | 0 | 0 | 0 | 0 | 0 | 0 | 0 | 0 | 0 | 0 | 0 | 0 | 0 | 0 | 0 |
| 1.95 | 0.79 | 0 | 0.06 | 0 | 0 | 0 | 0 | 0 | 0 | 0 | 0 | 0 | 0 | 0 | 0 | 0 | 0 | 0 | 0 | 0 | 0 |
| 2.05 | 2.56 | 0 | 1.16 | 0 | 0 | 0 | 0 | 0 | 0 | 0 | 0 | 0 | 0 | 0 | 0 | 0 | 0 | 0 | 0 | 0 | 0 |
| 2.15 | 1.74 | 0 | 5.11 | 0 | 0.06 | 0.10 | 0 | 0 | 0 | 0 | 0 | 0 | 0 | 0 | 0 | 0 | 0 | 0 | 0 | 0 | 0 |
| 2.25 | 0.41 | 0 | 7.57 | 0 | 1.02 | 1.54 | 0 | 0 | 0 | 0 | 0 | 0 | 0 | 0 | 0 | 0 | 0 | 0 | 0 | 0 | 0 |
| 2.35 | 0.03 | 0 | 5.44 | 0 | 2.64 | 4.23 | 0 | 0 | 0 | 0 | 0 | 0 | 0 | 0 | 0 | 0 | 0 | 0 | 0 | 0 | 0 |
| 2.45 | 0.01 | 0 | 2.40 | 0 | 4.04 | 4.37 | 0 | 0 | 0 | 0 | 0 | 0 | 0 | 0.07 | 0 | 0 | 0 | 0 | 0 | 0 | 0 |
| 2.55 | 0 | 0 | 0.77 | 0 | 3.50 | 3.55 | 0 | 0 | 0 | 0 | 0 | 0 | 0 | 0.25 | 0.03 | 0 | 0 | 0 | 0 | 0 | 0 |
| 2.65 | 0.01 | 0.07 | 0.21 | 0 | 2.18 | 2.29 | 0 | 0 | 0 | 0 | 0 | 0 | 0 | 0.14 | 0 | 0 | 0 | 0 | 0 | 0 | 0 |
| 2.75 | 0.03 | 0.31 | 0.08 | 0.02 | 1.81 | 1.44 | 0 | 0 | 0 | 0 | 0 | 0.01 | 0 | 0.32 | 0.10 | 0 | 0 | 0 | 0 | 0.16 | 0 |
| 2.85 | 0.11 | 0.77 | 0.15 | 0.17 | 1.26 | 0.98 | 0 | 0 | 0 | 0 | 0 | 0.02 | 0 | 0.44 | 0.10 | 0 | 0 | 0 | 0 | 0.89 | 0 |
| 2.95 | 0.24 | 1.81 | 0.29 | 0.47 | 1.09 | 0.88 | 0 | 0.03 | 0 | 0.14 | 0 | 0.04 | 0.01 | 0.44 | 0.21 | 0 | 0.14 | 0 | 0 | 0.97 | 0 |
| 3.05 | 0.49 | 2.52 | 0.56 | 1.07 | 0.99 | 0.96 | 0 | 0.03 | 0 | 0.33 | 0.06 | 0.07 | 0.03 | 0.63 | 0.37 | 0 | 0.13 | 0 | 0 | 0.39 | 0 |
| 3.15 | 0.79 | 2.68 | 0.98 | 1.75 | 0.91 | 0.61 | 0 | 0.12 | 0.03 | 0.73 | 0.06 | 0.07 | 0.06 | 0.83 | 0.85 | 0 | 0.43 | 0.06 | 0 | 0.49 | 0 |
| 3.25 | 1.14 | 2.87 | 1.35 | 2.26 | 0.90 | 0.65 | 0 | 0.29 | 0.03 | 1.08 | 0.06 | 0.18 | 0.15 | 1.20 | 1.39 | 0 | 0.92 | 0.29 | 0 | 0.69 | 0 |
| 3.35 | 1.44 | 2.61 | 1.47 | 2.42 | 0.94 | 0.73 | 0 | 0.42 | 0.03 | 1.50 | 0.11 | 0.26 | 0.21 | 1.67 | 2.31 | 0 | 1.24 | 0.22 | 0 | 0.43 | 0 |
| 3.45 | 1.54 | 2.19 | 1.46 | 2.36 | 0.93 | 0.74 | 0 | 0.54 | 0.03 | 1.52 | 0.20 | 0.37 | 0.20 | 2.05 | 3.37 | 0 | 1.37 | 0.66 | 0 | 0.41 | 0.21 |
| 3.55 | 1.51 | 1.89 | 1.40 | 2.24 | 0.82 | 0.76 | 0 | 0.79 | 0.19 | 2.06 | 0.63 | 0.46 | 0.50 | 2.57 | 3.30 | 0 | 1.44 | 0.86 | 0 | 0.29 | 0.76 |
| 3.65 | 1.28 | 1.67 | 1.14 | 2.05 | 0.84 | 0.85 | 0.09 | 1.21 | 0.16 | 1.99 | 0.67 | 0.57 | 0.59 | 2.45 | 3.80 | 0 | 1.68 | 1.00 | 0 | 0.54 | 0.73 |
| 3.75 | 1.19 | 1.39 | 0.91 | 1.84 | 0.83 | 0.67 | 0.17 | 1.51 | 0.30 | 2.45 | 0.60 | 0.78 | 0.85 | 2.48 | 3.36 | 0 | 1.93 | 0.94 | 0 | 0.34 | 0.51 |
| 3.85 | 1.14 | 1.30 | 0.83 | 1.62 | 0.88 | 0.86 | 0.04 | 1.84 | 0.49 | 2.48 | 0.89 | 1.21 | 1.16 | 2.46 | 3.00 | 0 | 1.47 | 1.22 | 0 | 0.24 | 0.49 |
| 3.95 | 1.14 | 1.22 | 0.74 | 1.42 | 0.80 | 0.95 | 0.19 | 2.20 | 0.95 | 2.48 | 1.63 | 1.39 | 1.55 | 2.36 | 2.47 | 0.08 | 1.20 | 1.32 | 0 | 0.54 | 1.86 |
| 4.05 | 1.11 | 0.94 | 0.68 | 1.25 | 0.83 | 0.81 | 0.40 | 2.38 | 0.79 | 2.03 | 1.84 | 1.74 | 1.83 | 1.85 | 1.92 | 0 | 1.77 | 1.36 | 0.15 | 0.66 | 1.77 |
| 4.15 | 1.05 | 0.89 | 0.61 | 1.11 | 0.92 | 0.79 | 0.31 | 2.17 | 1.17 | 1.90 | 1.33 | 1.74 | 1.88 | 1.29 | 1.59 | 0.04 | 1.26 | 1.09 | 0.14 | 0.35 | 3.08 |
| 4.25 | 1.05 | 0.83 | 0.63 | 1.05 | 0.87 | 0.85 | 0.77 | 2.17 | 1.31 | 1.98 | 1.41 | 1.54 | 2.06 | 1.20 | 1.58 | 0.13 | 1.47 | 1.41 | 0.13 | 0.27 | 2.27 |
| 4.35 | 1.04 | 0.84 | 0.61 | 1.00 | 0.85 | 0.82 | 0.93 | 2.03 | 1.67 | 1.66 | 1.62 | 1.45 | 2.21 | 1.13 | 1.11 | 0.10 | 1.34 | 1.09 | 0.13 | 0.76 | 2.29 |
| 4.45 | 0.97 | 0.85 | 0.63 | 0.99 | 0.86 | 0.65 | 0.73 | 1.98 | 1.77 | 1.70 | 1.47 | 1.17 | 2.11 | 0.97 | 1.03 | 0.22 | 1.10 | 1.65 | 0 | 0.37 | 2.31 |
| 4.55 | 0.93 | 0.81 | 0.59 | 0.86 | 0.75 | 0.83 | 0.99 | 1.83 | 1.88 | 1.58 | 1.55 | 0.99 | 2.06 | 0.71 | 0.80 | 0.44 | 1.02 | 1.31 | 0.23 | 0.12 | 2.69 |
| 4.65 | 0.92 | 0.86 | 0.60 | 0.85 | 0.86 | 0.72 | 1.03 | 1.68 | 1.85 | 1.70 | 1.90 | 0.78 | 1.81 | 0.96 | 0.65 | 0.42 | 1.12 | 1.60 | 0 | 0.50 | 1.91 |
| 4.75 | 0.88 | 0.80 | 0.59 | 0.88 | 0.83 | 0.79 | 1.02 | 1.60 | 1.92 | 1.37 | 1.77 | 0.71 | 1.94 | 0.74 | 0.78 | 0.64 | 1.18 | 1.34 | 0.11 | 0.53 | 1.61 |
| 4.85 | 0.97 | 0.79 | 0.60 | 0.90 | 0.97 | 0.87 | 1.05 | 1.37 | 2.45 | 1.26 | 1.49 | 0.67 | 1.67 | 0.75 | 0.62 | 0.36 | 1.08 | 1.61 | 0.41 | 0.31 | 1.03 |
| 4.95 | 1.08 | 0.82 | 0.66 | 0.91 | 0.92 | 0.87 | 1.21 | 1.23 | 1.93 | 1.65 | 1.38 | 0.63 | 1.71 | 0.80 | 0.66 | 0.59 | 1.06 | 1.21 | 0 | 0.29 | 1.38 |
| 5.05 | 1.18 | 0.82 | 0.67 | 0.85 | 1.04 | 0.99 | 1.26 | 1.36 | 1.73 | 1.35 | 1.42 | 0.61 | 1.54 | 0.82 | 0.54 | 0.59 | 1.11 | 1.42 | 0.38 | 0.10 | 1.05 |
| 5.15 | 1.14 | 0.78 | 0.73 | 0.88 | 1.18 | 1.04 | 0.93 | 1.11 | 2.22 | 1.21 | 1.71 | 0.68 | 1.44 | 0.72 | 0.45 | 0.50 | 0.96 | 1.39 | 0.09 | 0.23 | 1.28 |
| 5.25 | 1.08 | 0.82 | 0.82 | 0.86 | 1.11 | 1.20 | 0.84 | 1.11 | 1.37 | 1.03 | 1.60 | 0.62 | 1.28 | 0.83 | 0.39 | 0.68 | 1.05 | 1.52 | 0.26 | 0.31 | 0.88 |
| 5.35 | 0.96 | 0.80 | 0.94 | 0.86 | 1.07 | 1.17 | 0.80 | 0.97 | 1.64 | 1.29 | 1.42 | 0.77 | 1.18 | 0.71 | 0.53 | 0.95 | 0.97 | 1.12 | 0.25 | 0.04 | 1.26 |
| 5.45 | 0.93 | 0.83 | 1.05 | 0.88 | 1.07 | 1.26 | 0.71 | 0.97 | 1.38 | 0.92 | 1.18 | 0.79 | 1.15 | 0.73 | 0.58 | 0.79 | 0.89 | 1.38 | 0.33 | 0.04 | 0.89 |
| 5.55 | 0.93 | 0.84 | 1.14 | 0.83 | 1.12 | 1.16 | 0.61 | 0.81 | 1.29 | 1.08 | 1.33 | 0.82 | 1.00 | 0.93 | 0.59 | 0.75 | 1.04 | 1.16 | 0.08 | 0.08 | 0.16 |
| 5.65 | 0.91 | 0.93 | 1.24 | 0.88 | 1.02 | 1.06 | 0.60 | 0.80 | 1.23 | 0.85 | 0.91 | 0.86 | 1.06 | 0.99 | 0.68 | 1.14 | 0.91 | 1.36 | 0.46 | 0.27 | 0.76 |
| 5.75 | 0.92 | 0.91 | 1.27 | 0.90 | 1.08 | 1.10 | 0.51 | 0.71 | 1.26 | 0.80 | 1.08 | 0.84 | 0.92 | 0.93 | 0.58 | 0.77 | 0.80 | 1.11 | 0.88 | 0.29 | 0.88 |
| 5.85 | 0.97 | 0.90 | 1.29 | 0.91 | 1.11 | 1.08 | 0.48 | 0.84 | 0.81 | 0.56 | 0.99 | 0.88 | 1.01 | 0.94 | 0.61 | 0.80 | 0.76 | 1.11 | 1.13 | 0.14 | 0.77 |
| 5.95 | 0.99 | 0.98 | 1.32 | 0.98 | 1.06 | 1.05 | 0.65 | 0.76 | 0.76 | 0.46 | 0.92 | 0.93 | 0.94 | 0.93 | 0.81 | 0.89 | 0.63 | 1.07 | 0.68 | 0.14 | 0.68 |

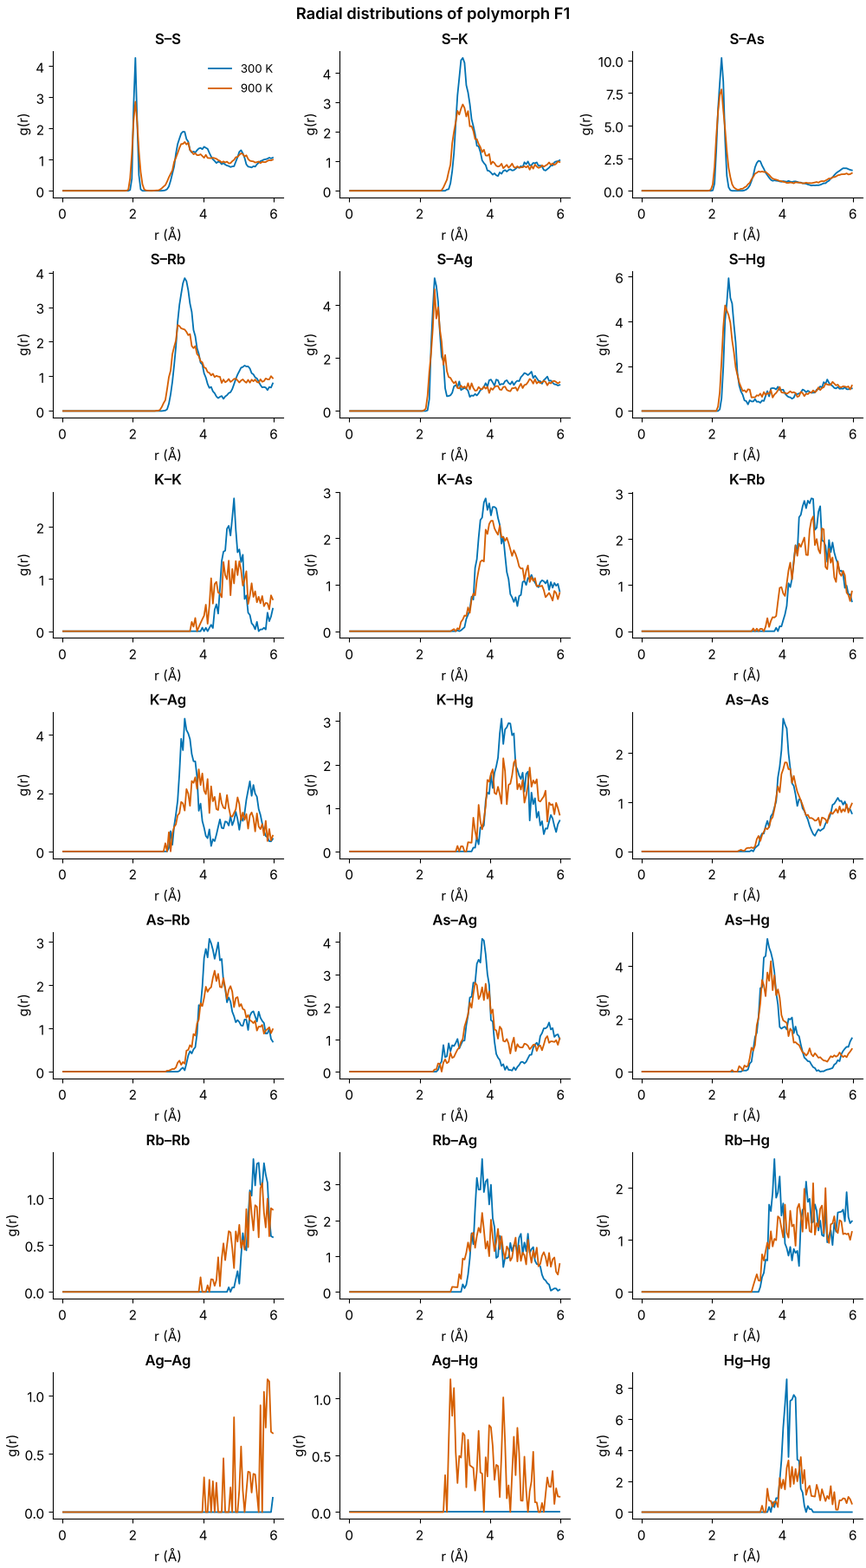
The radial distribution of each pair of elements in polymorph F1, at 300 and 900 K.

The number of neighbours is the integral of 4πr²ρ g(r) out to the minimum after the first peak, on the finer steps. A peak under 0.8 doesn't count, and a pair is left out unless g(r), smoothed, then falls to under 1 and under 0.6 of the peak within the range gathered.

| T (K) | Pair | Peak (Å) | Height | Minimum (Å) | Of the second round the first | Of the first round the second |
| --- | --- | --- | --- | --- | --- | --- |
| 300 | S–S | 2.08 | 4.3 | 2.40 | 0.61 | 0.61 |
| 450 | S–S | 2.08 | 3.6 | 2.50 | 0.61 | 0.61 |
| 600 | S–S | 2.08 | 3.1 | 2.60 | 0.61 | 0.61 |
| 750 | S–S | 2.08 | 3.0 | 2.55 | 0.61 | 0.61 |
| 900 | S–S | 2.08 | 2.9 | 2.55 | 0.61 | 0.61 |
| 300 | S–K | 3.23 | 4.5 | 4.20 | 0.93 | 8.34 |
| 450 | S–K | 3.18 | 4.0 | 4.35 | 0.97 | 8.75 |
| 600 | S–K | 3.23 | 3.4 | 4.40 | 0.98 | 8.85 |
| 750 | S–K | 3.23 | 3.2 | 4.35 | 0.94 | 8.44 |
| 900 | S–K | 3.23 | 2.9 | 5.15 | 1.31 | 11.80 |
| 300 | S–As | 2.27 | 10.2 | 2.70 | 1.00 | 3.00 |
| 450 | S–As | 2.27 | 9.3 | 2.75 | 1.00 | 3.00 |
| 600 | S–As | 2.27 | 8.5 | 2.75 | 1.00 | 3.00 |
| 750 | S–As | 2.23 | 8.0 | 2.75 | 1.00 | 3.00 |
| 900 | S–As | 2.27 | 7.8 | 2.80 | 1.00 | 3.01 |
| 300 | S–Rb | 3.48 | 3.8 | 4.50 | 1.05 | 9.46 |
| 450 | S–Rb | 3.43 | 3.3 | 4.60 | 1.06 | 9.58 |
| 600 | S–Rb | 3.43 | 3.1 | 4.60 | 1.06 | 9.51 |
| 750 | S–Rb | 3.38 | 2.7 | 4.55 | 1.01 | 9.08 |
| 900 | S–Rb | 3.28 | 2.5 | 5.25 | 1.39 | 12.48 |
| 300 | S–Ag | 2.43 | 5.0 | 3.55 | 0.23 | 4.11 |
| 450 | S–Ag | 2.43 | 4.6 | 3.00 | 0.16 | 2.81 |
| 600 | S–Ag | 2.43 | 4.1 | 3.05 | 0.16 | 2.85 |
| 750 | S–Ag | 2.43 | 4.1 | 3.50 | 0.22 | 3.99 |
| 900 | S–Ag | 2.43 | 4.6 | 4.00 | 0.31 | 5.66 |
| 300 | S–Hg | 2.48 | 5.9 | 3.05 | 0.20 | 3.60 |
| 450 | S–Hg | 2.48 | 5.7 | 3.10 | 0.20 | 3.63 |
| 600 | S–Hg | 2.43 | 5.5 | 3.20 | 0.20 | 3.68 |
| 750 | S–Hg | 2.43 | 5.1 | 3.15 | 0.20 | 3.58 |
| 900 | S–Hg | 2.38 | 4.7 | 3.25 | 0.20 | 3.59 |
| 300 | K–K | 4.88 | 2.5 | 5.70 | 1.00 | 1.00 |
| 450 | K–K | 4.78 | 2.2 | 5.60 | 1.01 | 1.01 |
| 600 | K–K | 4.88 | 1.8 | 5.65 | 1.00 | 1.00 |
| 750 | K–K | 4.83 | 1.9 | 5.65 | 0.99 | 0.99 |
| 900 | K–K | 4.73 | 1.4 | 5.85 | 1.05 | 1.05 |
| 300 | K–As | 3.88 | 2.9 | 4.80 | 3.81 | 1.27 |
| 450 | K–As | 4.08 | 2.8 | 4.75 | 3.71 | 1.24 |
| 600 | K–As | 3.93 | 2.9 | 5.65 | 5.83 | 1.94 |
| 750 | K–As | 3.93 | 2.6 | 5.85 | 6.24 | 2.08 |
| 900 | K–As | 4.08 | 2.4 | 5.80 | 6.05 | 2.02 |
| 300 | K–Ag | 3.48 | 4.6 | 4.30 | 0.51 | 1.02 |
| 450 | K–Ag | 3.62 | 4.0 | 4.30 | 0.51 | 1.01 |
| 600 | K–Ag | 3.48 | 2.8 | 4.45 | 0.51 | 1.01 |
| 300 | K–Hg | 4.53 | 3.0 | 5.55 | 1.01 | 2.02 |
| 450 | K–Hg | 4.53 | 3.2 | 5.60 | 1.02 | 2.03 |
| 750 | K–Hg | 4.38 | 2.5 | 5.80 | 1.08 | 2.15 |
| 300 | As–As | 4.03 | 2.7 | 4.95 | 2.77 | 2.77 |
| 450 | As–As | 4.03 | 2.6 | 4.95 | 2.66 | 2.66 |
| 600 | As–As | 4.08 | 2.0 | 5.05 | 2.74 | 2.74 |
| 750 | As–As | 4.12 | 2.1 | 4.95 | 2.56 | 2.56 |
| 900 | As–As | 4.08 | 1.8 | 5.10 | 2.64 | 2.64 |
| 900 | As–Rb | 4.33 | 2.3 | 5.85 | 2.13 | 6.39 |
| 300 | As–Ag | 3.78 | 4.1 | 4.65 | 0.59 | 3.52 |
| 450 | As–Ag | 3.68 | 3.7 | 4.60 | 0.59 | 3.51 |
| 600 | As–Ag | 3.68 | 3.3 | 4.80 | 0.62 | 3.71 |
| 750 | As–Ag | 3.83 | 3.0 | 5.20 | 0.69 | 4.15 |
| 900 | As–Ag | 3.58 | 2.7 | 5.40 | 0.77 | 4.59 |
| 300 | As–Hg | 3.58 | 5.0 | 5.15 | 0.83 | 5.00 |
| 450 | As–Hg | 3.62 | 4.7 | 5.20 | 0.83 | 5.00 |
| 600 | As–Hg | 3.58 | 4.5 | 5.25 | 0.83 | 4.99 |
| 750 | As–Hg | 3.68 | 4.2 | 5.25 | 0.83 | 4.96 |
| 900 | As–Hg | 3.68 | 4.2 | 5.25 | 0.79 | 4.71 |
| 300 | Rb–Ag | 3.78 | 3.7 | 4.45 | 0.52 | 1.03 |
| 600 | Rb–Ag | 4.03 | 2.7 | 5.55 | 0.84 | 1.68 |
| 300 | Rb–Hg | 3.78 | 2.5 | 4.40 | 0.28 | 0.57 |
| 450 | Rb–Hg | 3.83 | 2.3 | 4.30 | 0.26 | 0.52 |
| 600 | Rb–Hg | 4.08 | 2.0 | 4.45 | 0.30 | 0.60 |
| 750 | Rb–Hg | 4.12 | 1.9 | 4.35 | 0.27 | 0.53 |
| 900 | Ag–Hg | 2.88 | 1.2 | 3.85 | 0.08 | 0.08 |
| 300 | Hg–Hg | 4.33 | 7.5 | 5.00 | 1.00 | 1.00 |
| 450 | Hg–Hg | 4.23 | 7.0 | 5.30 | 1.00 | 1.00 |
| 600 | Hg–Hg | 4.38 | 5.7 | 5.50 | 1.00 | 1.00 |
| 750 | Hg–Hg | 4.17 | 5.7 | 5.60 | 1.00 | 1.00 |

### Vibrational spectra

Each element's spectrum is the power of the Fourier transform of its velocities, in overlapping windows of 4 ps, with the frequencies corrected for the time step. For comparison the 1080 harmonic modes of the same box were found at 0 K by finite displacements, up to 15.0 THz, and none is imaginary beyond 0.3i THz. The difference between the two is from expansion and anharmonic motion.

The spectrum of S in 1/THz, smoothed by a Gaussian of σ = 0.15 THz, up to 17.1 THz and without the empty rows:

| THz | Harmonic | 300 K | 450 K | 600 K | 750 K | 900 K |
| --- | --- | --- | --- | --- | --- | --- |
| 0.12 | 0.004 | 0.005 | 0.006 | 0.009 | 0.011 | 0.019 |
| 0.38 | 0.013 | 0.023 | 0.024 | 0.031 | 0.032 | 0.046 |
| 0.62 | 0.040 | 0.050 | 0.051 | 0.060 | 0.062 | 0.075 |
| 0.88 | 0.061 | 0.068 | 0.073 | 0.084 | 0.086 | 0.094 |
| 1.12 | 0.074 | 0.079 | 0.087 | 0.098 | 0.099 | 0.101 |
| 1.38 | 0.085 | 0.087 | 0.098 | 0.104 | 0.102 | 0.101 |
| 1.62 | 0.089 | 0.091 | 0.104 | 0.106 | 0.100 | 0.097 |
| 1.88 | 0.093 | 0.096 | 0.103 | 0.101 | 0.096 | 0.091 |
| 2.12 | 0.095 | 0.096 | 0.101 | 0.092 | 0.091 | 0.085 |
| 2.38 | 0.099 | 0.095 | 0.098 | 0.088 | 0.089 | 0.084 |
| 2.62 | 0.093 | 0.096 | 0.096 | 0.089 | 0.092 | 0.089 |
| 2.88 | 0.098 | 0.097 | 0.100 | 0.096 | 0.097 | 0.097 |
| 3.12 | 0.097 | 0.101 | 0.105 | 0.106 | 0.103 | 0.107 |
| 3.38 | 0.109 | 0.104 | 0.105 | 0.112 | 0.108 | 0.111 |
| 3.62 | 0.116 | 0.101 | 0.104 | 0.109 | 0.109 | 0.105 |
| 3.88 | 0.096 | 0.098 | 0.105 | 0.100 | 0.100 | 0.096 |
| 4.12 | 0.083 | 0.099 | 0.099 | 0.094 | 0.090 | 0.090 |
| 4.38 | 0.100 | 0.096 | 0.089 | 0.093 | 0.087 | 0.090 |
| 4.62 | 0.095 | 0.094 | 0.090 | 0.098 | 0.093 | 0.096 |
| 4.88 | 0.100 | 0.099 | 0.099 | 0.105 | 0.099 | 0.100 |
| 5.12 | 0.108 | 0.103 | 0.102 | 0.101 | 0.099 | 0.097 |
| 5.38 | 0.118 | 0.095 | 0.093 | 0.091 | 0.096 | 0.094 |
| 5.62 | 0.066 | 0.090 | 0.090 | 0.090 | 0.093 | 0.088 |
| 5.88 | 0.100 | 0.091 | 0.095 | 0.089 | 0.083 | 0.079 |
| 6.12 | 0.096 | 0.082 | 0.087 | 0.081 | 0.073 | 0.072 |
| 6.38 | 0.082 | 0.078 | 0.078 | 0.073 | 0.068 | 0.064 |
| 6.62 | 0.087 | 0.069 | 0.064 | 0.061 | 0.057 | 0.052 |
| 6.88 | 0.058 | 0.045 | 0.041 | 0.047 | 0.044 | 0.043 |
| 7.12 | 0.005 | 0.028 | 0.031 | 0.039 | 0.037 | 0.037 |
| 7.38 | 0.011 | 0.029 | 0.034 | 0.035 | 0.034 | 0.033 |
| 7.62 | 0.048 | 0.033 | 0.036 | 0.032 | 0.032 | 0.033 |
| 7.88 | 0.059 | 0.030 | 0.031 | 0.028 | 0.031 | 0.033 |
| 8.12 | 0.042 | 0.023 | 0.025 | 0.027 | 0.029 | 0.034 |
| 8.38 | 0.005 | 0.019 | 0.022 | 0.026 | 0.030 | 0.037 |
| 8.62 | 0.002 | 0.024 | 0.025 | 0.027 | 0.034 | 0.042 |
| 8.88 | 0.022 | 0.029 | 0.027 | 0.030 | 0.039 | 0.049 |
| 9.12 | 0.033 | 0.029 | 0.031 | 0.035 | 0.045 | 0.055 |
| 9.38 | 0.015 | 0.034 | 0.040 | 0.047 | 0.054 | 0.063 |
| 9.62 | 0.031 | 0.050 | 0.054 | 0.062 | 0.067 | 0.072 |
| 9.88 | 0.045 | 0.065 | 0.068 | 0.076 | 0.082 | 0.083 |
| 10.12 | 0.072 | 0.087 | 0.085 | 0.093 | 0.095 | 0.089 |
| 10.38 | 0.081 | 0.121 | 0.101 | 0.103 | 0.096 | 0.082 |
| 10.62 | 0.123 | 0.126 | 0.100 | 0.089 | 0.078 | 0.066 |
| 10.88 | 0.147 | 0.098 | 0.084 | 0.063 | 0.056 | 0.051 |
| 11.12 | 0.103 | 0.062 | 0.054 | 0.042 | 0.042 | 0.042 |
| 11.38 | 0.059 | 0.036 | 0.035 | 0.036 | 0.040 | 0.039 |
| 11.62 | 0.018 | 0.041 | 0.041 | 0.042 | 0.042 | 0.040 |
| 11.88 | 0.047 | 0.057 | 0.048 | 0.044 | 0.042 | 0.039 |
| 12.12 | 0.074 | 0.050 | 0.039 | 0.038 | 0.040 | 0.038 |
| 12.38 | 0.041 | 0.038 | 0.032 | 0.036 | 0.039 | 0.040 |
| 12.62 | 0.029 | 0.034 | 0.036 | 0.040 | 0.041 | 0.043 |
| 12.88 | 0.040 | 0.037 | 0.043 | 0.039 | 0.040 | 0.041 |
| 13.12 | 0.048 | 0.036 | 0.037 | 0.032 | 0.033 | 0.037 |
| 13.38 | 0.028 | 0.024 | 0.024 | 0.025 | 0.028 | 0.036 |
| 13.62 | 0.009 | 0.014 | 0.020 | 0.026 | 0.033 | 0.042 |
| 13.88 | 0.001 | 0.022 | 0.035 | 0.043 | 0.052 | 0.058 |
| 14.12 | 0.015 | 0.051 | 0.062 | 0.071 | 0.078 | 0.072 |
| 14.38 | 0.041 | 0.091 | 0.094 | 0.091 | 0.090 | 0.069 |
| 14.62 | 0.111 | 0.115 | 0.103 | 0.079 | 0.069 | 0.047 |
| 14.88 | 0.162 | 0.084 | 0.063 | 0.041 | 0.033 | 0.024 |
| 15.12 | 0.073 | 0.030 | 0.021 | 0.014 | 0.012 | 0.012 |
| 15.38 | 0.004 | 0.006 | 0.006 | 0.005 | 0.006 | 0.007 |
| 15.62 | 0.000 | 0.002 | 0.003 | 0.003 | 0.004 | 0.004 |
| 15.88 | 0.000 | 0.001 | 0.002 | 0.002 | 0.003 | 0.003 |
| 16.12 | 0.000 | 0.001 | 0.001 | 0.002 | 0.002 | 0.002 |
| 16.38 | 0.000 | 0.001 | 0.001 | 0.001 | 0.002 | 0.002 |
| 16.62 | 0.000 | 0.001 | 0.001 | 0.001 | 0.001 | 0.002 |
| 16.88 | 0.000 | 0.001 | 0.001 | 0.001 | 0.001 | 0.001 |
| 17.12 | 0.000 | 0.000 | 0.001 | 0.001 | 0.001 | 0.001 |

The spectrum of K in 1/THz, smoothed by a Gaussian of σ = 0.15 THz, up to 17.1 THz and without the empty rows:

| THz | Harmonic | 300 K | 450 K | 600 K | 750 K | 900 K |
| --- | --- | --- | --- | --- | --- | --- |
| 0.12 | 0.005 | 0.005 | 0.007 | 0.009 | 0.014 | 0.025 |
| 0.38 | 0.017 | 0.026 | 0.026 | 0.033 | 0.039 | 0.063 |
| 0.62 | 0.057 | 0.058 | 0.057 | 0.069 | 0.080 | 0.111 |
| 0.88 | 0.078 | 0.085 | 0.095 | 0.107 | 0.128 | 0.159 |
| 1.12 | 0.096 | 0.112 | 0.134 | 0.143 | 0.178 | 0.208 |
| 1.38 | 0.112 | 0.142 | 0.178 | 0.183 | 0.226 | 0.242 |
| 1.62 | 0.139 | 0.197 | 0.232 | 0.231 | 0.265 | 0.265 |
| 1.88 | 0.218 | 0.250 | 0.272 | 0.266 | 0.290 | 0.289 |
| 2.12 | 0.291 | 0.259 | 0.277 | 0.285 | 0.294 | 0.293 |
| 2.38 | 0.304 | 0.261 | 0.264 | 0.291 | 0.286 | 0.278 |
| 2.62 | 0.252 | 0.270 | 0.262 | 0.295 | 0.292 | 0.275 |
| 2.88 | 0.232 | 0.295 | 0.278 | 0.308 | 0.298 | 0.271 |
| 3.12 | 0.270 | 0.332 | 0.288 | 0.290 | 0.276 | 0.252 |
| 3.38 | 0.334 | 0.306 | 0.270 | 0.244 | 0.238 | 0.222 |
| 3.62 | 0.310 | 0.241 | 0.244 | 0.211 | 0.202 | 0.177 |
| 3.88 | 0.219 | 0.207 | 0.226 | 0.199 | 0.168 | 0.140 |
| 4.12 | 0.169 | 0.206 | 0.207 | 0.183 | 0.139 | 0.120 |
| 4.38 | 0.205 | 0.203 | 0.169 | 0.146 | 0.108 | 0.099 |
| 4.62 | 0.242 | 0.154 | 0.115 | 0.103 | 0.080 | 0.081 |
| 4.88 | 0.148 | 0.091 | 0.077 | 0.072 | 0.064 | 0.067 |
| 5.12 | 0.085 | 0.063 | 0.063 | 0.057 | 0.056 | 0.056 |
| 5.38 | 0.062 | 0.051 | 0.050 | 0.047 | 0.045 | 0.048 |
| 5.62 | 0.041 | 0.037 | 0.036 | 0.038 | 0.037 | 0.040 |
| 5.88 | 0.035 | 0.028 | 0.030 | 0.032 | 0.032 | 0.033 |
| 6.12 | 0.025 | 0.022 | 0.027 | 0.026 | 0.026 | 0.030 |
| 6.38 | 0.012 | 0.018 | 0.022 | 0.022 | 0.022 | 0.025 |
| 6.62 | 0.010 | 0.016 | 0.018 | 0.018 | 0.018 | 0.020 |
| 6.88 | 0.008 | 0.011 | 0.013 | 0.015 | 0.015 | 0.016 |
| 7.12 | 0.001 | 0.007 | 0.010 | 0.011 | 0.011 | 0.013 |
| 7.38 | 0.000 | 0.006 | 0.008 | 0.009 | 0.009 | 0.011 |
| 7.62 | 0.003 | 0.005 | 0.006 | 0.008 | 0.008 | 0.008 |
| 7.88 | 0.003 | 0.004 | 0.005 | 0.006 | 0.006 | 0.007 |
| 8.12 | 0.004 | 0.003 | 0.004 | 0.005 | 0.005 | 0.006 |
| 8.38 | 0.001 | 0.003 | 0.003 | 0.004 | 0.004 | 0.005 |
| 8.62 | 0.000 | 0.002 | 0.003 | 0.003 | 0.004 | 0.004 |
| 8.88 | 0.000 | 0.002 | 0.002 | 0.003 | 0.003 | 0.003 |
| 9.12 | 0.001 | 0.001 | 0.002 | 0.002 | 0.003 | 0.003 |
| 9.38 | 0.000 | 0.001 | 0.002 | 0.002 | 0.002 | 0.003 |
| 9.62 | 0.000 | 0.001 | 0.001 | 0.002 | 0.002 | 0.003 |
| 9.88 | 0.000 | 0.001 | 0.001 | 0.002 | 0.002 | 0.002 |
| 10.12 | 0.000 | 0.001 | 0.001 | 0.002 | 0.002 | 0.002 |
| 10.38 | 0.001 | 0.001 | 0.001 | 0.001 | 0.001 | 0.002 |
| 10.62 | 0.001 | 0.001 | 0.001 | 0.001 | 0.001 | 0.001 |
| 10.88 | 0.001 | 0.001 | 0.001 | 0.001 | 0.001 | 0.001 |
| 11.12 | 0.000 | 0.000 | 0.001 | 0.001 | 0.001 | 0.001 |
| 11.38 | 0.000 | 0.000 | 0.000 | 0.001 | 0.001 | 0.001 |
| 11.62 | 0.000 | 0.000 | 0.000 | 0.001 | 0.001 | 0.001 |
| 11.88 | 0.000 | 0.000 | 0.000 | 0.001 | 0.001 | 0.001 |
| 12.12 | 0.000 | 0.000 | 0.000 | 0.000 | 0.001 | 0.001 |
| 12.38 | 0.000 | 0.000 | 0.000 | 0.000 | 0.001 | 0.001 |
| 12.62 | 0.000 | 0.000 | 0.000 | 0.000 | 0.000 | 0.001 |

The spectrum of As in 1/THz, smoothed by a Gaussian of σ = 0.15 THz, up to 17.1 THz and without the empty rows:

| THz | Harmonic | 300 K | 450 K | 600 K | 750 K | 900 K |
| --- | --- | --- | --- | --- | --- | --- |
| 0.12 | 0.009 | 0.010 | 0.012 | 0.018 | 0.019 | 0.034 |
| 0.38 | 0.027 | 0.048 | 0.049 | 0.063 | 0.061 | 0.083 |
| 0.62 | 0.082 | 0.104 | 0.103 | 0.122 | 0.121 | 0.139 |
| 0.88 | 0.124 | 0.144 | 0.148 | 0.171 | 0.169 | 0.178 |
| 1.12 | 0.162 | 0.177 | 0.183 | 0.201 | 0.193 | 0.194 |
| 1.38 | 0.201 | 0.197 | 0.207 | 0.205 | 0.198 | 0.189 |
| 1.62 | 0.216 | 0.198 | 0.208 | 0.195 | 0.192 | 0.177 |
| 1.88 | 0.207 | 0.189 | 0.193 | 0.181 | 0.179 | 0.166 |
| 2.12 | 0.179 | 0.174 | 0.180 | 0.166 | 0.163 | 0.154 |
| 2.38 | 0.163 | 0.163 | 0.165 | 0.153 | 0.151 | 0.142 |
| 2.62 | 0.154 | 0.160 | 0.155 | 0.142 | 0.149 | 0.137 |
| 2.88 | 0.155 | 0.163 | 0.159 | 0.144 | 0.157 | 0.146 |
| 3.12 | 0.167 | 0.179 | 0.176 | 0.166 | 0.172 | 0.167 |
| 3.38 | 0.209 | 0.179 | 0.182 | 0.180 | 0.176 | 0.169 |
| 3.62 | 0.188 | 0.147 | 0.159 | 0.156 | 0.148 | 0.131 |
| 3.88 | 0.127 | 0.103 | 0.114 | 0.105 | 0.100 | 0.087 |
| 4.12 | 0.063 | 0.068 | 0.071 | 0.066 | 0.065 | 0.062 |
| 4.38 | 0.045 | 0.052 | 0.051 | 0.053 | 0.052 | 0.052 |
| 4.62 | 0.041 | 0.050 | 0.048 | 0.053 | 0.049 | 0.048 |
| 4.88 | 0.045 | 0.048 | 0.048 | 0.050 | 0.045 | 0.045 |
| 5.12 | 0.045 | 0.039 | 0.040 | 0.040 | 0.039 | 0.042 |
| 5.38 | 0.033 | 0.030 | 0.032 | 0.035 | 0.038 | 0.043 |
| 5.62 | 0.019 | 0.031 | 0.034 | 0.038 | 0.040 | 0.046 |
| 5.88 | 0.034 | 0.034 | 0.038 | 0.041 | 0.041 | 0.046 |
| 6.12 | 0.034 | 0.038 | 0.042 | 0.043 | 0.042 | 0.047 |
| 6.38 | 0.037 | 0.047 | 0.047 | 0.044 | 0.043 | 0.042 |
| 6.62 | 0.060 | 0.045 | 0.040 | 0.035 | 0.033 | 0.031 |
| 6.88 | 0.041 | 0.025 | 0.022 | 0.021 | 0.020 | 0.023 |
| 7.12 | 0.004 | 0.011 | 0.011 | 0.013 | 0.014 | 0.018 |
| 7.38 | 0.002 | 0.008 | 0.009 | 0.010 | 0.011 | 0.016 |
| 7.62 | 0.007 | 0.007 | 0.008 | 0.009 | 0.011 | 0.016 |
| 7.88 | 0.008 | 0.006 | 0.007 | 0.009 | 0.012 | 0.018 |
| 8.12 | 0.008 | 0.005 | 0.007 | 0.009 | 0.013 | 0.021 |
| 8.38 | 0.001 | 0.005 | 0.007 | 0.011 | 0.016 | 0.026 |
| 8.62 | 0.000 | 0.007 | 0.010 | 0.016 | 0.023 | 0.034 |
| 8.88 | 0.004 | 0.010 | 0.015 | 0.022 | 0.032 | 0.044 |
| 9.12 | 0.005 | 0.019 | 0.026 | 0.033 | 0.043 | 0.054 |
| 9.38 | 0.013 | 0.034 | 0.041 | 0.050 | 0.055 | 0.064 |
| 9.62 | 0.038 | 0.056 | 0.058 | 0.068 | 0.071 | 0.077 |
| 9.88 | 0.055 | 0.069 | 0.072 | 0.083 | 0.090 | 0.089 |
| 10.12 | 0.083 | 0.089 | 0.090 | 0.101 | 0.103 | 0.095 |
| 10.38 | 0.078 | 0.127 | 0.108 | 0.109 | 0.100 | 0.084 |
| 10.62 | 0.127 | 0.132 | 0.105 | 0.092 | 0.078 | 0.064 |
| 10.88 | 0.151 | 0.100 | 0.085 | 0.063 | 0.054 | 0.049 |
| 11.12 | 0.104 | 0.061 | 0.053 | 0.041 | 0.041 | 0.040 |
| 11.38 | 0.059 | 0.035 | 0.035 | 0.037 | 0.041 | 0.038 |
| 11.62 | 0.018 | 0.045 | 0.044 | 0.044 | 0.044 | 0.040 |
| 11.88 | 0.054 | 0.062 | 0.051 | 0.046 | 0.042 | 0.038 |
| 12.12 | 0.079 | 0.053 | 0.041 | 0.038 | 0.039 | 0.036 |
| 12.38 | 0.045 | 0.040 | 0.033 | 0.036 | 0.039 | 0.038 |
| 12.62 | 0.033 | 0.037 | 0.037 | 0.041 | 0.040 | 0.039 |
| 12.88 | 0.045 | 0.041 | 0.045 | 0.039 | 0.037 | 0.034 |
| 13.12 | 0.056 | 0.039 | 0.038 | 0.029 | 0.027 | 0.025 |
| 13.38 | 0.032 | 0.024 | 0.020 | 0.016 | 0.015 | 0.015 |
| 13.62 | 0.010 | 0.009 | 0.007 | 0.008 | 0.008 | 0.009 |
| 13.88 | 0.000 | 0.003 | 0.003 | 0.004 | 0.005 | 0.006 |
| 14.12 | 0.000 | 0.002 | 0.002 | 0.003 | 0.004 | 0.005 |
| 14.38 | 0.001 | 0.002 | 0.002 | 0.003 | 0.003 | 0.004 |
| 14.62 | 0.001 | 0.002 | 0.002 | 0.002 | 0.003 | 0.003 |
| 14.88 | 0.002 | 0.002 | 0.002 | 0.002 | 0.002 | 0.002 |
| 15.12 | 0.001 | 0.001 | 0.001 | 0.001 | 0.001 | 0.002 |
| 15.38 | 0.000 | 0.000 | 0.001 | 0.001 | 0.001 | 0.001 |
| 15.62 | 0.000 | 0.000 | 0.001 | 0.001 | 0.001 | 0.001 |
| 15.88 | 0.000 | 0.000 | 0.001 | 0.001 | 0.001 | 0.001 |
| 16.12 | 0.000 | 0.000 | 0.000 | 0.001 | 0.001 | 0.001 |
| 16.38 | 0.000 | 0.000 | 0.000 | 0.001 | 0.001 | 0.001 |
| 16.62 | 0.000 | 0.000 | 0.000 | 0.000 | 0.001 | 0.001 |
| 16.88 | 0.000 | 0.000 | 0.000 | 0.000 | 0.000 | 0.001 |
| 17.12 | 0.000 | 0.000 | 0.000 | 0.000 | 0.000 | 0.001 |

The spectrum of Rb in 1/THz, smoothed by a Gaussian of σ = 0.15 THz, up to 17.1 THz and without the empty rows:

| THz | Harmonic | 300 K | 450 K | 600 K | 750 K | 900 K |
| --- | --- | --- | --- | --- | --- | --- |
| 0.12 | 0.011 | 0.022 | 0.024 | 0.039 | 0.043 | 0.075 |
| 0.38 | 0.051 | 0.101 | 0.098 | 0.135 | 0.147 | 0.201 |
| 0.62 | 0.161 | 0.222 | 0.231 | 0.275 | 0.311 | 0.356 |
| 0.88 | 0.318 | 0.360 | 0.388 | 0.404 | 0.445 | 0.452 |
| 1.12 | 0.553 | 0.488 | 0.487 | 0.464 | 0.504 | 0.474 |
| 1.38 | 0.582 | 0.521 | 0.505 | 0.478 | 0.495 | 0.468 |
| 1.62 | 0.479 | 0.478 | 0.501 | 0.483 | 0.445 | 0.430 |
| 1.88 | 0.423 | 0.415 | 0.437 | 0.432 | 0.387 | 0.350 |
| 2.12 | 0.355 | 0.341 | 0.345 | 0.342 | 0.319 | 0.273 |
| 2.38 | 0.283 | 0.287 | 0.270 | 0.259 | 0.241 | 0.205 |
| 2.62 | 0.256 | 0.238 | 0.204 | 0.190 | 0.173 | 0.153 |
| 2.88 | 0.192 | 0.170 | 0.152 | 0.131 | 0.120 | 0.121 |
| 3.12 | 0.110 | 0.110 | 0.100 | 0.089 | 0.084 | 0.093 |
| 3.38 | 0.083 | 0.070 | 0.062 | 0.062 | 0.059 | 0.068 |
| 3.62 | 0.043 | 0.042 | 0.043 | 0.046 | 0.043 | 0.050 |
| 3.88 | 0.020 | 0.027 | 0.032 | 0.033 | 0.033 | 0.038 |
| 4.12 | 0.011 | 0.020 | 0.023 | 0.025 | 0.025 | 0.029 |
| 4.38 | 0.013 | 0.015 | 0.016 | 0.018 | 0.019 | 0.023 |
| 4.62 | 0.009 | 0.011 | 0.012 | 0.014 | 0.015 | 0.019 |
| 4.88 | 0.005 | 0.009 | 0.010 | 0.012 | 0.013 | 0.016 |
| 5.12 | 0.007 | 0.008 | 0.009 | 0.010 | 0.011 | 0.014 |
| 5.38 | 0.007 | 0.007 | 0.008 | 0.008 | 0.009 | 0.012 |
| 5.62 | 0.004 | 0.006 | 0.007 | 0.007 | 0.008 | 0.009 |
| 5.88 | 0.005 | 0.005 | 0.006 | 0.006 | 0.006 | 0.008 |
| 6.12 | 0.003 | 0.004 | 0.004 | 0.005 | 0.005 | 0.006 |
| 6.38 | 0.002 | 0.003 | 0.003 | 0.004 | 0.004 | 0.005 |
| 6.62 | 0.001 | 0.002 | 0.003 | 0.003 | 0.003 | 0.004 |
| 6.88 | 0.001 | 0.002 | 0.002 | 0.002 | 0.003 | 0.004 |
| 7.12 | 0.000 | 0.001 | 0.001 | 0.002 | 0.002 | 0.003 |
| 7.38 | 0.000 | 0.001 | 0.001 | 0.002 | 0.002 | 0.002 |
| 7.62 | 0.000 | 0.001 | 0.001 | 0.001 | 0.002 | 0.002 |
| 7.88 | 0.001 | 0.001 | 0.001 | 0.001 | 0.001 | 0.002 |
| 8.12 | 0.001 | 0.001 | 0.001 | 0.001 | 0.001 | 0.001 |
| 8.38 | 0.000 | 0.000 | 0.001 | 0.001 | 0.001 | 0.001 |
| 8.62 | 0.000 | 0.000 | 0.000 | 0.001 | 0.001 | 0.001 |
| 8.88 | 0.000 | 0.000 | 0.000 | 0.001 | 0.001 | 0.001 |
| 9.12 | 0.000 | 0.000 | 0.000 | 0.000 | 0.001 | 0.001 |
| 9.38 | 0.000 | 0.000 | 0.000 | 0.000 | 0.000 | 0.001 |
| 9.62 | 0.000 | 0.000 | 0.000 | 0.000 | 0.000 | 0.001 |

The spectrum of Ag in 1/THz, smoothed by a Gaussian of σ = 0.15 THz, up to 17.1 THz and without the empty rows:

| THz | Harmonic | 300 K | 450 K | 600 K | 750 K | 900 K |
| --- | --- | --- | --- | --- | --- | --- |
| 0.12 | 0.015 | 0.022 | 0.035 | 0.076 | 0.094 | 0.119 |
| 0.38 | 0.077 | 0.123 | 0.159 | 0.222 | 0.228 | 0.284 |
| 0.62 | 0.352 | 0.322 | 0.379 | 0.437 | 0.418 | 0.467 |
| 0.88 | 0.461 | 0.508 | 0.567 | 0.579 | 0.550 | 0.533 |
| 1.12 | 0.508 | 0.598 | 0.599 | 0.564 | 0.538 | 0.476 |
| 1.38 | 0.589 | 0.531 | 0.479 | 0.444 | 0.423 | 0.375 |
| 1.62 | 0.406 | 0.377 | 0.326 | 0.324 | 0.302 | 0.286 |
| 1.88 | 0.275 | 0.259 | 0.224 | 0.233 | 0.215 | 0.220 |
| 2.12 | 0.191 | 0.191 | 0.181 | 0.163 | 0.171 | 0.169 |
| 2.38 | 0.160 | 0.159 | 0.157 | 0.130 | 0.157 | 0.140 |
| 2.62 | 0.129 | 0.137 | 0.133 | 0.113 | 0.136 | 0.122 |
| 2.88 | 0.137 | 0.114 | 0.111 | 0.086 | 0.096 | 0.098 |
| 3.12 | 0.086 | 0.079 | 0.079 | 0.059 | 0.064 | 0.077 |
| 3.38 | 0.059 | 0.055 | 0.051 | 0.044 | 0.047 | 0.062 |
| 3.62 | 0.041 | 0.044 | 0.037 | 0.039 | 0.040 | 0.047 |
| 3.88 | 0.035 | 0.033 | 0.033 | 0.035 | 0.035 | 0.037 |
| 4.12 | 0.018 | 0.026 | 0.029 | 0.027 | 0.028 | 0.030 |
| 4.38 | 0.018 | 0.023 | 0.025 | 0.024 | 0.024 | 0.025 |
| 4.62 | 0.020 | 0.023 | 0.023 | 0.024 | 0.022 | 0.022 |
| 4.88 | 0.027 | 0.021 | 0.019 | 0.021 | 0.018 | 0.019 |
| 5.12 | 0.025 | 0.014 | 0.014 | 0.015 | 0.015 | 0.018 |
| 5.38 | 0.007 | 0.011 | 0.012 | 0.013 | 0.015 | 0.018 |
| 5.62 | 0.003 | 0.013 | 0.015 | 0.015 | 0.016 | 0.017 |
| 5.88 | 0.016 | 0.017 | 0.021 | 0.018 | 0.018 | 0.018 |
| 6.12 | 0.031 | 0.019 | 0.022 | 0.018 | 0.018 | 0.018 |
| 6.38 | 0.037 | 0.015 | 0.017 | 0.016 | 0.017 | 0.018 |
| 6.62 | 0.009 | 0.012 | 0.014 | 0.017 | 0.018 | 0.020 |
| 6.88 | 0.003 | 0.012 | 0.013 | 0.019 | 0.020 | 0.023 |
| 7.12 | 0.000 | 0.016 | 0.016 | 0.022 | 0.021 | 0.023 |
| 7.38 | 0.003 | 0.021 | 0.020 | 0.023 | 0.022 | 0.021 |
| 7.62 | 0.036 | 0.023 | 0.019 | 0.021 | 0.023 | 0.020 |
| 7.88 | 0.028 | 0.021 | 0.016 | 0.018 | 0.023 | 0.020 |
| 8.12 | 0.006 | 0.020 | 0.018 | 0.016 | 0.023 | 0.020 |
| 8.38 | 0.001 | 0.020 | 0.020 | 0.015 | 0.022 | 0.018 |
| 8.62 | 0.007 | 0.021 | 0.021 | 0.014 | 0.018 | 0.014 |
| 8.88 | 0.082 | 0.020 | 0.018 | 0.013 | 0.012 | 0.011 |
| 9.12 | 0.064 | 0.017 | 0.015 | 0.011 | 0.008 | 0.008 |
| 9.38 | 0.004 | 0.012 | 0.012 | 0.007 | 0.007 | 0.007 |
| 9.62 | 0.001 | 0.008 | 0.008 | 0.005 | 0.006 | 0.005 |
| 9.88 | 0.001 | 0.005 | 0.006 | 0.005 | 0.005 | 0.004 |
| 10.12 | 0.002 | 0.004 | 0.004 | 0.004 | 0.005 | 0.004 |
| 10.38 | 0.002 | 0.004 | 0.004 | 0.004 | 0.004 | 0.004 |
| 10.62 | 0.002 | 0.004 | 0.004 | 0.003 | 0.003 | 0.003 |
| 10.88 | 0.003 | 0.003 | 0.003 | 0.002 | 0.002 | 0.002 |
| 11.12 | 0.002 | 0.002 | 0.002 | 0.002 | 0.002 | 0.002 |
| 11.38 | 0.001 | 0.001 | 0.001 | 0.001 | 0.001 | 0.002 |
| 11.62 | 0.000 | 0.001 | 0.001 | 0.002 | 0.001 | 0.001 |
| 11.88 | 0.001 | 0.002 | 0.002 | 0.001 | 0.001 | 0.001 |
| 12.12 | 0.005 | 0.002 | 0.001 | 0.001 | 0.001 | 0.001 |
| 12.38 | 0.001 | 0.001 | 0.001 | 0.001 | 0.001 | 0.001 |
| 12.62 | 0.000 | 0.001 | 0.001 | 0.001 | 0.001 | 0.001 |
| 12.88 | 0.000 | 0.000 | 0.001 | 0.001 | 0.001 | 0.001 |
| 13.12 | 0.000 | 0.000 | 0.000 | 0.001 | 0.001 | 0.001 |
| 13.38 | 0.000 | 0.000 | 0.000 | 0.000 | 0.001 | 0.001 |
| 13.62 | 0.000 | 0.000 | 0.000 | 0.000 | 0.000 | 0.001 |
| 13.88 | 0.000 | 0.000 | 0.000 | 0.000 | 0.000 | 0.001 |

The spectrum of Hg in 1/THz, smoothed by a Gaussian of σ = 0.15 THz, up to 17.1 THz and without the empty rows:

| THz | Harmonic | 300 K | 450 K | 600 K | 750 K | 900 K |
| --- | --- | --- | --- | --- | --- | --- |
| 0.12 | 0.027 | 0.040 | 0.055 | 0.074 | 0.096 | 0.166 |
| 0.38 | 0.115 | 0.231 | 0.239 | 0.273 | 0.321 | 0.385 |
| 0.62 | 0.461 | 0.519 | 0.512 | 0.534 | 0.560 | 0.560 |
| 0.88 | 0.658 | 0.657 | 0.656 | 0.660 | 0.636 | 0.570 |
| 1.12 | 0.635 | 0.624 | 0.598 | 0.609 | 0.547 | 0.486 |
| 1.38 | 0.573 | 0.458 | 0.458 | 0.451 | 0.392 | 0.384 |
| 1.62 | 0.330 | 0.292 | 0.317 | 0.295 | 0.283 | 0.285 |
| 1.88 | 0.211 | 0.207 | 0.202 | 0.201 | 0.211 | 0.205 |
| 2.12 | 0.149 | 0.141 | 0.142 | 0.151 | 0.154 | 0.145 |
| 2.38 | 0.121 | 0.113 | 0.119 | 0.116 | 0.118 | 0.107 |
| 2.62 | 0.098 | 0.105 | 0.101 | 0.085 | 0.093 | 0.083 |
| 2.88 | 0.092 | 0.094 | 0.083 | 0.064 | 0.071 | 0.068 |
| 3.12 | 0.068 | 0.068 | 0.063 | 0.053 | 0.055 | 0.058 |
| 3.38 | 0.048 | 0.041 | 0.043 | 0.043 | 0.045 | 0.048 |
| 3.62 | 0.025 | 0.030 | 0.033 | 0.034 | 0.038 | 0.037 |
| 3.88 | 0.025 | 0.027 | 0.028 | 0.025 | 0.030 | 0.027 |
| 4.12 | 0.025 | 0.023 | 0.023 | 0.020 | 0.022 | 0.020 |
| 4.38 | 0.015 | 0.021 | 0.021 | 0.017 | 0.017 | 0.016 |
| 4.62 | 0.023 | 0.021 | 0.018 | 0.015 | 0.015 | 0.014 |
| 4.88 | 0.021 | 0.016 | 0.014 | 0.012 | 0.012 | 0.011 |
| 5.12 | 0.011 | 0.011 | 0.011 | 0.010 | 0.010 | 0.010 |
| 5.38 | 0.009 | 0.009 | 0.009 | 0.009 | 0.009 | 0.009 |
| 5.62 | 0.011 | 0.008 | 0.008 | 0.008 | 0.008 | 0.009 |
| 5.88 | 0.013 | 0.007 | 0.008 | 0.008 | 0.007 | 0.008 |
| 6.12 | 0.006 | 0.007 | 0.008 | 0.009 | 0.007 | 0.007 |
| 6.38 | 0.004 | 0.008 | 0.009 | 0.009 | 0.008 | 0.008 |
| 6.62 | 0.014 | 0.008 | 0.009 | 0.009 | 0.009 | 0.008 |
| 6.88 | 0.007 | 0.007 | 0.009 | 0.011 | 0.010 | 0.009 |
| 7.12 | 0.001 | 0.007 | 0.010 | 0.012 | 0.012 | 0.009 |
| 7.38 | 0.006 | 0.010 | 0.013 | 0.013 | 0.013 | 0.009 |
| 7.62 | 0.027 | 0.014 | 0.016 | 0.013 | 0.015 | 0.010 |
| 7.88 | 0.038 | 0.014 | 0.015 | 0.013 | 0.015 | 0.011 |
| 8.12 | 0.013 | 0.010 | 0.012 | 0.013 | 0.013 | 0.012 |
| 8.38 | 0.001 | 0.008 | 0.011 | 0.013 | 0.012 | 0.012 |
| 8.62 | 0.000 | 0.012 | 0.012 | 0.012 | 0.013 | 0.013 |
| 8.88 | 0.006 | 0.014 | 0.012 | 0.010 | 0.012 | 0.014 |
| 9.12 | 0.015 | 0.009 | 0.009 | 0.009 | 0.010 | 0.012 |
| 9.38 | 0.003 | 0.005 | 0.008 | 0.008 | 0.011 | 0.012 |
| 9.62 | 0.001 | 0.007 | 0.011 | 0.010 | 0.011 | 0.014 |
| 9.88 | 0.001 | 0.017 | 0.017 | 0.011 | 0.010 | 0.015 |
| 10.12 | 0.008 | 0.024 | 0.016 | 0.010 | 0.009 | 0.013 |
| 10.38 | 0.039 | 0.018 | 0.009 | 0.007 | 0.007 | 0.010 |
| 10.62 | 0.018 | 0.008 | 0.005 | 0.004 | 0.005 | 0.008 |
| 10.88 | 0.003 | 0.004 | 0.003 | 0.003 | 0.004 | 0.007 |
| 11.12 | 0.001 | 0.003 | 0.003 | 0.002 | 0.003 | 0.005 |
| 11.38 | 0.001 | 0.002 | 0.002 | 0.002 | 0.003 | 0.004 |
| 11.62 | 0.000 | 0.002 | 0.002 | 0.002 | 0.002 | 0.003 |
| 11.88 | 0.001 | 0.001 | 0.001 | 0.001 | 0.001 | 0.002 |
| 12.12 | 0.001 | 0.001 | 0.001 | 0.001 | 0.001 | 0.002 |
| 12.38 | 0.001 | 0.001 | 0.001 | 0.001 | 0.001 | 0.001 |
| 12.62 | 0.000 | 0.000 | 0.001 | 0.001 | 0.001 | 0.001 |
| 12.88 | 0.000 | 0.000 | 0.000 | 0.001 | 0.001 | 0.001 |
| 13.12 | 0.000 | 0.000 | 0.000 | 0.000 | 0.000 | 0.001 |
| 13.38 | 0.000 | 0.000 | 0.000 | 0.000 | 0.000 | 0.001 |

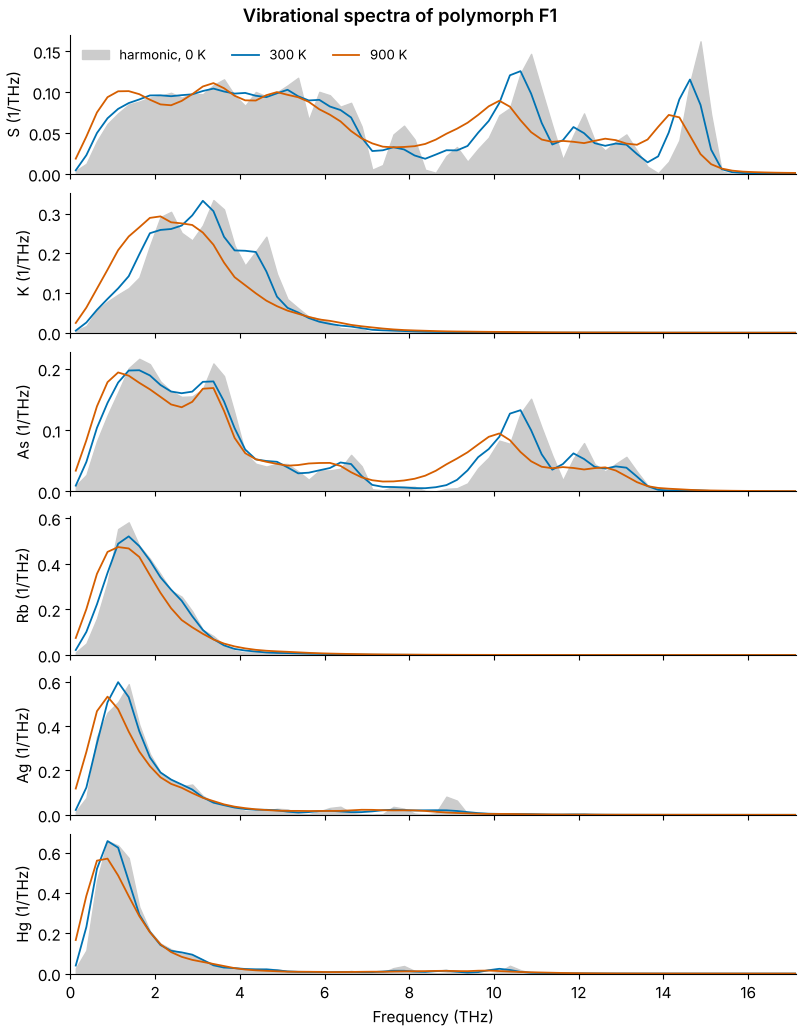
Each element's vibrational spectrum in polymorph F1, from its velocities at 300 and 900 K, over the harmonic spectrum of the same box at 0 K (grey). Each curve has an area of 1.

Each element's mean frequency is the first moment of its spectrum before smoothing, from 0.2 THz to a quarter above the highest harmonic mode. Broad tails count in it, so it can rise while the peaks fall. The table has it in THz, with the error from the scatter between parts of the run, and its change from the harmonic one.

| Element | Harmonic | 300 K | 450 K | 600 K | 750 K | 900 K |
| --- | --- | --- | --- | --- | --- | --- |
| S | 7.04 | 6.95 ± 0.06 (−1.3%) | 6.78 ± 0.04 (−3.7%) | 6.64 ± 0.06 (−5.6%) | 6.69 ± 0.05 (−4.9%) | 6.60 ± 0.05 (−6.3%) |
| K | 3.19 | 3.10 ± 0.02 (−2.8%) | 3.04 ± 0.02 (−4.7%) | 2.99 ± 0.04 (−6.4%) | 2.87 ± 0.02 (−10.1%) | 2.81 ± 0.03 (−12.1%) |
| As | 5.16 | 5.10 ± 0.08 (−1.2%) | 4.94 ± 0.04 (−4.2%) | 4.91 ± 0.05 (−4.9%) | 4.94 ± 0.02 (−4.2%) | 4.94 ± 0.06 (−4.2%) |
| Rb | 1.82 | 1.80 ± 0.03 (−0.9%) | 1.79 ± 0.02 (−1.5%) | 1.76 ± 0.02 (−3.0%) | 1.73 ± 0.02 (−5.1%) | 1.72 ± 0.02 (−5.5%) |
| Ag | 2.22 | 2.13 ± 0.06 (−4.1%) | 2.07 ± 0.04 (−6.7%) | 1.97 ± 0.04 (−11.2%) | 2.05 ± 0.05 (−7.9%) | 2.02 ± 0.03 (−9.2%) |
| Hg | 1.88 | 1.86 ± 0.05 (−1.2%) | 1.84 ± 0.02 (−2.0%) | 1.77 ± 0.04 (−6.2%) | 1.79 ± 0.01 (−4.7%) | 1.81 ± 0.06 (−3.7%) |

## NMR shieldings of K2Rb2AgHgAs6S18, polymorph F1

A magnetic field drives currents in the electrons, whose own field at a nucleus is −σB. The shielding tensor σ has principal values σ₁₁ ≤ σ₂₂ ≤ σ₃₃. Their mean is the isotropic shielding, which places a line under fast spinning. The span σ₃₃ − σ₁₁ and the skew, 3(mean − σ₂₂)/span, give the shape of a powder's line at rest. A spectrum shows shifts and not shieldings, δ = σ(reference) − σ, so each reference here is calculated too.

VASP finds the currents by linear response with gauge-including projectors (GIPAW), at a cutoff of 600 eV and with scalar relativity. It has that response neither for hybrids nor with the kinetic-energy density, so the functional is r²SCAN-L, the form of r²SCAN that takes the density's Laplacian in its place, on the structures as r²SCAN+rVV10 relaxed them. Its gaps are too narrow, which tends to stretch the differences between sites. The k-meshes are moved off Γ, which makes them converge faster, and each crystal is run on two. Their difference is the error bar, which leaves out the functional's error, vibrations and spin–orbit coupling. That last omission matters at and beside As, Hg.

VASP lists each atom's tensor without and with the field of the sample's own magnetisation. The first is used here, and that field is added for a sphere from the valence electrons' susceptibility, since spherical cores add nothing to another nucleus's isotropic shielding. VASP has two approximations to that susceptibility, and this is the one called vGv, whereas its own second column takes pGv. The tensors are then averaged over the crystal's symmetry, of which VASP may use only a part.

Ordering of polymorph F1: F1-1, P1, 60 atoms, standing for orderings with 80% of the polymorph's weight at 300 K. Rb has a softer PAW file than is usual for shieldings, and ± leaves out any error from that.

They made up the lowest mixture of competing phases at 0 K in the learned potential of the structure search. DFT may favour another mixture, so a sample that split could hold other phases, with other spectra.

### K2Rb2AgHgAs6S18, polymorph F1, ordering F1-1

Within 0.02 Å its space group is P1, and its cell of 60 atoms has these vectors in Å, which fix x, y and z: a₁ = (7.1625, 0.0000, 0.0000); a₂ = (-2.9649, 14.6456, 0.0000); a₃ = (-0.8544, -0.9461, 15.2751). Each atom's number in VASP's tables for this cell (a supercell has its own), its site and its fractional coordinates are:

```
  1 S1    0.64590 0.00749 0.80611
  2 S2    0.34386 0.05409 0.25658
  3 S3    0.56671 0.15967 0.94650
  4 S4    0.40050 0.82776 0.00326
  5 S5    0.68759 0.96023 0.39850
  6 S6    0.18433 0.94292 0.67854
  7 S7    0.35155 0.75599 0.62426
  8 S8    0.39755 0.82751 0.51172
  9 S9    0.45957 0.88056 0.13058
 10 S10   0.50781 0.09143 0.57774
 11 S11   0.64918 0.21971 0.07023
 12 S12   0.52592 0.14817 0.45813
 13 S13   0.30668 0.28206 0.74282
 14 S14   0.99662 0.36326 0.18362
 15 S15   0.20496 0.45961 0.86814
 16 S16   0.04264 0.13847 0.92552
 17 S17   0.34837 0.29890 0.34758
 18 S18   0.76446 0.38521 0.62356
 19 S19   0.03365 0.11506 0.58629
 20 S20   0.05001 0.18369 0.47279
 21 S21   0.11877 0.19219 0.05215
 22 S22   0.18029 0.47098 0.53252
 23 S23   0.29135 0.52095 0.99095
 24 S24   0.34600 0.60374 0.32080
 25 S25   0.08014 0.74668 0.84603
 26 S26   0.63810 0.62600 0.12634
 27 S27   0.92652 0.86865 0.00325
 28 S28   0.67629 0.42225 0.85602
 29 S29   0.10893 0.76665 0.29165
 30 S30   0.51303 0.58163 0.71086
 31 S31   0.75234 0.51822 0.46368
 32 S32   0.84486 0.56241 0.34596
 33 S33   0.75543 0.48216 0.97992
 34 S34   0.82177 0.73515 0.61908
 35 S35   0.98918 0.91902 0.13136
 36 S36   0.87344 0.79574 0.50289
 37 K1    0.23864 0.96866 0.87891
 38 K2    0.01924 0.57519 0.70100
 39 K3    0.67502 0.77049 0.28868
 40 K4    0.07210 0.59050 0.15332
 41 As1   0.29713 0.00079 0.12240
 42 As2   0.20555 0.00227 0.55103
 43 As3   0.70600 0.91233 0.52992
 44 As4   0.74812 0.04763 0.94468
 45 As5   0.94488 0.31048 0.04963
 46 As6   0.87928 0.38963 0.49285
 47 As7   0.36111 0.26145 0.48594
 48 As8   0.37300 0.34368 0.87692
 49 As9   0.60082 0.60530 0.98658
 50 As10  0.52222 0.64736 0.58401
 51 As11  0.12834 0.66730 0.39229
 52 As12  0.08611 0.74684 0.98682
 53 Rb1   0.88541 0.12578 0.25652
 54 Rb2   0.80079 0.22585 0.75258
 55 Rb3   0.50274 0.40230 0.16350
 56 Rb4   0.61016 0.77793 0.82099
 57 Ag1   0.88363 0.97356 0.71503
 58 Ag2   0.34339 0.90710 0.33844
 59 Hg1   0.40910 0.41374 0.64781
 60 Hg2   0.33325 0.45756 0.37823
```

| Site | Atoms in the cell | Neighbours (within 1.2 times either atom's nearest, as they are or scaled by covalent radii, with no atom but hydrogen between; a cation among anions lists only those) |
| --- | --- | --- |
| S1 | 1 | 1 As at 2.22 Å; 1 Ag at 2.38 Å; 1 K at 3.14 Å; 2 Rb at 3.39–3.41 Å |
| S2 | 1 | 1 As at 2.15 Å; 1 Ag at 2.58 Å; 2 Rb at 3.65–3.81 Å |
| S3 | 1 | 1 S at 2.06 Å; 1 As at 2.31 Å; 1 K at 3.39 Å; 1 Rb at 3.58 Å |
| S4 | 1 | 1 S at 2.06 Å; 1 As at 2.33 Å; 1 K at 3.24 Å; 1 Rb at 3.36 Å |
| S5 | 1 | 1 As at 2.18 Å; 1 Ag at 2.54 Å; 1 K at 3.21 Å; 1 Rb at 3.51 Å |
| S6 | 1 | 1 As at 2.19 Å; 1 Ag at 2.38 Å; 1 K at 3.07 Å |
| S7 | 1 | 1 S at 2.08 Å; 1 As at 2.30 Å; 1 Rb at 3.42 Å; 1 K at 3.52 Å |
| S8 | 1 | 1 S at 2.08 Å; 1 As at 2.31 Å |
| S9 | 1 | 1 S at 2.06 Å; 1 As at 2.33 Å; 1 K at 3.46 Å |
| S10 | 1 | 1 S at 2.06 Å; 1 As at 2.31 Å; 1 Rb at 3.58 Å |
| S11 | 1 | 1 S at 2.06 Å; 1 As at 2.32 Å; 2 Rb at 3.39–3.71 Å |
| S12 | 1 | 1 S at 2.06 Å; 1 As at 2.28 Å |
| S13 | 1 | 1 As at 2.20 Å; 1 Hg at 2.52 Å; 2 Rb at 3.57–3.79 Å |
| S14 | 1 | 1 As at 2.15 Å; 1 K at 3.39 Å; 3 Rb at 3.59–3.72 Å |
| S15 | 1 | 1 S at 2.06 Å; 1 As at 2.30 Å; 1 K at 3.51 Å |
| S16 | 1 | 1 S at 2.06 Å; 1 As at 2.31 Å; 1 K at 3.20 Å; 1 Rb at 3.53 Å |
| S17 | 1 | 1 As at 2.22 Å; 1 Hg at 2.42 Å; 1 Rb at 3.42 Å; 1 Rb at 3.92 Å |
| S18 | 1 | 1 As at 2.21 Å; 1 Hg at 2.71 Å; 1 K at 3.19 Å; 1 Rb at 3.21 Å |
| S19 | 1 | 1 S at 2.06 Å; 1 As at 2.34 Å; 1 Rb at 3.63 Å |
| S20 | 1 | 1 S at 2.06 Å; 1 As at 2.29 Å; 1 Rb at 3.46 Å |
| S21 | 1 | 1 S at 2.06 Å; 1 As at 2.36 Å; 2 Rb at 3.72–3.98 Å |
| S22 | 1 | 1 As at 2.29 Å; 2 Hg at 2.63–2.68 Å; 1 K at 3.33 Å |
| S23 | 1 | 1 S at 2.06 Å; 1 As at 2.33 Å; 1 K at 3.25 Å; 1 Rb at 3.68 Å |
| S24 | 1 | 1 As at 2.28 Å; 1 Hg at 2.38 Å; 2 K at 3.12–3.15 Å |
| S25 | 1 | 1 As at 2.16 Å; 2 K at 3.25–3.29 Å; 2 Rb at 3.49–3.78 Å |
| S26 | 1 | 1 As at 2.14 Å; 2 K at 3.18–3.26 Å; 1 Rb at 3.38 Å |
| S27 | 1 | 1 S at 2.06 Å; 1 As at 2.34 Å; 1 K at 3.21 Å; 1 Rb at 3.53 Å |
| S28 | 1 | 1 S at 2.06 Å; 1 As at 2.30 Å; 1 Rb at 3.56 Å |
| S29 | 1 | 1 As at 2.21 Å; 1 Ag at 2.46 Å; 2 K at 3.12–3.26 Å |
| S30 | 1 | 1 As at 2.22 Å; 1 Hg at 2.59 Å; 1 Rb at 3.24 Å; 2 K at 3.51–3.66 Å |
| S31 | 1 | 1 S at 2.05 Å; 1 As at 2.33 Å |
| S32 | 1 | 1 S at 2.05 Å; 1 As at 2.36 Å; 2 K at 3.45–3.68 Å; 1 Rb at 3.97 Å |
| S33 | 1 | 1 S at 2.06 Å; 1 As at 2.33 Å; 1 K at 3.50 Å; 1 Rb at 3.56 Å |
| S34 | 1 | 1 S at 2.06 Å; 1 As at 2.30 Å; 1 K at 3.28 Å; 1 Rb at 3.60 Å |
| S35 | 1 | 1 S at 2.06 Å; 1 As at 2.31 Å; 1 Rb at 3.78 Å |
| S36 | 1 | 1 S at 2.06 Å; 1 As at 2.34 Å; 1 K at 3.48 Å |
| K1 | 1 | 7 S at 3.07–3.39 Å |
| K2 | 1 | 8 S at 3.19–3.66 Å |
| K3 | 1 | 7 S at 3.12–3.68 Å |
| K4 | 1 | 7 S at 3.12–3.50 Å |
| As1 | 1 | 3 S at 2.15–2.33 Å |
| As2 | 1 | 3 S at 2.19–2.34 Å |
| As3 | 1 | 3 S at 2.18–2.34 Å |
| As4 | 1 | 3 S at 2.22–2.31 Å |
| As5 | 1 | 3 S at 2.15–2.36 Å |
| As6 | 1 | 3 S at 2.21–2.33 Å |
| As7 | 1 | 3 S at 2.22–2.29 Å |
| As8 | 1 | 3 S at 2.20–2.30 Å |
| As9 | 1 | 3 S at 2.14–2.33 Å |
| As10 | 1 | 3 S at 2.22–2.30 Å |
| As11 | 1 | 3 S at 2.21–2.36 Å |
| As12 | 1 | 3 S at 2.16–2.34 Å |
| Rb1 | 1 | 9 S at 3.46–3.92 Å |
| Rb2 | 1 | 9 S at 3.21–3.79 Å |
| Rb3 | 1 | 9 S at 3.38–3.98 Å |
| Rb4 | 1 | 8 S at 3.24–3.78 Å |
| Ag1 | 1 | 2 S at 2.38 Å |
| Ag2 | 1 | 3 S at 2.46–2.58 Å |
| Hg1 | 1 | 4 S at 2.52–2.71 Å |
| Hg2 | 1 | 3 S at 2.38–2.68 Å |

The main mesh makes the crystal repeat after at least 14.3 Å, with 2 k-points. On it r²SCAN-L's least direct gap is 1.86 eV. VASP's susceptibility, in 10⁻⁶ cm³ per mole of cells, and its tensors, in ppm, are:

```
Approximate magnetic susceptibility, vGv (10^-6 cm^3/mole)
     1       -821.563141         -8.126661          1.528787
     2         -7.210539       -753.362262        -14.652128
     3          1.721477        -15.933989       -749.175988

CSA tensor (J. Mason, Solid State Nucl. Magn. Reson. 2, 285 (1993))
  for chemical shielding  (including the isotropic core contribution)
  BDIR labels direction of applied magnetic field (i.e. B0)
  For BDIR==1, B0 along x-axis, etc.
  Induced field listed along cartesian directions for each BDIR
 ------------------------------------------------------------------------------------------
                 EXCLUDING G=0 CONTRIBUTION              INCLUDING G=0 CONTRIBUTION
 ------------------------------------------------------------------------------------------
  ion  BDIR            X           Y           Z                X           Y           Z
          (   iso_shield        span        skew ) (   iso_shield        span        skew )
 ------------------------------------------------------------------------------------------
    1     1     485.8525     44.1702     86.1129         495.7065     44.1905     86.0860
          2      43.1389    481.3408    -23.9661          43.1967    490.5004    -23.7999
          3     108.7186     -5.9167    523.4538         108.7285     -5.6961    532.4829
          (     496.8824    220.4603     -0.0260 ) (     506.2299    220.3317     -0.0222 )
    2     1     446.3139     14.2239    108.4202         456.1679     14.2442    108.3934
          2      -3.9264    374.2264    -34.7333          -3.8686    383.3860    -34.5670
          3      17.8365     95.0809    535.5385          17.8464     95.3015    544.5676
          (     452.0263    204.4501      0.5364 ) (     461.3738    204.6067      0.5307 )
    3     1     256.4313    -39.3313     -2.9017         266.2854    -39.3110     -2.9285
          2     -38.2997    355.4691     87.8832         -38.2419    364.6287     88.0494
          3     -43.6951     39.8455    284.7832         -43.6852     40.0661    293.8123
          (     298.8945    163.9799      0.9465 ) (     308.2421    163.4922      0.9574 )
    4     1     363.3565    127.3450     88.9842         373.2105    127.3653     88.9574
          2      83.0785    285.7394     57.6867          83.1363    294.8990     57.8530
          3       8.0596    -30.2979    235.4898           8.0695    -30.0774    244.5188
          (     294.8619    246.1522      0.7195 ) (     304.2095    246.3888      0.7241 )
    5     1     406.6218    -26.2392     24.3532         416.4758    -26.2189     24.3263
          2      -9.1466    424.5464     69.7307          -9.0888    433.7060     69.8969
          3     -18.6856    -15.2444    515.0239         -18.6757    -15.0238    524.0530
          (     448.7307    129.3931      0.4267 ) (     458.0783    128.9309      0.4293 )
    6     1     452.0368     15.1264    -46.4893         461.8908     15.1467    -46.5161
          2      -7.9224    509.2321    -54.9535          -7.8646    518.3917    -54.7873
          3     -17.1650    -49.8960    503.7510         -17.1552    -49.6754    512.7801
          (     488.3400    134.7039      0.3934 ) (     497.6875    134.0671      0.3921 )
    7     1     196.8391     37.4246     23.0850         206.6931     37.4449     23.0582
          2      -5.1450    314.7820   -119.5976          -5.0872    323.9416   -119.4314
          3      13.3443    -18.2357     79.0971          13.3542    -18.0151     88.1262
          (     196.9061    277.3013     -0.0268 ) (     206.2536    277.2143     -0.0320 )
    8     1     352.2554     94.1555    -40.7469         362.1094     94.1758    -40.7738
          2      77.2175    349.4644    -54.3937          77.2752    358.6240    -54.2275
          3      17.6443     98.1909    183.0808          17.6542     98.4114    192.1099
          (     294.9335    260.2191      0.2702 ) (     304.2811    260.8004      0.2677 )
    9     1     292.1679    -60.3484    -57.5213         302.0219    -60.3281    -57.5481
          2     -53.7531    413.5413     35.4817         -53.6954    422.7009     35.6479
          3     -19.7646    -22.8501    221.9592         -19.7547    -22.6295    230.9883
          (     309.2228    234.8677      0.2918 ) (     318.5704    234.9136      0.2891 )
   10     1     332.2422     65.5068    -48.2342         342.0963     65.5271    -48.2610
          2      86.6068    371.6718    -56.9651          86.6646    380.8314    -56.7989
          3     -42.0527    -10.9539    279.6419         -42.0428    -10.7334    288.6710
          (     327.8520    195.8846      0.6883 ) (     337.1996    195.9764      0.6867 )
   11     1     385.1229     92.0751     31.7320         394.9769     92.0954     31.7051
          2      65.2550    365.1311     44.3382          65.3128    374.2907     44.5044
          3      29.5181    -37.3613    231.1352          29.5280    -37.1408    240.1643
          (     327.1297    233.2436      0.3479 ) (     336.4773    233.7435      0.3477 )
   12     1     279.5844    -52.1578    -58.4284         289.4384    -52.1375    -58.4553
          2    -152.1783    448.4343   -119.3462        -152.1205    457.5939   -119.1800
          3      19.5176     43.3970    219.3717          19.5275     43.6176    228.4008
          (     315.7968    309.2284      0.5550 ) (     325.1444    309.0561      0.5544 )
   13     1     397.2432    -32.4794    -14.0979         407.0972    -32.4591    -14.1247
          2      -6.1139    458.4950      4.3785          -6.0561    467.6546      4.5447
          3       4.0993     72.2465    514.1599           4.1092     72.4670    523.1890
          (     456.6327    143.6315      0.2725 ) (     465.9803    143.0505      0.2805 )
   14     1     419.8639     -3.8968    -14.2802         429.7179     -3.8765    -14.3071
          2     -36.2667    410.9152    -48.9652         -36.2089    420.0748    -48.7990
          3      30.3788    -14.5526    370.8234          30.3887    -14.3320    379.8525
          (     400.5342     92.8726     -0.0582 ) (     409.8817     92.9386     -0.0637 )
   15     1     249.3897    -29.2887    -25.3313         259.2437    -29.2684    -25.3581
          2     -34.1133    370.3502     36.1933         -34.0555    379.5098     36.3595
          3     -34.3708     -1.7941    231.5664         -34.3609     -1.5736    240.5955
          (     283.7688    172.9076      0.4102 ) (     293.1163    172.8118      0.4086 )
   16     1     347.0673    110.4697     -9.0287         356.9214    110.4900     -9.0555
          2     114.1485    338.6166    112.2907         114.2063    347.7763    112.4569
          3      32.0742     -7.7600    266.9674          32.0841     -7.5394    275.9965
          (     317.5505    253.6607      0.4978 ) (     326.8980    254.0974      0.4971 )
   17     1     451.0343    -16.2238      0.7044         460.8884    -16.2035      0.6775
          2     -12.6036    473.0133    -43.4488         -12.5458    482.1729    -43.2826
          3      39.1667     -5.1121    526.2638          39.1766     -4.8915    535.2929
          (     483.4371     98.9052      0.5488 ) (     492.7847     98.1004      0.5543 )
   18     1     401.0809     64.9177     41.0443         410.9349     64.9379     41.0175
          2      14.1438    303.4486    124.0543          14.2016    312.6083    124.2205
          3      50.3474     24.0801    326.0168          50.3573     24.3006    335.0459
          (     343.5155    216.2482      0.1226 ) (     352.8630    216.9471      0.1199 )
   19     1     375.3358    -75.5191    -17.3962         385.1899    -75.4988    -17.4231
          2     -99.7943    427.1126    -41.3924         -99.7365    436.2722    -41.2262
          3      32.3249      1.8472    368.9688          32.3348      2.0678    377.9979
          (     390.4724    186.6502      0.3883 ) (     399.8200    186.3094      0.3933 )
   20     1     284.1669     91.2717    -95.4698         294.0210     91.2920    -95.4966
          2      75.4663    312.4932    -89.4600          75.5241    321.6529    -89.2937
          3    -108.1134    -67.9718    269.5583        -108.1035    -67.7512    278.5874
          (     288.7395    290.2740      0.6449 ) (     298.0871    290.1370      0.6449 )
   21     1     239.1924    -22.3867    -30.4254         249.0464    -22.3665    -30.4522
          2     -30.3513    391.4295     64.7270         -30.2935    400.5891     64.8932
          3     -48.1946     17.1046    238.6257         -48.1847     17.3252    247.6548
          (     289.7492    210.2744      0.4086 ) (     299.0968    210.1667      0.4080 )
   22     1     433.5141    168.3524     77.1874         443.3682    168.3727     77.1605
          2     167.9977    454.8801     62.5286         168.0555    464.0397     62.6948
          3     117.3880    -20.3351    410.5953         117.3979    -20.1145    419.6244
          (     432.9965    390.0236      0.2271 ) (     442.3441    390.0384      0.2306 )
   23     1     370.7087    123.2197     54.1338         380.5627    123.2400     54.1070
          2      79.0523    313.1073     49.0753          79.1100    322.2669     49.2415
          3       2.1166    -65.2201    182.8812           2.1265    -64.9995    191.9103
          (     288.8991    275.0902      0.4754 ) (     298.2467    275.5713      0.4761 )
   24     1     423.5116     -9.2801   -102.6985         433.3656     -9.2598   -102.7253
          2    -117.4090    383.4284      0.6256        -117.3512    392.5881      0.7918
          3     -88.4094    -41.1908    326.7432         -88.3995    -40.9703    335.7723
          (     377.8944    251.9819     -0.0920 ) (     387.2420    252.2323     -0.0875 )
   25     1     405.5565     12.7804     -2.3418         415.4106     12.8007     -2.3686
          2      -4.7422    476.0840    -57.1636          -4.6845    485.2436    -56.9974
          3       4.3512    -29.1240    465.0409           4.3611    -28.9034    474.0700
          (     448.8938    109.1298      0.5856 ) (     458.2414    108.2099      0.5920 )
   26     1     468.8671     29.7362    -18.1042         478.7211     29.7565    -18.1310
          2       4.6495    475.6144    -62.0523           4.7073    484.7740    -61.8860
          3      20.8643    -30.7071    401.7149          20.8742    -30.4865    410.7440
          (     448.7322    125.8155     -0.3489 ) (     458.0797    125.7606     -0.3567 )
   27     1     295.5059   -128.4051    -63.9720         305.3599   -128.3848    -63.9989
          2     -87.0413    358.7642     63.4383         -86.9835    367.9238     63.6045
          3     -59.2641     39.8452    328.7343         -59.2542     40.0658    337.7633
          (     327.6681    269.0518      0.4014 ) (     337.0157    268.7995      0.4068 )
   28     1     362.1094    110.5069     45.8345         371.9634    110.5271     45.8077
          2      96.1935    311.2955     22.0566          96.2513    320.4551     22.2228
          3      -5.1079    -17.3728    260.5066          -5.0980    -17.1522    269.5356
          (     311.3038    218.0659      0.6728 ) (     320.6514    218.2544      0.6779 )
   29     1     453.8641     -9.6042     32.7452         463.7181     -9.5839     32.7183
          2     -17.3304    404.9607   -128.6282         -17.2726    414.1203   -128.4620
          3     -65.9753   -180.6644    518.0709         -65.9654   -180.4438    527.1000
          (     458.9652    332.1784      0.0240 ) (     468.3128    331.7576      0.0196 )
   30     1     429.8797     40.8230     36.7939         439.7337     40.8433     36.7670
          2     125.0430    481.6396     26.4757         125.1008    490.7992     26.6419
          3      86.0521     62.0499    434.7416          86.0620     62.2705    443.7707
          (     448.7536    221.4082      0.5355 ) (     458.1012    221.2691      0.5420 )
   31     1     251.9922   -162.4231     29.3928         261.8462   -162.4028     29.3659
          2    -101.5622    328.8778    -44.1536        -101.5044    338.0374    -43.9873
          3      53.2734     -9.2845    208.2959          53.2833     -9.0640    217.3249
          (     263.0553    289.7595      0.6074 ) (     272.4029    289.5096      0.6096 )
   32     1     324.3077    144.4971    -29.3277         334.1617    144.5174    -29.3545
          2      81.6241    317.4228     -1.2700          81.6818    326.5824     -1.1038
          3      39.5224      5.2950    199.0314          39.5323      5.5156    208.0605
          (     280.2540    235.6404      0.9170 ) (     289.6016    236.0978      0.9149 )
   33     1     287.4085    -89.3777    -44.1079         297.2625    -89.3574    -44.1348
          2     -39.4090    367.3220     63.9790         -39.3512    376.4816     64.1452
          3     -60.8813     29.5794    273.2935         -60.8714     29.8000    282.3226
          (     309.3413    204.7900      0.5803 ) (     318.6889    204.7340      0.5828 )
   34     1     286.9498    103.4461     34.4468         296.8038    103.4664     34.4199
          2      96.9847    384.2134      1.9101          97.0425    393.3730      2.0763
          3      44.0652     49.2415    271.2405          44.0751     49.4621    280.2696
          (     314.1346    240.7941      0.5549 ) (     323.4821    240.6016      0.5604 )
   35     1     336.2373     80.3398     37.1940         346.0913     80.3601     37.1672
          2      68.2187    366.5518      7.7888          68.2765    375.7114      7.9550
          3      -1.4723    -21.8672    284.3270          -1.4624    -21.6466    293.3561
          (     329.0387    166.3722      0.5490 ) (     338.3863    166.3900      0.5538 )
   36     1     283.0601      6.4273      6.9913         292.9141      6.4476      6.9644
          2      -0.9090    374.9520   -139.2221          -0.8512    384.1116   -139.0559
          3      81.7277   -132.7753    324.0072          81.7376   -132.5547    333.0363
          (     327.3398    295.2980      0.3298 ) (     336.6873    294.8763      0.3258 )
   37     1    1155.3218     -6.9354     -4.6236        1165.1758     -6.9151     -4.6504
          2     -13.8437   1139.5222    -17.7851         -13.7859   1148.6819    -17.6189
          3      -2.1519      4.8411   1156.0269          -2.1420      5.0617   1165.0560
          (    1150.2903     28.3469     -0.8423 ) (    1159.6379     28.6649     -0.7897 )
   38     1    1191.3891      2.1141      0.7190        1201.2432      2.1344      0.6921
          2      12.0141   1215.3724     20.8676          12.0719   1224.5320     21.0338
          3       3.8822     21.5930   1185.0054           3.8921     21.8136   1194.0345
          (    1197.2556     53.7675      0.4051 ) (    1206.6032     54.1921      0.3758 )
   39     1    1193.6216      1.3980     -4.3942        1203.4756      1.4183     -4.4211
          2      -3.5704   1193.7782     22.3441          -3.5126   1202.9379     22.5103
          3      -6.1291     28.6040   1188.6684          -6.1192     28.8246   1197.6975
          (    1192.0227     52.3531     -0.0670 ) (    1201.3703     52.7563     -0.0945 )
   40     1    1204.8684     -5.5668     13.4384        1214.7224     -5.5465     13.4115
          2       4.5102   1171.5509     17.6659           4.5680   1180.7105     17.8321
          3       0.6488      9.0712   1179.8489           0.6587      9.2918   1188.8780
          (    1185.4227     45.7900     -0.1733 ) (    1194.7703     46.6393     -0.1676 )
   41     1     569.8742    -60.4714   -142.7340         579.7282    -60.4511   -142.7608
          2     -19.9528    418.4064   -484.2111         -19.8950    427.5660   -484.0448
          3      11.3573     42.4978   1045.8694          11.3672     42.7184   1054.8985
          (     678.0500    786.5526      0.3749 ) (     687.3976    786.1818      0.3734 )
   42     1     712.5503    -14.3776     86.1804         722.4044    -14.3573     86.1536
          2      40.6053    558.1702    546.5491          40.6631    567.3298    546.7154
          3      -8.2663   -150.5526   1192.5877          -8.2564   -150.3320   1201.6168
          (     821.1028    751.0029      0.4460 ) (     830.4503    751.1021      0.4440 )
   43     1     746.6012   -118.0823    188.9701         756.4552   -118.0620    188.9433
          2      12.9534    708.9562    439.6965          13.0112    718.1158    439.8627
          3     -38.4786   -117.2913   1215.7144         -38.4687   -117.0707   1224.7434
          (     890.4239    649.1457      0.5000 ) (     899.7715    649.0213      0.4988 )
   44     1     735.1774     26.3406   -116.2298         745.0314     26.3609   -116.2566
          2     -51.7396    713.5059   -675.1679         -51.6818    722.6655   -675.0017
          3      72.2290     -5.9328    973.2336          72.2389     -5.7122    982.2626
          (     807.3056    731.2327      0.2886 ) (     816.6532    730.8175      0.2867 )
   45     1     483.9594    -90.4152    -66.7005         493.8134    -90.3949    -66.7273
          2    -123.8627    323.6320   -462.4916        -123.8049    332.7916   -462.3254
          3      50.0640     29.1591   1101.1258          50.0739     29.3797   1110.1549
          (     636.2391    933.7806      0.3524 ) (     645.5866    933.3674      0.3512 )
   46     1     640.1337     29.9422    164.3582         649.9877     29.9625    164.3314
          2     188.2222    766.1775    110.3904         188.2800    775.3371    110.5566
          3      51.3488    105.7057    794.6400          51.3587    105.9263    803.6690
          (     733.6504    395.6878      0.4653 ) (     742.9980    395.3627      0.4690 )
   47     1    1031.9995     61.7364     80.3507        1041.8536     61.7567     80.3239
          2      75.2423    814.2158    631.2883          75.3001    823.3754    631.4545
          3       4.8715    -62.8276   1114.3144           4.8814    -62.6070   1123.3435
          (     986.8433    665.3762     -0.1334 ) (     996.1908    665.7049     -0.1353 )
   48     1     791.8572    -50.8381   -137.4104         801.7113    -50.8179   -137.4372
          2     -29.2660    625.9590   -628.3460         -29.2082    635.1186   -628.1798
          3      25.7970     80.8289    955.9654          25.8069     81.0495    964.9945
          (     791.2605    653.6613     -0.0444 ) (     800.6081    653.2457     -0.0466 )
   49     1     622.6485    -14.5349    -95.9107         632.5025    -14.5146    -95.9376
          2      -7.1458    564.2529   -608.6304          -7.0880    573.4125   -608.4642
          3      -7.0488   -100.7037   1103.1741          -7.0389   -100.4831   1112.2032
          (     763.3585    897.9125      0.4638 ) (     772.7060    897.5130      0.4624 )
   50     1     959.0567    -29.5841     84.4975         968.9107    -29.5638     84.4707
          2      -2.7412    664.6897    421.3581          -2.6834    673.8493    421.5244
          3      17.5285   -153.1046   1270.5516          17.5384   -152.8840   1279.5807
          (     964.7660    671.0370      0.0440 ) (     974.1136    671.0761      0.0418 )
   51     1     674.3951    105.5266     64.2902         684.2492    105.5469     64.2634
          2      86.0441    594.6203     13.5608          86.1018    603.7799     13.7270
          3      71.6309     13.5435    825.2071          71.6408     13.7641    834.2362
          (     698.0742    332.5799     -0.0641 ) (     707.4218    332.4482     -0.0647 )
   52     1     585.8165    -21.4510   -144.6264         595.6706    -21.4307   -144.6532
          2      -5.5252    714.0415   -729.6831          -5.4674    723.2011   -729.5168
          3     -68.3942   -141.9190   1073.2377         -68.3843   -141.6985   1082.2668
          (     791.0319    978.1170      0.5723 ) (     800.3795    977.6367      0.5713 )
   53     1    3237.7068     12.7799     12.6926        3247.5608     12.8002     12.6657
          2      16.6852   3215.4084    -10.2276          16.7430   3224.5681    -10.0614
          3      13.4718    -16.6286   3233.7800          13.4817    -16.4080   3242.8090
          (    3228.9651     50.4834     -0.5865 ) (    3238.3126     50.7099     -0.5664 )
   54     1    3119.3304    -20.9996     35.4664        3129.1845    -20.9793     35.4396
          2      -8.7687   3172.8271    -44.2557          -8.7109   3181.9867    -44.0895
          3      24.7137    -62.3430   3123.5609          24.7236    -62.1224   3132.5900
          (    3138.5728    135.4537      0.4166 ) (    3147.9204    135.1096      0.4096 )
   55     1    3184.8190     -4.3412    -25.1269        3194.6730     -4.3209    -25.1538
          2     -17.4136   3187.8241    -14.4144         -17.3558   3196.9838    -14.2481
          3     -28.0519    -13.3365   3135.9388         -28.0420    -13.1159   3144.9679
          (    3169.5273     79.1460     -0.7584 ) (    3178.8749     79.5435     -0.7466 )
   56     1    3087.1766     -2.7302      5.1693        3097.0306     -2.7099      5.1424
          2     -12.2544   3106.0378     56.5815         -12.1966   3115.1974     56.7477
          3     -11.8310     23.0714   3059.4042         -11.8211     23.2919   3068.4333
          (    3084.2062     93.8530     -0.0462 ) (    3093.5538     94.2602     -0.0618 )
   57     1    3622.0434   -242.2181   -620.3156        3631.8975   -242.1978   -620.3424
          2    -239.0022   2250.4642    168.0179        -238.9444   2259.6238    168.1841
          3    -668.6015    103.2756   2951.2419        -668.5916    103.4962   2960.2710
          (    2941.2499   1847.3627      0.6186 ) (    2950.5974   1847.8496      0.6186 )
   58     1    2855.6248    350.5385    407.0139        2865.4788    350.5588    406.9870
          2     425.7765   3092.7344   -157.7886         425.8343   3101.8940   -157.6224
          3     437.1986   -145.4938   2532.7070         437.2085   -145.2732   2541.7361
          (    2827.0221   1291.9010     -0.3128 ) (    2836.3696   1292.0232     -0.3121 )
   59     1    6951.3666    -47.7339    115.2891        6961.2206    -47.7136    115.2623
          2      62.2334   7689.3467   -419.1638          62.2912   7698.5064   -418.9976
          3      41.4742   -329.7079   7174.5650          41.4841   -329.4873   7183.5941
          (    7271.7595    997.2739      0.7033 ) (    7281.1070    996.6646      0.7033 )
   60     1    6435.7135   -508.7515   -166.7333        6445.5676   -508.7312   -166.7601
          2    -487.8734   8449.7341   -164.5657        -487.8156   8458.8937   -164.3995
          3    -207.8692   -114.2533   6856.6277        -207.8593   -114.0327   6865.6567
          (    7247.3584   2327.5192      0.4132 ) (    7256.7060   2326.9075      0.4136 )
```

The susceptibility's mean is -774.7. For a cell of 1602.3 Å³ that is -0.803×10⁻⁶ by volume, so the sample's own field adds −(8π/3) × (-0.803) = 6.73 ppm. Atom 1's tensor without that term has the diagonal 485.85, 481.34, 523.45, whose mean is 496.88. With the term, and averaged over like atoms, S1 has 503.61 ppm. Like atoms differ by at most 0.00 ppm before they are averaged.

| Site | σ₁₁ | σ₂₂ | σ₃₃ | Isotropic |
| --- | --- | --- | --- | --- |
| S1 | 392.6 | 505.3 | 613.0 | 503.6 |
| S2 | 374.6 | 422.5 | 579.2 | 458.8 |
| S3 | 249.9 | 253.6 | 413.4 | 305.6 |
| S4 | 208.1 | 242.2 | 454.5 | 301.6 |
| S5 | 400.2 | 437.0 | 529.2 | 455.5 |
| S6 | 436.8 | 477.5 | 571.0 | 495.1 |
| S7 | 63.6 | 206.5 | 340.8 | 203.6 |
| S8 | 183.0 | 278.3 | 443.7 | 301.7 |
| S9 | 209.9 | 293.3 | 444.7 | 315.9 |
| S10 | 259.0 | 289.7 | 455.0 | 334.6 |
| S11 | 230.6 | 306.7 | 464.2 | 333.9 |
| S12 | 196.6 | 265.4 | 505.6 | 322.5 |
| S13 | 398.5 | 450.0 | 541.6 | 463.4 |
| S14 | 359.8 | 409.2 | 452.7 | 407.3 |
| S15 | 215.9 | 267.0 | 388.6 | 290.5 |
| S16 | 218.3 | 282.2 | 472.3 | 324.3 |
| S17 | 450.1 | 472.0 | 548.4 | 490.2 |
| S18 | 246.2 | 341.5 | 463.0 | 350.2 |
| S19 | 316.2 | 372.9 | 502.5 | 397.2 |
| S20 | 181.6 | 233.0 | 471.8 | 295.5 |
| S21 | 205.7 | 267.9 | 415.8 | 296.5 |
| S22 | 259.6 | 409.9 | 649.7 | 439.7 |
| S23 | 179.8 | 251.9 | 455.2 | 295.6 |
| S24 | 254.8 | 392.1 | 507.0 | 384.6 |
| S25 | 412.1 | 434.3 | 520.5 | 455.6 |
| S26 | 385.1 | 470.3 | 510.9 | 455.5 |
| S27 | 218.2 | 298.1 | 487.0 | 334.4 |
| S28 | 233.5 | 268.8 | 451.8 | 318.0 |
| S29 | 300.9 | 463.4 | 632.8 | 465.7 |
| S30 | 364.7 | 415.6 | 586.1 | 455.5 |
| S31 | 154.4 | 211.0 | 443.9 | 269.8 |
| S32 | 205.0 | 214.9 | 441.0 | 287.0 |
| S33 | 233.6 | 276.4 | 438.3 | 316.1 |
| S34 | 222.9 | 276.0 | 463.6 | 320.9 |
| S35 | 267.9 | 305.1 | 434.3 | 335.8 |
| S36 | 202.6 | 302.0 | 497.6 | 334.1 |
| K1 | 1138.9 | 1164.7 | 1167.5 | 1157.0 |
| K2 | 1180.4 | 1197.1 | 1234.5 | 1204.0 |
| K3 | 1171.6 | 1200.3 | 1224.3 | 1198.7 |
| K4 | 1167.6 | 1194.7 | 1214.1 | 1192.1 |
| As1 | 340.6 | 586.8 | 1126.9 | 684.8 |
| As2 | 507.9 | 716.6 | 1259.0 | 827.8 |
| As3 | 626.6 | 789.1 | 1275.7 | 897.1 |
| As4 | 483.5 | 744.1 | 1214.5 | 814.0 |
| As5 | 230.9 | 533.6 | 1164.4 | 643.0 |
| As6 | 573.5 | 678.7 | 968.9 | 740.4 |
| As7 | 645.8 | 1023.5 | 1311.4 | 993.6 |
| As8 | 466.3 | 808.0 | 1119.7 | 798.0 |
| As9 | 390.5 | 631.6 | 1288.1 | 770.1 |
| As10 | 640.7 | 962.0 | 1311.8 | 971.5 |
| As11 | 534.9 | 712.0 | 867.5 | 704.8 |
| As12 | 402.0 | 611.5 | 1379.8 | 797.8 |
| Rb1 | 3205.5 | 3245.4 | 3256.2 | 3235.7 |
| Rb2 | 3087.0 | 3126.8 | 3222.1 | 3145.3 |
| Rb3 | 3126.6 | 3196.1 | 3206.0 | 3176.3 |
| Rb4 | 3043.0 | 3092.8 | 3137.1 | 3090.9 |
| Ag1 | 2214.6 | 2567.0 | 4062.4 | 2948.0 |
| Ag2 | 2120.5 | 2968.2 | 3412.5 | 2833.7 |
| Hg1 | 6896.9 | 7044.8 | 7893.7 | 7278.5 |
| Hg2 | 6250.9 | 6933.4 | 8577.9 | 7254.1 |

The coarser mesh makes the crystal repeat after at least 7.2 Å, with 1 k-points. On it r²SCAN-L's least direct gap is 2.00 eV. VASP's susceptibility, in 10⁻⁶ cm³ per mole of cells, and its tensors, in ppm, are:

```
Approximate magnetic susceptibility, vGv (10^-6 cm^3/mole)
     1       -855.047904        -14.652805        -19.455878
     2        -14.291051       -717.601115         26.142836
     3        -19.509582         26.274156       -902.047319

CSA tensor (J. Mason, Solid State Nucl. Magn. Reson. 2, 285 (1993))
  for chemical shielding  (including the isotropic core contribution)
  BDIR labels direction of applied magnetic field (i.e. B0)
  For BDIR==1, B0 along x-axis, etc.
  Induced field listed along cartesian directions for each BDIR
 ------------------------------------------------------------------------------------------
                 EXCLUDING G=0 CONTRIBUTION              INCLUDING G=0 CONTRIBUTION
 ------------------------------------------------------------------------------------------
  ion  BDIR            X           Y           Z                X           Y           Z
          (   iso_shield        span        skew ) (   iso_shield        span        skew )
 ------------------------------------------------------------------------------------------
    1     1     470.1923     42.2300     72.7175         480.3431     42.3096     72.9062
          2      63.5426    748.0945   -141.2198          63.6752    756.9203   -141.4877
          3     116.2561    -41.3502    639.7014         116.3680    -41.6607    650.1930
          (     619.3294    394.2983     -0.2498 ) (     629.1521    393.8789     -0.2520 )
    2     1     500.8932     26.6763     74.3771         511.0439     26.7559     74.5658
          2     -50.5608    316.4873   -227.0109         -50.4283    325.3131   -227.2788
          3      13.8607    167.6305    822.9338          13.9726    167.3200    833.4254
          (     546.7714    516.4659      0.2990 ) (     556.5942    518.2036      0.2964 )
    3     1     258.0360    -58.1821    -37.4744         268.1868    -58.1025    -37.2857
          2     -64.1565    441.5792     31.7025         -64.0239    450.4051     31.4347
          3       0.9985    -10.3324    577.1822           1.1104    -10.6430    587.6738
          (     425.5991    340.8912     -0.2860 ) (     435.4219    341.1686     -0.2783 )
    4     1     388.7735    107.9675     73.1743         398.9243    108.0471     73.3629
          2      78.5414    367.5733    -53.5938          78.6740    376.3991    -53.8616
          3      35.7825     -5.0795    465.8983          35.8944     -5.3900    476.3899
          (     407.4150    231.3982     -0.6380 ) (     417.2378    232.4594     -0.6357 )
    5     1     419.6084    -26.1517      8.7227         429.7592    -26.0721      8.9113
          2      13.5062    415.4459    227.7840          13.6387    424.2718    227.5161
          3       0.8929     -8.9244    570.3296           1.0048     -9.2350    580.8212
          (     468.4613    269.1205      0.5336 ) (     478.2841    269.6000      0.5293 )
    6     1     497.7170     55.6557    -49.9108         507.8678     55.7353    -49.7221
          2      53.6353    662.4016   -118.8465          53.7679    671.2274   -119.1144
          3      51.5286    -66.4736    524.0346          51.6405    -66.7841    534.5262
          (     561.3844    262.3882      0.6174 ) (     571.2072    262.1269      0.6115 )
    7     1     220.3297     71.8664    -39.8976         230.4805     71.9460    -39.7089
          2     -22.6990    376.1630   -231.2666         -22.5664    384.9888   -231.5345
          3       6.6983   -206.0927    467.1140           6.8101   -206.4033    477.6057
          (     354.5356    451.7624      0.8828 ) (     364.3583    452.6946      0.8785 )
    8     1     341.3568     65.9975    -88.1038         351.5076     66.0771    -87.9151
          2      58.5302    282.0019    156.9951          58.6628    290.8278    156.7272
          3      -9.7256    167.8040    110.4923          -9.6137    167.4935    120.9839
          (     244.6170    401.7250     -0.7043 ) (     254.4398    400.8304     -0.7053 )
    9     1     271.7175    -82.1335    -69.7115         281.8683    -82.0539    -69.5228
          2    -139.5487    513.9110    -52.6490        -139.4162    522.7369    -52.9169
          3      65.6831     -9.7271    586.4102          65.7949    -10.0377    596.9019
          (     457.3463    375.8055     -0.6591 ) (     467.1690    376.1088     -0.6525 )
   10     1     342.8488     71.2560    -48.0373         352.9996     71.3356    -47.8486
          2     116.0083    403.9450     -3.1305         116.1408    412.7708     -3.3984
          3     -16.1423    -12.3610    316.9643         -16.0305    -12.6716    327.4559
          (     354.5860    210.4741      0.4587 ) (     364.4088    209.9536      0.4575 )
   11     1     359.5634     63.7114     10.2425         369.7142     63.7910     10.4312
          2      57.3041    462.5798     -0.0848          57.4366    471.4056     -0.3526
          3      94.6510     25.0258    555.6649          94.7628     24.7153    566.1565
          (     459.2693    252.3624     -0.2246 ) (     469.0921    252.8696     -0.2185 )
   12     1     263.4257    -17.5571    -45.0791         273.5765    -17.4775    -44.8904
          2    -123.9403    416.3187   -162.3503        -123.8077    425.1446   -162.6181
          3     -21.3141    -92.3671    523.6836         -21.2023    -92.6776    534.1752
          (     401.1427    395.7672      0.1454 ) (     410.9654    396.0443      0.1496 )
   13     1     427.2779    -41.8402    -89.3227         437.4287    -41.7606    -89.1341
          2     -79.0078    398.4052   -142.7116         -78.8752    407.2310   -142.9795
          3      16.5312     91.5544    610.7380          16.6430     91.2438    621.2296
          (     478.8070    274.7701      0.0536 ) (     488.6298    275.7977      0.0562 )
   14     1     407.0873      3.7078     23.1100         417.2381      3.7874     23.2987
          2     -43.4438    345.8237   -242.0080         -43.3112    354.6495   -242.2758
          3      17.5728     87.9283    606.2228          17.6846     87.6177    616.7144
          (     453.0446    307.6523      0.4528 ) (     462.8674    309.3233      0.4481 )
   15     1     238.7046    -52.5676    -53.6588         248.8554    -52.4880    -53.4701
          2    -116.5365    443.4800    -64.6432        -116.4039    452.3058    -64.9111
          3      91.7121      8.1984    596.0722          91.8239      7.8879    606.5638
          (     426.0856    396.4544     -0.2987 ) (     435.9083    396.9433     -0.2909 )
   16     1     326.2680     84.6621    -25.6672         336.4188     84.7417    -25.4786
          2     141.7859    470.6674     68.9059         141.9184    479.4932     68.6380
          3      80.9014     51.2130    641.8479          81.0132     50.9024    652.3395
          (     479.5944    408.7989     -0.1625 ) (     489.4172    409.1561     -0.1607 )
   17     1     551.2160    -20.1293      1.2004         561.3668    -20.0497      1.3891
          2    -104.7788    480.3445    -98.5709        -104.6463    489.1703    -98.8388
          3     -13.4086      4.3235    695.7129         -13.2967      4.0130    706.2045
          (     575.7578    269.3989     -0.1013 ) (     585.5806    270.7449     -0.0997 )
   18     1     406.3736     90.5244     15.8892         416.5244     90.6040     16.0778
          2     -52.9504     34.3085    408.2550         -52.8178     43.1343    407.9871
          3      -3.7802    -44.5017    513.7061          -3.6684    -44.8122    524.1978
          (     318.1294    603.1752     -0.4377 ) (     327.9522    604.1798     -0.4385 )
   19     1     353.5667    -44.7302      3.8274         363.7175    -44.6507      4.0161
          2     -84.0464    382.5087    105.2713         -83.9139    391.3346    105.0034
          3     -28.7812    174.2121    211.1028         -28.6694    173.9016    221.5944
          (     315.7261    358.6441     -0.0926 ) (     325.5488    357.3779     -0.0955 )
   20     1     367.7297     73.6584    -58.7719         377.8805     73.7379    -58.5833
          2     148.9839    387.3488    -14.4477         149.1165    396.1746    -14.7155
          3     -53.5969    -61.3423    407.4147         -53.4851    -61.6529    417.9063
          (     387.4977    262.3867      0.1707 ) (     397.3205    262.6958      0.1684 )
   21     1     261.4869    -30.0541    -74.2239         271.6377    -29.9745    -74.0352
          2     -36.3243    458.7922    -38.3542         -36.1918    467.6180    -38.6221
          3     -29.5450    -46.9027    545.7018         -29.4332    -47.2133    556.1935
          (     421.9936    322.8722     -0.2956 ) (     431.8164    323.1411     -0.2861 )
   22     1     527.6275    159.8969    139.9095         537.7783    159.9765    140.0981
          2     502.1012    956.9563    615.2291         502.2338    965.7822    614.9613
          3     360.4987    288.4651    815.7855         360.6105    288.1545    826.2772
          (     766.7898   1169.4993      0.8496 ) (     776.6125   1169.2254      0.8488 )
   23     1     381.2363    103.7077     62.3510         391.3871    103.7873     62.5397
          2      65.1686    415.5272    -46.9597          65.3012    424.3531    -47.2275
          3      44.3500    -24.1256    459.7376          44.4618    -24.4362    470.2292
          (     418.8337    201.4786     -0.8834 ) (     428.6565    202.1250     -0.8820 )
   24     1     572.9998    133.3374    -27.2668         583.1506    133.4170    -27.0781
          2    -160.3247    570.2909    -97.2267        -160.1922    579.1167    -97.4946
          3     -39.7483   -254.0899    585.1498         -39.6365   -254.4005    595.6414
          (     576.1468    359.0041     -0.0147 ) (     585.9696    359.5596     -0.0165 )
   25     1     449.0588      7.6375    -31.5865         459.2096      7.7171    -31.3979
          2      -2.0039    620.2317   -279.9234          -1.8714    629.0576   -280.1912
          3      -8.4549    -68.6582    596.0417          -8.3430    -68.9688    606.5333
          (     555.1108    357.4383      0.8352 ) (     564.9335    357.5423      0.8353 )
   26     1     486.6095     32.0451     -7.8168         496.7603     32.1246     -7.6281
          2      -7.7193    501.6954   -216.3425          -7.5868    510.5213   -216.6103
          3      20.2407    -13.8752    533.7494          20.3525    -14.1857    544.2411
          (     507.3514    234.5297      0.2405 ) (     517.1742    235.3697      0.2349 )
   27     1     267.5134   -124.9389    -71.3418         277.6642   -124.8594    -71.1532
          2    -106.7322    392.7440     16.6596        -106.5997    401.5699     16.3918
          3     -13.8408    -13.6685    473.9703         -13.7289    -13.9790    484.4619
          (     378.0759    300.7373     -0.6757 ) (     387.8987    300.6181     -0.6753 )
   28     1     329.7374     65.7611     12.9185         339.8881     65.8407     13.1071
          2      99.8829    430.5193     84.0630         100.0155    439.3451     83.7952
          3      66.3399     72.2144    567.3630          66.4518     71.9039    577.8546
          (     442.5399    337.6145      0.1669 ) (     452.3626    337.8597      0.1675 )
   29     1     446.4567    -31.5828     -1.8072         456.6074    -31.5032     -1.6186
          2     -82.0379    371.3489   -216.6766         -81.9053    380.1748   -216.9445
          3    -330.9121   -541.2550    458.0786        -330.8003   -541.5656    468.5702
          (     425.2947    836.1733     -0.1824 ) (     435.1175    836.7442     -0.1823 )
   30     1     529.5254     25.6805    -19.5757         539.6762     25.7601    -19.3870
          2      98.6756    414.9528    129.1697          98.8081    423.7787    128.9018
          3      59.9845    149.0143    162.5509          60.0964    148.7038    173.0425
          (     369.0097    472.4958     -0.4055 ) (     378.8325    471.9611     -0.4016 )
   31     1     288.1132   -186.6775    -17.0415         298.2640   -186.5979    -16.8528
          2      61.5106    427.1451   -322.7262          61.6431    435.9709   -322.9940
          3     196.1644    159.0669    -51.7369         196.2762    158.7564    -41.2453
          (     221.1738    556.4684     -0.2722 ) (     230.9965    555.3279     -0.2737 )
   32     1     349.7314    140.9670     34.9269         359.8822    141.0466     35.1156
          2     194.6266    412.5571   -170.9420         194.7592    421.3829   -171.2099
          3      -4.1967    -22.0108    589.4193          -4.0849    -22.3214    599.9109
          (     450.5692    449.6286     -0.3932 ) (     460.3920    450.4820     -0.3926 )
   33     1     276.9550   -107.9171    -65.4394         287.1058   -107.8375    -65.2508
          2     -94.1102    400.0840     11.3879         -93.9777    408.9098     11.1200
          3     -15.4218    -41.1154    405.2591         -15.3099    -41.4259    415.7507
          (     360.7660    246.9476     -0.6411 ) (     370.5888    246.0147     -0.6517 )
   34     1     258.2289     65.7762     52.6451         268.3797     65.8558     52.8338
          2     104.3180    508.0813   -158.5274         104.4505    516.9072   -158.7953
          3     -32.9211   -106.8137    591.5222         -32.8092   -107.1243    602.0138
          (     452.6108    468.5791      0.0806 ) (     462.4336    468.8600      0.0828 )
   35     1     290.2021     57.8512     11.9928         300.3529     57.9308     12.1814
          2      93.8760    422.1083      9.9398          94.0086    430.9342      9.6719
          3      22.9382     51.7105    483.9413          23.0500     51.4000    494.4329
          (     398.7506    252.5822     -0.4008 ) (     408.5733    252.6340     -0.3998 )
   36     1     327.7914     -6.9467     11.0704         337.9422     -6.8671     11.2590
          2     -30.5085    333.7295     13.6003         -30.3760    342.5553     13.3325
          3     114.4816     95.1770    -38.6676         114.5935     94.8664    -28.1760
          (     207.6178    407.0797     -0.9055 ) (     217.4405    405.8897     -0.9071 )
   37     1    1156.4855    -11.4785     -4.0093        1166.6363    -11.3989     -3.8206
          2     -16.0879   1194.9425     -1.7802         -15.9554   1203.7683     -2.0481
          3     -12.0480      8.6733   1210.9029         -11.9362      8.3628   1221.3945
          (    1187.4436     62.5565     -0.4649 ) (    1197.2664     62.5438     -0.4378 )
   38     1    1173.6355     -5.7149      3.3224        1183.7863     -5.6353      3.5110
          2       4.3355   1236.4033     33.8174           4.4680   1245.2291     33.5495
          3      -1.3952     18.5087   1237.9461          -1.2833     18.1982   1248.4377
          (    1215.9950     89.7509      0.1657 ) (    1225.8177     89.0124      0.1641 )
   39     1    1181.9564     -8.6208     -0.4249        1192.1072     -8.5412     -0.2362
          2      -4.2371   1203.7800     31.0627          -4.1046   1212.6059     30.7948
          3     -11.4601     15.9742   1230.3277         -11.3483     15.6636   1240.8193
          (    1205.3547     64.9751      0.6767 ) (    1215.1774     64.6566      0.6907 )
   40     1    1185.0423     -5.5904     14.1715        1195.1931     -5.5108     14.3601
          2      -3.2431   1258.0434     14.7001          -3.1105   1266.8692     14.4322
          3       1.6609     20.2177   1231.1775           1.7728     19.9071   1241.6691
          (    1224.7544     83.6710      0.0037 ) (    1234.5772     82.4707     -0.0179 )
   41     1     593.3469   -112.3848   -165.5214         603.4977   -112.3052   -165.3327
          2     -57.4029    430.0638   -211.5897         -57.2703    438.8896   -211.8575
          3     134.1015    267.3075   1400.5253         134.2133    266.9970   1411.0169
          (     807.9787   1008.1883      0.5336 ) (     817.8014   1009.5432      0.5327 )
   42     1     786.7797    -55.3170     75.5720         796.9305    -55.2374     75.7606
          2      89.2713    588.6027    225.5986          89.4038    597.4285    225.3307
          3     -84.6721   -358.6323   1291.4580         -84.5603   -358.9429   1301.9496
          (     888.9468    716.7279      0.4224 ) (     898.7695    718.4791      0.4200 )
   43     1     808.2619   -141.8652    168.9276         818.4127   -141.7856    169.1163
          2      27.4422    751.3655    492.7299          27.5747    760.1914    492.4620
          3    -152.6885      2.9740    886.7683        -152.5766      2.6634    897.2599
          (     815.4652    526.8473      0.0013 ) (     825.2880    526.6844     -0.0009 )
   44     1     802.2187     13.6431   -103.1926         812.3695     13.7227   -103.0039
          2     -42.3075    840.5926   -420.8096         -42.1749    849.4184   -421.0775
          3     117.9603    164.2704   1385.2858         118.0722    163.9599   1395.7775
          (    1009.3657    620.5015      0.9141 ) (    1019.1885    621.2122      0.9166 )
   45     1     539.3908    -81.1549    -60.3016         549.5416    -81.0753    -60.1129
          2     -86.5179    386.7331   -211.6824         -86.3853    395.5589   -211.9503
          3      69.9728    223.6882   1372.3701          70.0846    223.3776   1382.8617
          (     766.1647   1022.7998      0.5565 ) (     775.9874   1024.1674      0.5557 )
   46     1     683.5947     15.6557    200.5478         693.7454     15.7353    200.7364
          2     528.1732    720.1024    -42.0312         528.3058    728.9283    -42.2990
          3     346.4307    101.0603    427.1134         346.5425    100.7498    437.6051
          (     610.2702    832.8729      0.1704 ) (     620.0929    832.6655      0.1706 )
   47     1    1002.6976     32.0463     94.2225        1012.8484     32.1259     94.4112
          2      82.9634    867.1468    387.6768          83.0960    875.9726    387.4089
          3    -140.8286   -101.4689   1173.0911        -140.7167   -101.7794   1183.5828
          (    1014.3118    437.2492     -0.0459 ) (    1024.1346    438.0241     -0.0477 )
   48     1     841.6144    -80.5510   -161.1006         851.7652    -80.4714   -160.9119
          2     -29.7482    632.8748   -333.9814         -29.6157    641.7007   -334.2493
          3     169.1146    351.4870   1373.4392         169.2264    351.1764   1383.9308
          (     949.3095    754.4826      0.3739 ) (     959.1322    756.0117      0.3723 )
   49     1     656.4707     -2.9052    -60.7179         666.6215     -2.8256    -60.5292
          2      -0.4683    599.9708   -496.8151          -0.3357    608.7966   -497.0829
          3      79.1989    -70.4721   1227.9614          79.3107    -70.7827   1238.4530
          (     828.1343    846.4218      0.6088 ) (     837.9570    848.0518      0.6065 )
   50     1    1002.9413     -5.3681     67.6354        1013.0920     -5.2885     67.8241
          2     -36.1974    867.0573    156.5575         -36.0648    875.8832    156.2896
          3      17.5675   -317.4216   1249.3828          17.6794   -317.7322   1259.8744
          (    1039.7938    423.5425      0.3094 ) (    1049.6165    425.3034      0.3062 )
   51     1     730.3933    139.5371     47.1521         740.5441    139.6167     47.3408
          2      97.9547    887.6468   -237.9245          98.0872    896.4726   -238.1923
          3    -112.9459   -504.4288   1004.6725        -112.8340   -504.7393   1015.1641
          (     874.2375    796.1327      0.5044 ) (     884.0603    796.9949      0.5023 )
   52     1     647.0977    -27.1899    -99.4187         657.2485    -27.1103    -99.2300
          2     -42.2556    684.5169   -687.4614         -42.1230    693.3428   -687.7292
          3      10.0426   -157.4375   1279.0035          10.1545   -157.7480   1289.4951
          (     870.2060   1047.3050      0.6021 ) (     880.0288   1048.5695      0.6009 )
   53     1    3219.6787     -0.5326      6.7771        3229.8295     -0.4530      6.9658
          2      20.5760   3297.2515    -30.7178          20.7085   3306.0773    -30.9856
          3     -10.0831    -37.6153   3430.0759          -9.9713    -37.9258   3440.5675
          (    3315.6687    220.0525      0.3470 ) (    3325.4914    220.4859      0.3596 )
   54     1    3112.6276    -25.1518     35.3536        3122.7784    -25.0722     35.5423
          2       2.4649   3150.8178    -29.8439           2.5974   3159.6436    -30.1118
          3      23.8645     -4.8538   3231.8676          23.9764     -5.1644   3242.3592
          (    3165.1043    138.4242      0.3743 ) (    3174.9271    138.8725      0.3957 )
   55     1    3144.2818     17.3426    -23.7044        3154.4326     17.4221    -23.5157
          2      19.0425   3267.9712     10.5894          19.1751   3276.7971     10.3216
          3     -26.1448     24.6341   3297.2945         -26.0329     24.3236   3307.7861
          (    3236.5159    170.0351     -0.5112 ) (    3246.3386    169.9169     -0.5018 )
   56     1    3067.7905     -1.5946     20.4738        3077.9413     -1.5150     20.6625
          2     -16.2449   3348.2427     48.1666         -16.1123   3357.0685     47.8988
          3     -16.4793     34.5611   3201.5414         -16.3674     34.2505   3212.0330
          (    3205.8582    291.9065      0.1545 ) (    3215.6810    290.5414      0.1479 )
   57     1    3628.3936   -202.1079   -603.0157        3638.5444   -202.0283   -602.8270
          2    -186.7927   2303.6920    184.5280        -186.6601   2312.5178    184.2601
          3    -708.1158    113.5221   2975.3863        -708.0039    113.2116   2985.8779
          (    2969.1573   1799.8762      0.6629 ) (    2978.9800   1800.9403      0.6614 )
   58     1    2858.2456    361.2064    373.2805        2868.3964    361.2860    373.4691
          2     345.0276   3168.1783   -170.8127         345.1601   3177.0041   -171.0805
          3     388.9612   -153.3696   2645.1722         389.0730   -153.6802   2655.6639
          (    2890.5320   1182.0957     -0.3712 ) (    2900.3548   1181.6563     -0.3724 )
   59     1    6885.4696     20.2207     72.8399        6895.6204     20.3002     73.0286
          2    -229.7340   7014.2435   -396.9355        -229.6015   7023.0693   -397.2033
          3      99.5313   -297.8021   6473.3834          99.6431   -298.1126   6483.8751
          (    6791.0322    932.2981     -0.1483 ) (    6800.8549    931.8371     -0.1491 )
   60     1    6190.9122   -580.8566    -99.0023        6201.0630   -580.7770    -98.8136
          2    -719.3165   8394.0073   -262.4809        -719.1839   8402.8332   -262.7488
          3    -298.0231   -382.3399   6702.8449        -297.9112   -382.6504   6713.3366
          (    7095.9215   2693.8289      0.3662 ) (    7105.7443   2692.6258      0.3658 )
```

The susceptibility's mean is -824.9. For a cell of 1602.3 Å³ that is -0.855×10⁻⁶ by volume, so the sample's own field adds −(8π/3) × (-0.855) = 7.16 ppm. Atom 1's tensor without that term has the diagonal 470.19, 748.09, 639.70, whose mean is 619.33. With the term, and averaged over like atoms, S1 has 626.49 ppm. Like atoms differ by at most 0.00 ppm before they are averaged.

| Site | σ₁₁ | σ₂₂ | σ₃₃ | Isotropic |
| --- | --- | --- | --- | --- |
| S1 | 413.0 | 659.6 | 806.9 | 626.5 |
| S2 | 320.5 | 502.7 | 838.6 | 553.9 |
| S3 | 246.3 | 464.4 | 587.5 | 432.8 |
| S4 | 273.7 | 463.8 | 506.2 | 414.6 |
| S5 | 364.6 | 428.0 | 634.3 | 475.6 |
| S6 | 464.2 | 515.1 | 726.3 | 568.5 |
| S7 | 201.7 | 229.1 | 654.3 | 361.7 |
| S8 | 4.2 | 346.0 | 405.2 | 251.8 |
| S9 | 235.5 | 546.4 | 611.6 | 464.5 |
| S10 | 272.7 | 329.8 | 482.7 | 361.7 |
| S11 | 330.7 | 484.9 | 583.7 | 466.4 |
| S12 | 220.2 | 388.6 | 616.2 | 408.3 |
| S13 | 350.7 | 480.8 | 626.4 | 486.0 |
| S14 | 328.7 | 413.9 | 637.9 | 460.2 |
| S15 | 215.5 | 471.8 | 612.5 | 433.2 |
| S16 | 271.2 | 508.7 | 680.4 | 486.8 |
| S17 | 443.1 | 591.9 | 713.8 | 582.9 |
| S18 | -20.9 | 413.5 | 583.3 | 325.3 |
| S19 | 138.5 | 334.2 | 495.9 | 322.9 |
| S20 | 270.6 | 380.0 | 533.3 | 394.7 |
| S21 | 252.1 | 460.0 | 575.3 | 429.2 |
| S22 | 354.7 | 443.1 | 1524.1 | 774.0 |
| S23 | 295.2 | 485.4 | 497.4 | 426.0 |
| S24 | 402.6 | 585.2 | 762.1 | 583.3 |
| S25 | 433.4 | 462.7 | 790.8 | 562.3 |
| S26 | 406.1 | 496.0 | 641.4 | 514.5 |
| S27 | 201.1 | 452.9 | 501.7 | 385.2 |
| S28 | 290.2 | 430.8 | 628.1 | 449.7 |
| S29 | -11.2 | 483.3 | 825.4 | 432.5 |
| S30 | 108.6 | 439.4 | 580.6 | 376.2 |
| S31 | -74.7 | 279.0 | 480.7 | 228.3 |
| S32 | 203.0 | 516.7 | 653.5 | 457.7 |
| S33 | 218.2 | 421.3 | 464.2 | 367.9 |
| S34 | 231.8 | 446.9 | 700.6 | 459.8 |
| S35 | 262.7 | 439.6 | 515.5 | 405.9 |
| S36 | -49.6 | 337.5 | 356.3 | 214.8 |
| K1 | 1158.7 | 1203.7 | 1221.3 | 1194.6 |
| K2 | 1181.0 | 1218.3 | 1270.2 | 1223.2 |
| K3 | 1187.6 | 1197.6 | 1252.3 | 1212.5 |
| K4 | 1190.4 | 1232.4 | 1273.0 | 1231.9 |
| As1 | 400.1 | 635.8 | 1409.5 | 815.1 |
| As2 | 587.2 | 795.5 | 1305.6 | 896.1 |
| As3 | 559.2 | 822.7 | 1086.0 | 822.6 |
| As4 | 800.8 | 826.7 | 1422.0 | 1016.5 |
| As5 | 356.1 | 583.6 | 1380.3 | 773.3 |
| As6 | 224.8 | 570.1 | 1057.5 | 617.4 |
| As7 | 799.0 | 1028.4 | 1237.1 | 1021.5 |
| As8 | 625.4 | 862.6 | 1381.4 | 956.5 |
| As9 | 497.1 | 663.8 | 1345.0 | 835.3 |
| As10 | 856.1 | 1003.5 | 1281.3 | 1047.0 |
| As11 | 549.7 | 747.9 | 1346.6 | 881.4 |
| As12 | 458.2 | 667.3 | 1506.6 | 877.4 |
| Rb1 | 3225.7 | 3296.5 | 3446.3 | 3322.8 |
| Rb2 | 3111.9 | 3154.0 | 3250.8 | 3172.3 |
| Rb3 | 3144.4 | 3272.1 | 3314.5 | 3243.7 |
| Rb4 | 3074.8 | 3198.7 | 3365.5 | 3213.0 |
| Ag1 | 2274.4 | 2579.3 | 4075.3 | 2976.3 |
| Ag2 | 2233.5 | 3044.3 | 3415.2 | 2897.7 |
| Hg1 | 6309.2 | 6844.5 | 7240.9 | 6798.2 |
| Hg2 | 5920.9 | 6774.8 | 8613.6 | 7103.1 |

| Site | Atoms | Isotropic shielding (ppm) | Span (ppm) | Skew |
| --- | --- | --- | --- | --- |
| S1 | 1 | 503.6 ± 122.9 | 220.4 ± 173.5 | -0.02 |
| S2 | 1 | 458.8 ± 95.2 | 204.6 ± 313.5 | +0.53 |
| S3 | 1 | 305.6 ± 127.1 | 163.5 ± 177.7 | +0.95 |
| S4 | 1 | 301.6 ± 113.0 | 246.4 ± 13.9 | +0.72 |
| S5 | 1 | 455.5 ± 20.2 | 129.0 ± 140.7 | +0.43 |
| S6 | 1 | 495.1 ± 73.5 | 134.2 ± 127.9 | +0.39 |
| S7 | 1 | 203.6 ± 158.1 | 277.2 ± 175.4 | -0.03 |
| S8 | 1 | 301.7 ± 49.9 | 260.7 ± 140.3 | +0.27 |
| S9 | 1 | 315.9 ± 148.6 | 234.8 ± 141.3 | +0.29 |
| S10 | 1 | 334.6 ± 27.2 | 196.0 ± 14.0 | +0.69 |
| S11 | 1 | 333.9 ± 132.6 | 233.6 ± 19.3 | +0.35 |
| S12 | 1 | 322.5 ± 85.8 | 309.0 ± 87.0 | +0.55 |
| S13 | 1 | 463.4 ± 22.6 | 143.1 ± 132.6 | +0.28 |
| S14 | 1 | 407.3 ± 52.9 | 92.9 ± 216.3 | -0.06 |
| S15 | 1 | 290.5 ± 142.8 | 172.8 ± 224.2 | +0.41 |
| S16 | 1 | 324.3 ± 162.5 | 254.0 ± 155.2 | +0.50 |
| S17 | 1 | 490.2 ± 92.8 | 98.3 ± 172.4 | +0.55 |
| S18 | 1 | 350.2 ± 25.0 | 216.8 ± 387.4 | +0.12 |
| S19 | 1 | 397.2 ± 74.3 | 186.3 ± 171.2 | +0.39 |
| S20 | 1 | 295.5 ± 99.2 | 290.2 ± 27.5 | +0.65 |
| S21 | 1 | 296.5 ± 132.7 | 210.1 ± 113.0 | +0.41 |
| S22 | 1 | 439.7 ± 334.2 | 390.1 ± 779.3 | +0.23 |
| S23 | 1 | 295.6 ± 130.4 | 275.5 ± 73.3 | +0.48 |
| S24 | 1 | 384.6 ± 198.7 | 252.1 ± 107.3 | -0.09 |
| S25 | 1 | 455.6 ± 106.7 | 108.4 ± 249.0 | +0.59 |
| S26 | 1 | 455.5 ± 59.1 | 125.8 ± 109.5 | -0.35 |
| S27 | 1 | 334.4 ± 50.8 | 268.8 ± 31.9 | +0.41 |
| S28 | 1 | 318.0 ± 131.7 | 218.3 ± 119.7 | +0.68 |
| S29 | 1 | 465.7 ± 33.2 | 331.9 ± 504.7 | +0.02 |
| S30 | 1 | 455.5 ± 79.3 | 221.3 ± 250.7 | +0.54 |
| S31 | 1 | 269.8 ± 41.4 | 289.5 ± 265.9 | +0.61 |
| S32 | 1 | 287.0 ± 170.8 | 236.0 ± 214.5 | +0.92 |
| S33 | 1 | 316.1 ± 51.9 | 204.7 ± 41.4 | +0.58 |
| S34 | 1 | 320.9 ± 138.9 | 240.7 ± 228.2 | +0.56 |
| S35 | 1 | 335.8 ± 70.1 | 166.4 ± 86.3 | +0.55 |
| S36 | 1 | 334.1 ± 119.3 | 295.0 ± 110.9 | +0.33 |
| K1 | 1 | 1157.0 ± 37.6 | 28.6 ± 34.0 | -0.81 |
| K2 | 1 | 1204.0 ± 19.2 | 54.0 ± 35.1 | +0.38 |
| K3 | 1 | 1198.7 ± 13.8 | 52.6 ± 12.1 | -0.09 |
| K4 | 1 | 1192.1 ± 39.8 | 46.5 ± 36.2 | -0.17 |
| As1 | 1 | 684.8 ± 130.4 | 786.3 ± 223.2 | +0.37 |
| As2 | 1 | 827.8 ± 68.3 | 751.1 ± 32.7 | +0.44 |
| As3 | 1 | 897.1 ± 74.5 | 649.0 ± 122.3 | +0.50 |
| As4 | 1 | 814.0 ± 202.5 | 731.0 ± 109.8 | +0.29 |
| As5 | 1 | 643.0 ± 130.4 | 933.5 ± 90.6 | +0.35 |
| As6 | 1 | 740.4 ± 122.9 | 395.5 ± 437.3 | +0.47 |
| As7 | 1 | 993.6 ± 27.9 | 665.6 ± 227.6 | -0.13 |
| As8 | 1 | 798.0 ± 158.5 | 653.4 ± 102.6 | -0.05 |
| As9 | 1 | 770.1 ± 65.2 | 897.7 ± 49.7 | +0.46 |
| As10 | 1 | 971.5 ± 75.5 | 671.1 ± 245.9 | +0.04 |
| As11 | 1 | 704.8 ± 176.6 | 332.5 ± 464.4 | -0.06 |
| As12 | 1 | 797.8 ± 79.6 | 977.8 ± 70.6 | +0.57 |
| Rb1 | 1 | 3235.7 ± 87.1 | 50.7 ± 169.8 | -0.57 |
| Rb2 | 1 | 3145.3 ± 27.0 | 135.2 ± 3.7 | +0.41 |
| Rb3 | 1 | 3176.3 ± 67.4 | 79.4 ± 90.6 | -0.75 |
| Rb4 | 1 | 3090.9 ± 122.1 | 94.1 ± 196.6 | -0.06 |
| Ag1 | 1 | 2948.0 ± 28.3 | 1847.8 ± 46.9 | +0.62 |
| Ag2 | 1 | 2833.7 ± 63.9 | 1292.0 ± 110.3 | -0.31 |
| Hg1 | 1 | 7278.5 ± 480.3 | 996.8 ± 65.0 | +0.70 |
| Hg2 | 1 | 7254.1 ± 151.0 | 2327.0 ± 365.7 | +0.41 |

### RbAsS3, a competing phase

Within 0.02 Å its space group is P21, and its cell of 10 atoms has these vectors in Å, which fix x, y and z: a₁ = (4.6507, 0.0000, 0.0000); a₂ = (0.0000, 7.4769, 0.0000); a₃ = (-1.2850, 0.0000, 7.9035). Each atom's number in VASP's tables for this cell (a supercell has its own), its site and its fractional coordinates are:

```
  1 S1    0.59743 0.87368 0.92280
  2 S2    0.01615 0.80661 0.58994
  3 S3    0.09406 0.56923 0.05471
  4 S3    0.90594 0.06923 0.94529
  5 S2    0.98385 0.30661 0.41006
  6 S1    0.40257 0.37368 0.07720
  7 As1   0.77885 0.51847 0.25625
  8 As1   0.22115 0.01847 0.74375
  9 Rb1   0.43988 0.98248 0.31038
 10 Rb1   0.56012 0.48248 0.68962
```

| Site | Atoms in the cell | Neighbours (within 1.2 times either atom's nearest, as they are or scaled by covalent radii, with no atom but hydrogen between; a cation among anions lists only those) |
| --- | --- | --- |
| S1 | 2 | 1 S at 2.04 Å; 1 As at 2.34 Å; 2 Rb at 3.40–3.46 Å |
| S2 | 2 | 1 As at 2.13 Å; 4 Rb at 3.40–3.50 Å |
| S3 | 2 | 1 S at 2.04 Å; 1 As at 2.38 Å; 3 Rb at 3.58–3.96 Å |
| As1 | 2 | 3 S at 2.13–2.38 Å |
| Rb1 | 2 | 9 S at 3.40–3.96 Å |

The main mesh makes the crystal repeat after at least 32 Å, with 140 k-points. On it r²SCAN-L's least direct gap is 2.09 eV. VASP's susceptibility, in 10⁻⁶ cm³ per mole of cells, and its tensors, in ppm, are:

```
Approximate magnetic susceptibility, vGv (10^-6 cm^3/mole)
     1       -155.957572          0.000000        -14.641509
     2          0.000000       -143.290842          0.000000
     3        -14.670724          0.000000       -143.163343

CSA tensor (J. Mason, Solid State Nucl. Magn. Reson. 2, 285 (1993))
  for chemical shielding  (including the isotropic core contribution)
  BDIR labels direction of applied magnetic field (i.e. B0)
  For BDIR==1, B0 along x-axis, etc.
  Induced field listed along cartesian directions for each BDIR
 ------------------------------------------------------------------------------------------
                 EXCLUDING G=0 CONTRIBUTION              INCLUDING G=0 CONTRIBUTION
 ------------------------------------------------------------------------------------------
  ion  BDIR            X           Y           Z                X           Y           Z
          (   iso_shield        span        skew ) (   iso_shield        span        skew )
 ------------------------------------------------------------------------------------------
    1     1     435.8932   -121.0143    131.3708         446.7970   -121.0143    132.1025
          2    -149.7373    213.2355   -113.6947        -149.7373    223.5538   -113.6947
          3     113.2747    -87.8034    315.8940         114.1327    -87.8034    326.2013
          (     321.6742    451.6225      0.5352 ) (     332.1840    452.3814      0.5392 )
    2     1     387.6209   -124.6660    -35.7422         398.5247   -124.6660    -35.0105
          2      -6.7509    282.3116    -41.0953          -6.7509    292.6299    -41.0953
          3      40.2099     -8.6020    339.1736          41.0679     -8.6020    349.4810
          (     336.3687    175.4299     -0.0978 ) (     346.8785    175.8704     -0.0884 )
    3     1     329.7482    -23.9153   -135.8142         340.6520    -23.9153   -135.0825
          2      75.6407    137.8687    -74.1361          75.6407    148.1870    -74.1361
          3     -92.1356   -105.3934    272.7522         -91.2775   -105.3934    283.0596
          (     246.7897    349.6848      0.2900 ) (     257.2995    349.1254      0.2846 )
    4     1     329.7482     23.9153   -135.8142         340.6520     23.9153   -135.0825
          2     -75.6407    137.8687     74.1361         -75.6407    148.1870     74.1361
          3     -92.1356    105.3934    272.7522         -91.2775    105.3934    283.0596
          (     246.7897    349.6848      0.2900 ) (     257.2995    349.1254      0.2846 )
    5     1     387.6209    124.6660    -35.7422         398.5247    124.6660    -35.0105
          2       6.7509    282.3116     41.0953           6.7509    292.6299     41.0953
          3      40.2099      8.6020    339.1736          41.0679      8.6020    349.4810
          (     336.3687    175.4299     -0.0978 ) (     346.8785    175.8704     -0.0884 )
    6     1     435.8932    121.0143    131.3708         446.7970    121.0143    132.1025
          2     149.7373    213.2355    113.6947         149.7373    223.5538    113.6947
          3     113.2747     87.8034    315.8940         114.1327     87.8034    326.2013
          (     321.6742    451.6225      0.5352 ) (     332.1840    452.3814      0.5392 )
    7     1     477.5068    -45.0433     61.0640         488.4106    -45.0433     61.7958
          2    -100.4818    724.9276     -7.8764        -100.4818    735.2459     -7.8764
          3     106.2135    -85.6730    381.7367         107.0715    -85.6730    392.0441
          (     528.0570    424.0512      0.2429 ) (     538.5669    424.7397      0.2369 )
    8     1     477.5068     45.0433     61.0640         488.4106     45.0433     61.7958
          2     100.4818    724.9276      7.8764         100.4818    735.2459      7.8764
          3     106.2135     85.6730    381.7367         107.0715     85.6730    392.0441
          (     528.0570    424.0512      0.2429 ) (     538.5669    424.7397      0.2369 )
    9     1    3116.2395    -27.6349    -14.0419        3127.1433    -27.6349    -13.3101
          2     -16.8554   3090.7775     -6.2462         -16.8554   3101.0958     -6.2462
          3     -40.0093     -8.0552   3115.4175         -39.1512     -8.0552   3125.7249
          (    3107.4782     77.0567     -0.0509 ) (    3117.9880     76.0731     -0.0604 )
   10     1    3116.2395     27.6349    -14.0419        3127.1433     27.6349    -13.3101
          2      16.8554   3090.7775      6.2462          16.8554   3101.0958      6.2462
          3     -40.0093      8.0552   3115.4175         -39.1512      8.0552   3125.7249
          (    3107.4782     77.0567     -0.0509 ) (    3117.9880     76.0731     -0.0604 )
```

The susceptibility's mean is -147.5. For a cell of 274.8 Å³ that is -0.891×10⁻⁶ by volume, so the sample's own field adds −(8π/3) × (-0.891) = 7.46 ppm. Atom 1's tensor without that term has the diagonal 435.89, 213.24, 315.89, whose mean is 321.67. With the term, and averaged over like atoms, S1 has 329.14 ppm. Like atoms differ by at most 0.00 ppm before they are averaged.

| Site | σ₁₁ | σ₂₂ | σ₃₃ | Isotropic |
| --- | --- | --- | --- | --- |
| S1 | 143.6 | 247.9 | 596.0 | 329.1 |
| S2 | 253.3 | 349.0 | 429.2 | 343.8 |
| S3 | 96.2 | 221.1 | 445.4 | 254.3 |
| As1 | 340.0 | 502.0 | 764.6 | 535.5 |
| Rb1 | 3076.1 | 3116.4 | 3152.3 | 3114.9 |

The coarser mesh makes the crystal repeat after at least 22.4 Å, with 45 k-points. On it r²SCAN-L's least direct gap is 2.20 eV. VASP's susceptibility, in 10⁻⁶ cm³ per mole of cells, and its tensors, in ppm, are:

```
Approximate magnetic susceptibility, vGv (10^-6 cm^3/mole)
     1       -155.006814          0.000000        -15.366352
     2          0.000000       -142.711721          0.000000
     3        -15.300327          0.000000       -140.571239

CSA tensor (J. Mason, Solid State Nucl. Magn. Reson. 2, 285 (1993))
  for chemical shielding  (including the isotropic core contribution)
  BDIR labels direction of applied magnetic field (i.e. B0)
  For BDIR==1, B0 along x-axis, etc.
  Induced field listed along cartesian directions for each BDIR
 ------------------------------------------------------------------------------------------
                 EXCLUDING G=0 CONTRIBUTION              INCLUDING G=0 CONTRIBUTION
 ------------------------------------------------------------------------------------------
  ion  BDIR            X           Y           Z                X           Y           Z
          (   iso_shield        span        skew ) (   iso_shield        span        skew )
 ------------------------------------------------------------------------------------------
    1     1     436.1917   -120.5743    130.7072         447.0340   -120.5743    131.4869
          2    -148.0223    214.4677   -115.2361        -148.0223    224.7600   -115.2361
          3     114.3210    -87.1483    315.5566         115.2199    -87.1483    325.6912
          (     322.0720    450.2579      0.5399 ) (     332.4950    451.0059      0.5446 )
    2     1     387.8770   -124.5736    -36.4930         398.7193   -124.5736    -35.7133
          2      -7.2132    280.9128    -40.0013          -7.2132    291.2050    -40.0013
          3      39.6844     -4.8670    341.4108          40.5832     -4.8670    351.5454
          (     336.7336    175.3470     -0.1216 ) (     347.1566    175.7697     -0.1109 )
    3     1     330.4930    -23.4633   -135.0561         341.3353    -23.4633   -134.2764
          2      79.3981    134.7716    -79.1121          79.3981    145.0638    -79.1121
          3     -90.7628   -111.8197    281.2868         -89.8640   -111.8197    291.4215
          (     248.8505    359.4524      0.2566 ) (     259.2735    358.8137      0.2507 )
    4     1     330.4930     23.4633   -135.0561         341.3353     23.4633   -134.2764
          2     -79.3981    134.7716     79.1121         -79.3981    145.0638     79.1121
          3     -90.7628    111.8197    281.2868         -89.8640    111.8197    291.4215
          (     248.8505    359.4524      0.2566 ) (     259.2735    358.8137      0.2507 )
    5     1     387.8770    124.5736    -36.4930         398.7193    124.5736    -35.7133
          2       7.2132    280.9128     40.0013           7.2132    291.2050     40.0013
          3      39.6844      4.8670    341.4108          40.5832      4.8670    351.5454
          (     336.7336    175.3470     -0.1216 ) (     347.1566    175.7697     -0.1109 )
    6     1     436.1917    120.5743    130.7072         447.0340    120.5743    131.4869
          2     148.0223    214.4677    115.2361         148.0223    224.7600    115.2361
          3     114.3210     87.1483    315.5566         115.2199     87.1483    325.6912
          (     322.0720    450.2579      0.5399 ) (     332.4950    451.0059      0.5446 )
    7     1     480.6980    -46.4415     61.5385         491.5402    -46.4415     62.3182
          2    -103.1401    728.3023    -13.9425        -103.1401    738.5945    -13.9425
          3     104.7496    -92.9007    389.2936         105.6484    -92.9007    399.4282
          (     532.7646    424.2913      0.2732 ) (     543.1877    425.1459      0.2668 )
    8     1     480.6980     46.4415     61.5385         491.5402     46.4415     62.3182
          2     103.1401    728.3023     13.9425         103.1401    738.5945     13.9425
          3     104.7496     92.9007    389.2936         105.6484     92.9007    399.4282
          (     532.7646    424.2913      0.2732 ) (     543.1877    425.1459      0.2668 )
    9     1    3116.1761    -27.6701    -13.9762        3127.0184    -27.6701    -13.1965
          2     -18.1643   3088.6459     -4.3982         -18.1643   3098.9382     -4.3982
          3     -40.2263     -8.1769   3114.9121         -39.3275     -8.1769   3125.0467
          (    3106.5780     78.5000     -0.0206 ) (    3117.0011     77.4501     -0.0307 )
   10     1    3116.1761     27.6701    -13.9762        3127.0184     27.6701    -13.1965
          2      18.1643   3088.6459      4.3982          18.1643   3098.9382      4.3982
          3     -40.2263      8.1769   3114.9121         -39.3275      8.1769   3125.0467
          (    3106.5780     78.5000     -0.0206 ) (    3117.0011     77.4501     -0.0307 )
```

The susceptibility's mean is -146.1. For a cell of 274.8 Å³ that is -0.883×10⁻⁶ by volume, so the sample's own field adds −(8π/3) × (-0.883) = 7.40 ppm. Atom 1's tensor without that term has the diagonal 436.19, 214.47, 315.56, whose mean is 322.07. With the term, and averaged over like atoms, S1 has 329.47 ppm. Like atoms differ by at most 0.00 ppm before they are averaged.

| Site | σ₁₁ | σ₂₂ | σ₃₃ | Isotropic |
| --- | --- | --- | --- | --- |
| S1 | 144.9 | 247.7 | 595.9 | 329.5 |
| S2 | 253.0 | 350.7 | 428.8 | 344.1 |
| S3 | 91.8 | 226.2 | 450.7 | 256.2 |
| As1 | 346.6 | 502.3 | 771.6 | 540.2 |
| Rb1 | 3074.8 | 3114.7 | 3152.4 | 3114.0 |

| Site | Atoms | Isotropic shielding (ppm) | Span (ppm) | Skew |
| --- | --- | --- | --- | --- |
| S1 | 2 | 329.1 ± 0.3 | 452.4 ± 1.4 | +0.54 |
| S2 | 2 | 343.8 ± 0.3 | 175.9 ± 0.1 | -0.09 |
| S3 | 2 | 254.3 ± 2.0 | 349.2 ± 9.7 | +0.28 |
| As1 | 2 | 535.5 ± 4.6 | 424.7 ± 0.4 | +0.24 |
| Rb1 | 2 | 3114.9 ± 1.0 | 76.2 ± 1.4 | -0.06 |

### As2S3, a competing phase

Within 0.02 Å its space group is P21/c, and its cell of 20 atoms has these vectors in Å, which fix x, y and z: a₁ = (4.2690, 0.0000, 0.0000); a₂ = (0.0000, 9.6071, 0.0000); a₃ = (0.1014, 0.0000, 11.4617). Each atom's number in VASP's tables for this cell (a supercell has its own), its site and its fractional coordinates are:

```
  1 S1    0.06537 0.20533 0.87718
  2 S1    0.43463 0.70533 0.62282
  3 S1    0.93463 0.79467 0.12282
  4 S1    0.56537 0.29467 0.37718
  5 S2    0.51585 0.10196 0.65102
  6 S2    0.98415 0.60196 0.84898
  7 S2    0.48415 0.89804 0.34898
  8 S2    0.01585 0.39804 0.15102
  9 S3    0.51439 0.12187 0.09904
 10 S3    0.98560 0.62187 0.40096
 11 S3    0.48560 0.87813 0.90096
 12 S3    0.01439 0.37813 0.59904
 13 As1   0.86421 0.17882 0.51211
 14 As1   0.63579 0.67882 0.98789
 15 As1   0.13579 0.82118 0.48789
 16 As1   0.36421 0.32118 0.01211
 17 As2   0.36585 0.30739 0.73385
 18 As2   0.13415 0.80739 0.76615
 19 As2   0.63415 0.69261 0.26615
 20 As2   0.86585 0.19261 0.23385
```

| Site | Atoms in the cell | Neighbours (within 1.2 times either atom's nearest, as they are or scaled by covalent radii, with no atom but hydrogen between; a cation among anions lists only those) |
| --- | --- | --- |
| S1 | 4 | 2 As at 2.30–2.30 Å |
| S2 | 4 | 2 As at 2.28–2.29 Å |
| S3 | 4 | 2 As at 2.25–2.27 Å |
| As1 | 4 | 3 S at 2.25–2.30 Å |
| As2 | 4 | 3 S at 2.27–2.30 Å |

The main mesh makes the crystal repeat after at least 28.8 Å, with 63 k-points. On it r²SCAN-L's least direct gap is 2.24 eV. VASP's susceptibility, in 10⁻⁶ cm³ per mole of cells, and its tensors, in ppm, are:

```
Approximate magnetic susceptibility, vGv (10^-6 cm^3/mole)
     1       -232.263961          0.000000         -7.621160
     2          0.000000       -227.086964          0.000000
     3         -7.606222          0.000000       -263.522847

CSA tensor (J. Mason, Solid State Nucl. Magn. Reson. 2, 285 (1993))
  for chemical shielding  (including the isotropic core contribution)
  BDIR labels direction of applied magnetic field (i.e. B0)
  For BDIR==1, B0 along x-axis, etc.
  Induced field listed along cartesian directions for each BDIR
 ------------------------------------------------------------------------------------------
                 EXCLUDING G=0 CONTRIBUTION              INCLUDING G=0 CONTRIBUTION
 ------------------------------------------------------------------------------------------
  ion  BDIR            X           Y           Z                X           Y           Z
          (   iso_shield        span        skew ) (   iso_shield        span        skew )
 ------------------------------------------------------------------------------------------
    1     1     264.5957    -27.1124     23.5488         274.8599    -27.1124     23.8429
          2     -82.4331    273.2067     22.3379         -82.4331    283.3491     22.3379
          3      26.6507     35.6236    410.0105          26.9033     35.6236    421.2572
          (     315.9376    210.5327     -0.1101 ) (     326.4887    211.6277     -0.1048 )
    2     1     264.5957     27.1124     23.5488         274.8599     27.1124     23.8429
          2      82.4331    273.2067    -22.3379          82.4331    283.3491    -22.3379
          3      26.6507    -35.6236    410.0105          26.9033    -35.6236    421.2572
          (     315.9376    210.5327     -0.1101 ) (     326.4887    211.6277     -0.1048 )
    3     1     264.5957    -27.1124     23.5488         274.8599    -27.1124     23.8429
          2     -82.4331    273.2067     22.3379         -82.4331    283.3491     22.3379
          3      26.6507     35.6236    410.0105          26.9033     35.6236    421.2572
          (     315.9376    210.5327     -0.1101 ) (     326.4887    211.6277     -0.1048 )
    4     1     264.5957     27.1124     23.5488         274.8599     27.1124     23.8429
          2      82.4331    273.2067    -22.3379          82.4331    283.3491    -22.3379
          3      26.6507    -35.6236    410.0105          26.9033    -35.6236    421.2572
          (     315.9376    210.5327     -0.1101 ) (     326.4887    211.6277     -0.1048 )
    5     1     306.4897     48.5961    -73.0999         316.7539     48.5961    -72.8057
          2      13.2466    338.6790      0.9090          13.2466    348.8214      0.9090
          3    -112.2917    -41.8576    448.2747        -112.0391    -41.8576    459.5213
          (     364.4811    244.2545      0.3409 ) (     375.0322    244.4390      0.3444 )
    6     1     306.4897    -48.5961    -73.0999         316.7539    -48.5961    -72.8057
          2     -13.2466    338.6790     -0.9090         -13.2466    348.8214     -0.9090
          3    -112.2917     41.8576    448.2747        -112.0391     41.8576    459.5213
          (     364.4811    244.2545      0.3409 ) (     375.0322    244.4390      0.3444 )
    7     1     306.4897     48.5961    -73.0999         316.7539     48.5961    -72.8057
          2      13.2466    338.6790      0.9090          13.2466    348.8214      0.9090
          3    -112.2917    -41.8576    448.2747        -112.0391    -41.8576    459.5213
          (     364.4811    244.2545      0.3409 ) (     375.0322    244.4390      0.3444 )
    8     1     306.4897    -48.5961    -73.0999         316.7539    -48.5961    -72.8057
          2     -13.2466    338.6790     -0.9090         -13.2466    348.8214     -0.9090
          3    -112.2917     41.8576    448.2747        -112.0391     41.8576    459.5213
          (     364.4811    244.2545      0.3409 ) (     375.0322    244.4390      0.3444 )
    9     1     288.8335     47.3764     19.0540         299.0977     47.3764     19.3481
          2      11.0796    325.4015     24.9733          11.0796    335.5439     24.9733
          3      66.3823     25.4041    369.9132          66.6349     25.4041    381.1599
          (     328.0494    139.1460      0.2749 ) (     338.6005    140.0342      0.2768 )
   10     1     288.8335    -47.3764     19.0540         299.0977    -47.3764     19.3481
          2     -11.0796    325.4015    -24.9733         -11.0796    335.5439    -24.9733
          3      66.3823    -25.4041    369.9132          66.6349    -25.4041    381.1599
          (     328.0494    139.1460      0.2749 ) (     338.6005    140.0342      0.2768 )
   11     1     288.8335     47.3764     19.0540         299.0977     47.3764     19.3481
          2      11.0796    325.4015     24.9733          11.0796    335.5439     24.9733
          3      66.3823     25.4041    369.9132          66.6349     25.4041    381.1599
          (     328.0494    139.1460      0.2749 ) (     338.6005    140.0342      0.2768 )
   12     1     288.8335    -47.3764     19.0540         299.0977    -47.3764     19.3481
          2     -11.0796    325.4015    -24.9733         -11.0796    335.5439    -24.9733
          3      66.3823    -25.4041    369.9132          66.6349    -25.4041    381.1599
          (     328.0494    139.1460      0.2749 ) (     338.6005    140.0342      0.2768 )
   13     1     986.6823     90.0882    -24.1025         996.9465     90.0882    -23.8084
          2      25.0633    738.8138      6.7687          25.0633    748.9562      6.7687
          3    -115.0631    -53.3861    693.8196        -114.8105    -53.3861    705.0663
          (     806.4386    339.8001      0.6993 ) (     816.9897    338.7241      0.7047 )
   14     1     986.6823    -90.0882    -24.1025         996.9465    -90.0882    -23.8084
          2     -25.0633    738.8138     -6.7687         -25.0633    748.9562     -6.7687
          3    -115.0631     53.3861    693.8196        -114.8105     53.3861    705.0663
          (     806.4386    339.8001      0.6993 ) (     816.9897    338.7241      0.7047 )
   15     1     986.6823     90.0882    -24.1025         996.9465     90.0882    -23.8084
          2      25.0633    738.8138      6.7687          25.0633    748.9562      6.7687
          3    -115.0631    -53.3861    693.8196        -114.8105    -53.3861    705.0663
          (     806.4386    339.8001      0.6993 ) (     816.9897    338.7241      0.7047 )
   16     1     986.6823    -90.0882    -24.1025         996.9465    -90.0882    -23.8084
          2     -25.0633    738.8138     -6.7687         -25.0633    748.9562     -6.7687
          3    -115.0631     53.3861    693.8196        -114.8105     53.3861    705.0663
          (     806.4386    339.8001      0.6993 ) (     816.9897    338.7241      0.7047 )
   17     1    1024.3233    -74.2726    -35.7234        1034.5874    -74.2726    -35.4292
          2       7.2956    775.9296     -0.8163           7.2956    786.0720     -0.8163
          3      27.7838    -76.7489    748.1847          28.0364    -76.7489    759.4314
          (     849.4792    309.6009      0.4745 ) (     860.0303    308.9825      0.4759 )
   18     1    1024.3233     74.2726    -35.7234        1034.5874     74.2726    -35.4292
          2      -7.2956    775.9296      0.8163          -7.2956    786.0720      0.8163
          3      27.7838     76.7489    748.1847          28.0364     76.7489    759.4314
          (     849.4792    309.6009      0.4745 ) (     860.0303    308.9825      0.4759 )
   19     1    1024.3233    -74.2726    -35.7234        1034.5874    -74.2726    -35.4292
          2       7.2956    775.9296     -0.8163           7.2956    786.0720     -0.8163
          3      27.7838    -76.7489    748.1847          28.0364    -76.7489    759.4314
          (     849.4792    309.6009      0.4745 ) (     860.0303    308.9825      0.4759 )
   20     1    1024.3233     74.2726    -35.7234        1034.5874     74.2726    -35.4292
          2      -7.2956    775.9296      0.8163          -7.2956    786.0720      0.8163
          3      27.7838     76.7489    748.1847          28.0364     76.7489    759.4314
          (     849.4792    309.6009      0.4745 ) (     860.0303    308.9825      0.4759 )
```

The susceptibility's mean is -241.0. For a cell of 470.1 Å³ that is -0.851×10⁻⁶ by volume, so the sample's own field adds −(8π/3) × (-0.851) = 7.13 ppm. Atom 1's tensor without that term has the diagonal 264.60, 273.21, 410.01, whose mean is 315.94. With the term, and averaged over like atoms, S1 has 323.07 ppm. Like atoms differ by at most 0.00 ppm before they are averaged.

| Site | σ₁₁ | σ₂₂ | σ₃₃ | Isotropic |
| --- | --- | --- | --- | --- |
| S1 | 213.6 | 330.5 | 425.2 | 323.1 |
| S2 | 263.4 | 343.5 | 507.9 | 371.6 |
| S3 | 271.7 | 322.3 | 411.6 | 335.2 |
| As1 | 684.0 | 734.0 | 1022.8 | 813.6 |
| As2 | 726.6 | 807.6 | 1035.6 | 856.6 |

The coarser mesh makes the crystal repeat after at least 21.3 Å, with 30 k-points. On it r²SCAN-L's least direct gap is 2.26 eV. VASP's susceptibility, in 10⁻⁶ cm³ per mole of cells, and its tensors, in ppm, are:

```
Approximate magnetic susceptibility, vGv (10^-6 cm^3/mole)
     1       -234.356602          0.000000         -7.166993
     2          0.000000       -182.738538          0.000000
     3         -6.973033          0.000000       -261.649855

CSA tensor (J. Mason, Solid State Nucl. Magn. Reson. 2, 285 (1993))
  for chemical shielding  (including the isotropic core contribution)
  BDIR labels direction of applied magnetic field (i.e. B0)
  For BDIR==1, B0 along x-axis, etc.
  Induced field listed along cartesian directions for each BDIR
 ------------------------------------------------------------------------------------------
                 EXCLUDING G=0 CONTRIBUTION              INCLUDING G=0 CONTRIBUTION
 ------------------------------------------------------------------------------------------
  ion  BDIR            X           Y           Z                X           Y           Z
          (   iso_shield        span        skew ) (   iso_shield        span        skew )
 ------------------------------------------------------------------------------------------
    1     1     265.4582    -29.8104     26.6402         275.7819    -29.8104     26.9143
          2     -85.7597    296.3564     22.4913         -85.7597    304.9482     22.4913
          3      27.2253     35.0709    412.8007          27.4547     35.0709    423.9782
          (     324.8717    207.3939     -0.2223 ) (     334.9027    208.8929     -0.2104 )
    2     1     265.4582     29.8104     26.6402         275.7819     29.8104     26.9143
          2      85.7597    296.3564    -22.4913          85.7597    304.9482    -22.4913
          3      27.2253    -35.0709    412.8007          27.4547    -35.0709    423.9782
          (     324.8717    207.3939     -0.2223 ) (     334.9027    208.8929     -0.2104 )
    3     1     265.4582    -29.8104     26.6402         275.7819    -29.8104     26.9143
          2     -85.7597    296.3564     22.4913         -85.7597    304.9482     22.4913
          3      27.2253     35.0709    412.8007          27.4547     35.0709    423.9782
          (     324.8717    207.3939     -0.2223 ) (     334.9027    208.8929     -0.2104 )
    4     1     265.4582     29.8104     26.6402         275.7819     29.8104     26.9143
          2      85.7597    296.3564    -22.4913          85.7597    304.9482    -22.4913
          3      27.2253    -35.0709    412.8007          27.4547    -35.0709    423.9782
          (     324.8717    207.3939     -0.2223 ) (     334.9027    208.8929     -0.2104 )
    5     1     303.7034     49.4236    -68.9149         314.0271     49.4236    -68.6408
          2      13.4243    334.6345     -3.3015          13.4243    343.2263     -3.3015
          3    -112.3427    -43.3906    451.2910        -112.1133    -43.3906    462.4686
          (     363.2096    245.5461      0.3814 ) (     373.2406    245.7489      0.3954 )
    6     1     303.7034    -49.4236    -68.9149         314.0271    -49.4236    -68.6408
          2     -13.4243    334.6345      3.3015         -13.4243    343.2263      3.3015
          3    -112.3427     43.3906    451.2910        -112.1133     43.3906    462.4686
          (     363.2096    245.5461      0.3814 ) (     373.2406    245.7489      0.3954 )
    7     1     303.7034     49.4236    -68.9149         314.0271     49.4236    -68.6408
          2      13.4243    334.6345     -3.3015          13.4243    343.2263     -3.3015
          3    -112.3427    -43.3906    451.2910        -112.1133    -43.3906    462.4686
          (     363.2096    245.5461      0.3814 ) (     373.2406    245.7489      0.3954 )
    8     1     303.7034    -49.4236    -68.9149         314.0271    -49.4236    -68.6408
          2     -13.4243    334.6345      3.3015         -13.4243    343.2263      3.3015
          3    -112.3427     43.3906    451.2910        -112.1133     43.3906    462.4686
          (     363.2096    245.5461      0.3814 ) (     373.2406    245.7489      0.3954 )
    9     1     289.7956     48.0732     20.7733         300.1193     48.0732     21.0474
          2      15.2773    314.5368     32.0980          15.2773    323.1286     32.0980
          3      67.1156     28.5154    371.0504          67.3450     28.5154    382.2279
          (     325.1276    144.9777      0.4360 ) (     335.1586    145.7843      0.4482 )
   10     1     289.7956    -48.0732     20.7733         300.1193    -48.0732     21.0474
          2     -15.2773    314.5368    -32.0980         -15.2773    323.1286    -32.0980
          3      67.1156    -28.5154    371.0504          67.3450    -28.5154    382.2279
          (     325.1276    144.9777      0.4360 ) (     335.1586    145.7843      0.4482 )
   11     1     289.7956     48.0732     20.7733         300.1193     48.0732     21.0474
          2      15.2773    314.5368     32.0980          15.2773    323.1286     32.0980
          3      67.1156     28.5154    371.0504          67.3450     28.5154    382.2279
          (     325.1276    144.9777      0.4360 ) (     335.1586    145.7843      0.4482 )
   12     1     289.7956    -48.0732     20.7733         300.1193    -48.0732     21.0474
          2     -15.2773    314.5368    -32.0980         -15.2773    323.1286    -32.0980
          3      67.1156    -28.5154    371.0504          67.3450    -28.5154    382.2279
          (     325.1276    144.9777      0.4360 ) (     335.1586    145.7843      0.4482 )
   13     1     989.4923     94.5990    -25.4437         999.8160     94.5990    -25.1696
          2      29.0853    746.4050      8.2804          29.0853    754.9968      8.2804
          3    -115.3796    -52.1655    694.5018        -115.1502    -52.1655    705.6794
          (     810.1331    343.4284      0.6825 ) (     820.1641    342.4075      0.6959 )
   14     1     989.4923    -94.5990    -25.4437         999.8160    -94.5990    -25.1696
          2     -29.0853    746.4050     -8.2804         -29.0853    754.9968     -8.2804
          3    -115.3796     52.1655    694.5018        -115.1502     52.1655    705.6794
          (     810.1331    343.4284      0.6825 ) (     820.1641    342.4075      0.6959 )
   15     1     989.4923     94.5990    -25.4437         999.8160     94.5990    -25.1696
          2      29.0853    746.4050      8.2804          29.0853    754.9968      8.2804
          3    -115.3796    -52.1655    694.5018        -115.1502    -52.1655    705.6794
          (     810.1331    343.4284      0.6825 ) (     820.1641    342.4075      0.6959 )
   16     1     989.4923    -94.5990    -25.4437         999.8160    -94.5990    -25.1696
          2     -29.0853    746.4050     -8.2804         -29.0853    754.9968     -8.2804
          3    -115.3796     52.1655    694.5018        -115.1502     52.1655    705.6794
          (     810.1331    343.4284      0.6825 ) (     820.1641    342.4075      0.6959 )
   17     1    1025.1807    -79.9200    -38.4525        1035.5044    -79.9200    -38.1784
          2      -0.6324    789.1397      2.9524          -0.6324    797.7315      2.9524
          3      27.4070    -75.2409    746.5360          27.6363    -75.2409    757.7136
          (     853.6188    308.1030      0.4712 ) (     863.6498    307.8937      0.4783 )
   18     1    1025.1807     79.9200    -38.4525        1035.5044     79.9200    -38.1784
          2       0.6324    789.1397     -2.9524           0.6324    797.7315     -2.9524
          3      27.4070     75.2409    746.5360          27.6363     75.2409    757.7136
          (     853.6188    308.1030      0.4712 ) (     863.6498    307.8937      0.4783 )
   19     1    1025.1807    -79.9200    -38.4525        1035.5044    -79.9200    -38.1784
          2      -0.6324    789.1397      2.9524          -0.6324    797.7315      2.9524
          3      27.4070    -75.2409    746.5360          27.6363    -75.2409    757.7136
          (     853.6188    308.1030      0.4712 ) (     863.6498    307.8937      0.4783 )
   20     1    1025.1807     79.9200    -38.4525        1035.5044     79.9200    -38.1784
          2       0.6324    789.1397     -2.9524           0.6324    797.7315     -2.9524
          3      27.4070     75.2409    746.5360          27.6363     75.2409    757.7136
          (     853.6188    308.1030      0.4712 ) (     863.6498    307.8937      0.4783 )
```

The susceptibility's mean is -226.2. For a cell of 470.1 Å³ that is -0.799×10⁻⁶ by volume, so the sample's own field adds −(8π/3) × (-0.799) = 6.70 ppm. Atom 1's tensor without that term has the diagonal 265.46, 296.36, 412.80, whose mean is 324.87. With the term, and averaged over like atoms, S1 has 331.57 ppm. Like atoms differ by at most 0.00 ppm before they are averaged.

| Site | σ₁₁ | σ₂₂ | σ₃₃ | Isotropic |
| --- | --- | --- | --- | --- |
| S1 | 219.8 | 346.3 | 428.6 | 331.6 |
| S2 | 263.1 | 337.6 | 508.9 | 369.9 |
| S3 | 269.8 | 310.1 | 415.5 | 331.8 |
| As1 | 685.2 | 737.5 | 1027.7 | 816.8 |
| As2 | 730.9 | 811.3 | 1038.8 | 860.3 |

| Site | Atoms | Isotropic shielding (ppm) | Span (ppm) | Skew |
| --- | --- | --- | --- | --- |
| S1 | 4 | 323.1 ± 8.5 | 211.6 ± 2.8 | -0.10 |
| S2 | 4 | 371.6 ± 1.7 | 244.5 ± 1.3 | +0.34 |
| S3 | 4 | 335.2 ± 3.4 | 139.9 ± 5.8 | +0.28 |
| As1 | 4 | 813.6 ± 3.3 | 338.8 ± 3.7 | +0.70 |
| As2 | 4 | 856.6 ± 3.7 | 309.0 ± 1.2 | +0.48 |

### K3AsS4, a competing phase

Within 0.02 Å its space group is Pnma, and its cell of 32 atoms has these vectors in Å, which fix x, y and z: a₁ = (-9.0357, 0.0000, 0.0000); a₂ = (0.0000, 0.0000, -9.2319); a₃ = (0.0000, -10.5232, 0.0000). Each atom's number in VASP's tables for this cell (a supercell has its own), its site and its fractional coordinates are:

```
  1 S1    0.30874 0.25440 0.75000
  2 S1    0.69126 0.74560 0.25000
  3 S1    0.19126 0.75440 0.25000
  4 S1    0.80874 0.24560 0.75000
  5 S2    0.16135 0.96127 0.57915
  6 S2    0.83865 0.03873 0.07915
  7 S2    0.33865 0.46127 0.07915
  8 S2    0.66135 0.53873 0.57915
  9 S3    0.49621 0.91551 0.75000
 10 S3    0.50379 0.08449 0.25000
 11 S3    0.00379 0.41551 0.25000
 12 S3    0.99621 0.58449 0.75000
 13 S2    0.16135 0.96127 0.92085
 14 S2    0.83865 0.03873 0.42085
 15 S2    0.33865 0.46127 0.42085
 16 S2    0.66135 0.53873 0.92085
 17 K1    0.05395 0.29904 0.54326
 18 K1    0.94605 0.70096 0.04326
 19 K1    0.44605 0.79904 0.04326
 20 K1    0.55395 0.20096 0.54326
 21 K1    0.05395 0.29904 0.95674
 22 K1    0.94605 0.70096 0.45674
 23 K1    0.44605 0.79904 0.45674
 24 K1    0.55395 0.20096 0.95674
 25 K2    0.35924 0.58517 0.75000
 26 K2    0.64076 0.41483 0.25000
 27 K2    0.14076 0.08517 0.25000
 28 K2    0.85924 0.91483 0.75000
 29 As1   0.27992 0.02128 0.75000
 30 As1   0.72008 0.97872 0.25000
 31 As1   0.22008 0.52128 0.25000
 32 As1   0.77992 0.47872 0.75000
```

| Site | Atoms in the cell | Neighbours (within 1.2 times either atom's nearest, as they are or scaled by covalent radii, with no atom but hydrogen between; a cation among anions lists only those) |
| --- | --- | --- |
| S1 | 4 | 1 As at 2.17 Å; 5 K at 3.09–3.19 Å |
| S2 | 8 | 1 As at 2.17 Å; 5 K at 3.24–3.65 Å |
| S3 | 4 | 1 As at 2.18 Å; 6 K at 3.28–3.46 Å |
| K1 | 8 | 7 S at 3.14–3.46 Å |
| K2 | 4 | 5 S at 3.09–3.30 Å; 2 S at 3.65 Å |
| As1 | 4 | 4 S at 2.17–2.18 Å |

The main mesh makes the crystal repeat after at least 21 Å, with 18 k-points. On it r²SCAN-L's least direct gap is 2.56 eV. VASP's susceptibility, in 10⁻⁶ cm³ per mole of cells, and its tensors, in ppm, are:

```
Approximate magnetic susceptibility, vGv (10^-6 cm^3/mole)
     1       -411.934119          0.000000          0.000000
     2          0.000000       -418.456413          0.000000
     3         -0.000000          0.000000       -409.932667

CSA tensor (J. Mason, Solid State Nucl. Magn. Reson. 2, 285 (1993))
  for chemical shielding  (including the isotropic core contribution)
  BDIR labels direction of applied magnetic field (i.e. B0)
  For BDIR==1, B0 along x-axis, etc.
  Induced field listed along cartesian directions for each BDIR
 ------------------------------------------------------------------------------------------
                 EXCLUDING G=0 CONTRIBUTION              INCLUDING G=0 CONTRIBUTION
 ------------------------------------------------------------------------------------------
  ion  BDIR            X           Y           Z                X           Y           Z
          (   iso_shield        span        skew ) (   iso_shield        span        skew )
 ------------------------------------------------------------------------------------------
    1     1     -12.8081     -0.0000     78.8711          -4.4526     -0.0000     78.8711
          2       0.0000     19.9130      0.0000           0.0000     28.3968      0.0000
          3      90.0246      0.0000    547.2212          90.0246      0.0000    555.5669
          (     184.7754    584.9432      0.8455 ) (     193.1704    584.9338      0.8451 )
    2     1     -12.8081     -0.0000     78.8711          -4.4526     -0.0000     78.8711
          2       0.0000     19.9130      0.0000           0.0000     28.3968      0.0000
          3      90.0246      0.0000    547.2212          90.0246      0.0000    555.5669
          (     184.7754    584.9432      0.8455 ) (     193.1704    584.9338      0.8451 )
    3     1     -12.8081     -0.0000    -78.8711          -4.4526     -0.0000    -78.8711
          2       0.0000     19.9130     -0.0000           0.0000     28.3968     -0.0000
          3     -90.0246      0.0000    547.2212         -90.0246      0.0000    555.5669
          (     184.7754    584.9432      0.8455 ) (     193.1704    584.9338      0.8451 )
    4     1     -12.8081     -0.0000    -78.8711          -4.4526     -0.0000    -78.8711
          2       0.0000     19.9130     -0.0000           0.0000     28.3968     -0.0000
          3     -90.0246      0.0000    547.2212         -90.0246      0.0000    555.5669
          (     184.7754    584.9432      0.8455 ) (     193.1704    584.9338      0.8451 )
    5     1      71.5512    270.8466     72.7305          79.9067    270.8466     72.7305
          2     271.4451    342.4893    119.2321         271.4451    350.9731    119.2321
          3      74.0968    120.4019     -5.0118          74.0968    120.4019      3.3339
          (     136.3429    642.0504      0.8279 ) (     144.7379    642.1013      0.8280 )
    6     1      71.5512   -270.8466     72.7305          79.9067   -270.8466     72.7305
          2    -271.4451    342.4893   -119.2321        -271.4451    350.9731   -119.2321
          3      74.0968   -120.4019     -5.0118          74.0968   -120.4019      3.3339
          (     136.3429    642.0504      0.8279 ) (     144.7379    642.1013      0.8280 )
    7     1      71.5512   -270.8466    -72.7305          79.9067   -270.8466    -72.7305
          2    -271.4451    342.4893    119.2321        -271.4451    350.9731    119.2321
          3     -74.0968    120.4019     -5.0118         -74.0968    120.4019      3.3339
          (     136.3429    642.0504      0.8279 ) (     144.7379    642.1013      0.8280 )
    8     1      71.5512    270.8466    -72.7305          79.9067    270.8466    -72.7305
          2     271.4451    342.4893   -119.2321         271.4451    350.9731   -119.2321
          3     -74.0968   -120.4019     -5.0118         -74.0968   -120.4019      3.3339
          (     136.3429    642.0504      0.8279 ) (     144.7379    642.1013      0.8280 )
    9     1     465.6233      0.0000   -249.4677         473.9788      0.0000   -249.4677
          2       0.0000    -22.8178     -0.0000           0.0000    -14.3339     -0.0000
          3    -262.3390     -0.0000    124.7626        -262.3390     -0.0000    133.1083
          (     189.1894    625.4729      0.9663 ) (     197.5844    625.3424      0.9667 )
   10     1     465.6233      0.0000   -249.4677         473.9788      0.0000   -249.4677
          2       0.0000    -22.8178     -0.0000           0.0000    -14.3339     -0.0000
          3    -262.3390     -0.0000    124.7626        -262.3390     -0.0000    133.1083
          (     189.1894    625.4729      0.9663 ) (     197.5844    625.3424      0.9667 )
   11     1     465.6233      0.0000    249.4677         473.9788      0.0000    249.4677
          2       0.0000    -22.8178     -0.0000           0.0000    -14.3339     -0.0000
          3     262.3390      0.0000    124.7626         262.3390      0.0000    133.1083
          (     189.1894    625.4729      0.9663 ) (     197.5844    625.3424      0.9667 )
   12     1     465.6233      0.0000    249.4677         473.9788      0.0000    249.4677
          2       0.0000    -22.8178      0.0000           0.0000    -14.3339      0.0000
          3     262.3390      0.0000    124.7626         262.3390      0.0000    133.1083
          (     189.1894    625.4729      0.9663 ) (     197.5844    625.3424      0.9667 )
   13     1      71.5512   -270.8466     72.7305          79.9067   -270.8466     72.7305
          2    -271.4451    342.4893   -119.2321        -271.4451    350.9731   -119.2321
          3      74.0968   -120.4019     -5.0118          74.0968   -120.4019      3.3339
          (     136.3429    642.0504      0.8279 ) (     144.7379    642.1013      0.8280 )
   14     1      71.5512    270.8466     72.7305          79.9067    270.8466     72.7305
          2     271.4451    342.4893    119.2321         271.4451    350.9731    119.2321
          3      74.0968    120.4019     -5.0118          74.0968    120.4019      3.3339
          (     136.3429    642.0504      0.8279 ) (     144.7379    642.1013      0.8280 )
   15     1      71.5512    270.8466    -72.7305          79.9067    270.8466    -72.7305
          2     271.4451    342.4893   -119.2321         271.4451    350.9731   -119.2321
          3     -74.0968   -120.4019     -5.0118         -74.0968   -120.4019      3.3339
          (     136.3429    642.0504      0.8279 ) (     144.7379    642.1013      0.8280 )
   16     1      71.5512   -270.8466    -72.7305          79.9067   -270.8466    -72.7305
          2    -271.4451    342.4893    119.2321        -271.4451    350.9731    119.2321
          3     -74.0968    120.4019     -5.0118         -74.0968    120.4019      3.3339
          (     136.3429    642.0504      0.8279 ) (     144.7379    642.1013      0.8280 )
   17     1    1169.6681    -19.3855     -6.5009        1178.0236    -19.3855     -6.5009
          2     -20.8067   1181.6135     -8.3716         -20.8067   1190.0973     -8.3716
          3      -7.6077    -12.0387   1162.7805          -7.6077    -12.0387   1171.1263
          (    1171.3540     50.9235      0.0347 ) (    1179.7490     50.9774      0.0369 )
   18     1    1169.6681     19.3855     -6.5009        1178.0236     19.3855     -6.5009
          2      20.8067   1181.6135      8.3716          20.8067   1190.0973      8.3716
          3      -7.6077     12.0387   1162.7805          -7.6077     12.0387   1171.1263
          (    1171.3540     50.9235      0.0347 ) (    1179.7490     50.9774      0.0369 )
   19     1    1169.6681     19.3855      6.5009        1178.0236     19.3855      6.5009
          2      20.8067   1181.6135     -8.3716          20.8067   1190.0973     -8.3716
          3       7.6077    -12.0387   1162.7805           7.6077    -12.0387   1171.1263
          (    1171.3540     50.9235      0.0347 ) (    1179.7490     50.9774      0.0369 )
   20     1    1169.6681    -19.3855      6.5009        1178.0236    -19.3855      6.5009
          2     -20.8067   1181.6135      8.3716         -20.8067   1190.0973      8.3716
          3       7.6077     12.0387   1162.7805           7.6077     12.0387   1171.1263
          (    1171.3540     50.9235      0.0347 ) (    1179.7490     50.9774      0.0369 )
   21     1    1169.6681     19.3855     -6.5009        1178.0236     19.3855     -6.5009
          2      20.8067   1181.6135      8.3716          20.8067   1190.0973      8.3716
          3      -7.6077     12.0387   1162.7805          -7.6077     12.0387   1171.1263
          (    1171.3540     50.9235      0.0347 ) (    1179.7490     50.9774      0.0369 )
   22     1    1169.6681    -19.3855     -6.5009        1178.0236    -19.3855     -6.5009
          2     -20.8067   1181.6135     -8.3716         -20.8067   1190.0973     -8.3716
          3      -7.6077    -12.0387   1162.7805          -7.6077    -12.0387   1171.1263
          (    1171.3540     50.9235      0.0347 ) (    1179.7490     50.9774      0.0369 )
   23     1    1169.6681    -19.3855      6.5009        1178.0236    -19.3855      6.5009
          2     -20.8067   1181.6135      8.3716         -20.8067   1190.0973      8.3716
          3       7.6077     12.0387   1162.7805           7.6077     12.0387   1171.1263
          (    1171.3540     50.9235      0.0347 ) (    1179.7490     50.9774      0.0369 )
   24     1    1169.6681     19.3855      6.5009        1178.0236     19.3855      6.5009
          2      20.8067   1181.6135     -8.3716          20.8067   1190.0973     -8.3716
          3       7.6077    -12.0387   1162.7805           7.6077    -12.0387   1171.1263
          (    1171.3540     50.9235      0.0347 ) (    1179.7490     50.9774      0.0369 )
   25     1    1207.5065      0.0000      9.7622        1215.8620      0.0000      9.7622
          2       0.0000   1189.5524     -0.0000           0.0000   1198.0362     -0.0000
          3      14.7384      0.0000   1227.1852          14.7384      0.0000   1235.5309
          (    1208.0814     43.5060      0.4446 ) (    1216.4764     43.3697      0.4489 )
   26     1    1207.5065      0.0000      9.7622        1215.8620      0.0000      9.7622
          2       0.0000   1189.5524      0.0000           0.0000   1198.0362      0.0000
          3      14.7384      0.0000   1227.1852          14.7384      0.0000   1235.5309
          (    1208.0814     43.5060      0.4446 ) (    1216.4764     43.3697      0.4489 )
   27     1    1207.5065      0.0000     -9.7622        1215.8620      0.0000     -9.7622
          2       0.0000   1189.5524      0.0000           0.0000   1198.0362      0.0000
          3     -14.7384      0.0000   1227.1852         -14.7384      0.0000   1235.5309
          (    1208.0814     43.5060      0.4446 ) (    1216.4764     43.3697      0.4489 )
   28     1    1207.5065      0.0000     -9.7622        1215.8620      0.0000     -9.7622
          2       0.0000   1189.5524      0.0000           0.0000   1198.0362      0.0000
          3     -14.7384      0.0000   1227.1852         -14.7384      0.0000   1235.5309
          (    1208.0814     43.5060      0.4446 ) (    1216.4764     43.3697      0.4489 )
   29     1     827.4077     -0.0000     14.3109         835.7632     -0.0000     14.3109
          2       0.0000    845.3142      0.0000           0.0000    853.7980      0.0000
          3      23.1152      0.0000    820.1261          23.1152      0.0000    828.4718
          (     830.9493     40.6113     -0.8777 ) (     839.3443     40.7454     -0.8716 )
   30     1     827.4077     -0.0000     14.3109         835.7632     -0.0000     14.3109
          2       0.0000    845.3142      0.0000           0.0000    853.7980      0.0000
          3      23.1152      0.0000    820.1261          23.1152      0.0000    828.4718
          (     830.9493     40.6113     -0.8777 ) (     839.3443     40.7454     -0.8716 )
   31     1     827.4077     -0.0000    -14.3109         835.7632     -0.0000    -14.3109
          2      -0.0000    845.3142     -0.0000          -0.0000    853.7980     -0.0000
          3     -23.1152     -0.0000    820.1261         -23.1152     -0.0000    828.4718
          (     830.9493     40.6113     -0.8777 ) (     839.3443     40.7454     -0.8716 )
   32     1     827.4077     -0.0000    -14.3109         835.7632     -0.0000    -14.3109
          2      -0.0000    845.3142     -0.0000          -0.0000    853.7980     -0.0000
          3     -23.1152     -0.0000    820.1261         -23.1152     -0.0000    828.4718
          (     830.9493     40.6113     -0.8777 ) (     839.3443     40.7454     -0.8716 )
```

The susceptibility's mean is -413.4. For a cell of 877.8 Å³ that is -0.782×10⁻⁶ by volume, so the sample's own field adds −(8π/3) × (-0.782) = 6.55 ppm. Atom 1's tensor without that term has the diagonal -12.81, 19.91, 547.22, whose mean is 184.78. With the term, and averaged over like atoms, S1 has 191.33 ppm. Like atoms differ by at most 0.00 ppm before they are averaged.

| Site | σ₁₁ | σ₂₂ | σ₃₃ | Isotropic |
| --- | --- | --- | --- | --- |
| S1 | -18.7 | 26.5 | 566.2 | 191.3 |
| S2 | -89.5 | -34.3 | 552.6 | 142.9 |
| S3 | -16.2 | -5.8 | 609.2 | 195.7 |
| K1 | 1152.7 | 1177.3 | 1203.7 | 1177.9 |
| K2 | 1196.2 | 1208.2 | 1239.6 | 1214.6 |
| As1 | 811.2 | 849.3 | 851.9 | 837.5 |

The coarser mesh makes the crystal repeat after at least 18.1 Å, with 8 k-points. On it r²SCAN-L's least direct gap is 2.59 eV. VASP's susceptibility, in 10⁻⁶ cm³ per mole of cells, and its tensors, in ppm, are:

```
Approximate magnetic susceptibility, vGv (10^-6 cm^3/mole)
     1       -414.578934          0.000000         -0.000000
     2          0.000000       -422.413777          0.000000
     3         -0.000000          0.000000       -414.098677

CSA tensor (J. Mason, Solid State Nucl. Magn. Reson. 2, 285 (1993))
  for chemical shielding  (including the isotropic core contribution)
  BDIR labels direction of applied magnetic field (i.e. B0)
  For BDIR==1, B0 along x-axis, etc.
  Induced field listed along cartesian directions for each BDIR
 ------------------------------------------------------------------------------------------
                 EXCLUDING G=0 CONTRIBUTION              INCLUDING G=0 CONTRIBUTION
 ------------------------------------------------------------------------------------------
  ion  BDIR            X           Y           Z                X           Y           Z
          (   iso_shield        span        skew ) (   iso_shield        span        skew )
 ------------------------------------------------------------------------------------------
    1     1      -9.2804      0.0000     78.4733          -0.8740      0.0000     78.4733
          2      -0.0000     28.7197      0.0000          -0.0000     37.2741      0.0000
          3      88.3876     -0.0000    547.9586          88.3876     -0.0000    556.3678
          (     189.1326    581.6854      0.8273 ) (     197.5893    581.6881      0.8268 )
    2     1      -9.2804      0.0000     78.4733          -0.8740      0.0000     78.4733
          2      -0.0000     28.7197      0.0000          -0.0000     37.2741      0.0000
          3      88.3876     -0.0000    547.9586          88.3876     -0.0000    556.3678
          (     189.1326    581.6854      0.8273 ) (     197.5893    581.6881      0.8268 )
    3     1      -9.2804     -0.0000    -78.4733          -0.8740     -0.0000    -78.4733
          2       0.0000     28.7197     -0.0000           0.0000     37.2741     -0.0000
          3     -88.3876      0.0000    547.9586         -88.3876      0.0000    556.3678
          (     189.1326    581.6854      0.8273 ) (     197.5893    581.6881      0.8268 )
    4     1      -9.2804     -0.0000    -78.4733          -0.8740     -0.0000    -78.4733
          2       0.0000     28.7197     -0.0000           0.0000     37.2741     -0.0000
          3     -88.3876      0.0000    547.9586         -88.3876      0.0000    556.3678
          (     189.1326    581.6854      0.8273 ) (     197.5893    581.6881      0.8268 )
    5     1      72.9527    270.3978     72.2599          81.3591    270.3978     72.2599
          2     271.4524    347.1321    119.3184         271.4524    355.6865    119.3184
          3      73.9583    121.6113      0.7940          73.9583    121.6113      9.2032
          (     140.2929    643.4444      0.8190 ) (     148.7496    643.5045      0.8191 )
    6     1      72.9527   -270.3978     72.2599          81.3591   -270.3978     72.2599
          2    -271.4524    347.1321   -119.3184        -271.4524    355.6865   -119.3184
          3      73.9583   -121.6113      0.7940          73.9583   -121.6113      9.2032
          (     140.2929    643.4444      0.8190 ) (     148.7496    643.5045      0.8191 )
    7     1      72.9527   -270.3978    -72.2599          81.3591   -270.3978    -72.2599
          2    -271.4524    347.1321    119.3184        -271.4524    355.6865    119.3184
          3     -73.9583    121.6113      0.7940         -73.9583    121.6113      9.2032
          (     140.2929    643.4444      0.8190 ) (     148.7496    643.5045      0.8191 )
    8     1      72.9527    270.3978    -72.2599          81.3591    270.3978    -72.2599
          2     271.4524    347.1321   -119.3184         271.4524    355.6865   -119.3184
          3     -73.9583   -121.6113      0.7940         -73.9583   -121.6113      9.2032
          (     140.2929    643.4444      0.8190 ) (     148.7496    643.5045      0.8191 )
    9     1     467.5911     -0.0000   -250.2961         475.9974     -0.0000   -250.2961
          2       0.0000    -11.9519      0.0000           0.0000     -3.3975      0.0000
          3    -263.9302     -0.0000    147.2620        -263.9302     -0.0000    155.6712
          (     200.9671    622.2974      0.9471 ) (     209.4237    622.1499      0.9476 )
   10     1     467.5911     -0.0000   -250.2961         475.9974     -0.0000   -250.2961
          2       0.0000    -11.9519      0.0000           0.0000     -3.3975      0.0000
          3    -263.9302     -0.0000    147.2620        -263.9302     -0.0000    155.6712
          (     200.9671    622.2974      0.9471 ) (     209.4237    622.1499      0.9476 )
   11     1     467.5911      0.0000    250.2961         475.9974      0.0000    250.2961
          2       0.0000    -11.9519     -0.0000           0.0000     -3.3975     -0.0000
          3     263.9302      0.0000    147.2620         263.9302      0.0000    155.6712
          (     200.9671    622.2974      0.9471 ) (     209.4237    622.1499      0.9476 )
   12     1     467.5911      0.0000    250.2961         475.9974      0.0000    250.2961
          2       0.0000    -11.9519     -0.0000           0.0000     -3.3975     -0.0000
          3     263.9302      0.0000    147.2620         263.9302      0.0000    155.6712
          (     200.9671    622.2974      0.9471 ) (     209.4237    622.1499      0.9476 )
   13     1      72.9527   -270.3978     72.2599          81.3591   -270.3978     72.2599
          2    -271.4524    347.1321   -119.3184        -271.4524    355.6865   -119.3184
          3      73.9583   -121.6113      0.7940          73.9583   -121.6113      9.2032
          (     140.2929    643.4444      0.8190 ) (     148.7496    643.5045      0.8191 )
   14     1      72.9527    270.3978     72.2599          81.3591    270.3978     72.2599
          2     271.4524    347.1321    119.3184         271.4524    355.6865    119.3184
          3      73.9583    121.6113      0.7940          73.9583    121.6113      9.2032
          (     140.2929    643.4444      0.8190 ) (     148.7496    643.5045      0.8191 )
   15     1      72.9527    270.3978    -72.2599          81.3591    270.3978    -72.2599
          2     271.4524    347.1321   -119.3184         271.4524    355.6865   -119.3184
          3     -73.9583   -121.6113      0.7940         -73.9583   -121.6113      9.2032
          (     140.2929    643.4444      0.8190 ) (     148.7496    643.5045      0.8191 )
   16     1      72.9527   -270.3978    -72.2599          81.3591   -270.3978    -72.2599
          2    -271.4524    347.1321    119.3184        -271.4524    355.6865    119.3184
          3     -73.9583    121.6113      0.7940         -73.9583    121.6113      9.2032
          (     140.2929    643.4444      0.8190 ) (     148.7496    643.5045      0.8191 )
   17     1    1170.0662    -19.4714     -6.5517        1178.4725    -19.4714     -6.5517
          2     -21.0999   1182.0973     -7.7921         -21.0999   1190.6518     -7.7921
          3      -7.6426    -12.2405   1162.8131          -7.6426    -12.2405   1171.2223
          (    1171.6589     51.2474      0.0479 ) (    1180.1155     51.3051      0.0501 )
   18     1    1170.0662     19.4714     -6.5517        1178.4725     19.4714     -6.5517
          2      21.0999   1182.0973      7.7921          21.0999   1190.6518      7.7921
          3      -7.6426     12.2405   1162.8131          -7.6426     12.2405   1171.2223
          (    1171.6589     51.2474      0.0479 ) (    1180.1155     51.3051      0.0501 )
   19     1    1170.0662     19.4714      6.5517        1178.4725     19.4714      6.5517
          2      21.0999   1182.0973     -7.7921          21.0999   1190.6518     -7.7921
          3       7.6426    -12.2405   1162.8131           7.6426    -12.2405   1171.2223
          (    1171.6589     51.2474      0.0479 ) (    1180.1155     51.3051      0.0501 )
   20     1    1170.0662    -19.4714      6.5517        1178.4725    -19.4714      6.5517
          2     -21.0999   1182.0973      7.7921         -21.0999   1190.6518      7.7921
          3       7.6426     12.2405   1162.8131           7.6426     12.2405   1171.2223
          (    1171.6589     51.2474      0.0479 ) (    1180.1155     51.3051      0.0501 )
   21     1    1170.0662     19.4714     -6.5517        1178.4725     19.4714     -6.5517
          2      21.0999   1182.0973      7.7921          21.0999   1190.6518      7.7921
          3      -7.6426     12.2405   1162.8131          -7.6426     12.2405   1171.2223
          (    1171.6589     51.2474      0.0479 ) (    1180.1155     51.3051      0.0501 )
   22     1    1170.0662    -19.4714     -6.5517        1178.4725    -19.4714     -6.5517
          2     -21.0999   1182.0973     -7.7921         -21.0999   1190.6518     -7.7921
          3      -7.6426    -12.2405   1162.8131          -7.6426    -12.2405   1171.2223
          (    1171.6589     51.2474      0.0479 ) (    1180.1155     51.3051      0.0501 )
   23     1    1170.0662    -19.4714      6.5517        1178.4725    -19.4714      6.5517
          2     -21.0999   1182.0973      7.7921         -21.0999   1190.6518      7.7921
          3       7.6426     12.2405   1162.8131           7.6426     12.2405   1171.2223
          (    1171.6589     51.2474      0.0479 ) (    1180.1155     51.3051      0.0501 )
   24     1    1170.0662     19.4714      6.5517        1178.4725     19.4714      6.5517
          2      21.0999   1182.0973     -7.7921          21.0999   1190.6518     -7.7921
          3       7.6426    -12.2405   1162.8131           7.6426    -12.2405   1171.2223
          (    1171.6589     51.2474      0.0479 ) (    1180.1155     51.3051      0.0501 )
   25     1    1207.9468      0.0000      9.7055        1216.3531      0.0000      9.7055
          2       0.0000   1190.9710      0.0000           0.0000   1199.5255      0.0000
          3      14.9139      0.0000   1229.1608          14.9139      0.0000   1237.5700
          (    1209.3595     43.8320      0.4829 ) (    1217.8162     43.6862      0.4879 )
   26     1    1207.9468      0.0000      9.7055        1216.3531      0.0000      9.7055
          2       0.0000   1190.9710     -0.0000           0.0000   1199.5255     -0.0000
          3      14.9139      0.0000   1229.1608          14.9139      0.0000   1237.5700
          (    1209.3595     43.8320      0.4829 ) (    1217.8162     43.6862      0.4879 )
   27     1    1207.9468      0.0000     -9.7055        1216.3531      0.0000     -9.7055
          2       0.0000   1190.9710     -0.0000           0.0000   1199.5255     -0.0000
          3     -14.9139      0.0000   1229.1608         -14.9139      0.0000   1237.5700
          (    1209.3595     43.8320      0.4829 ) (    1217.8162     43.6862      0.4879 )
   28     1    1207.9468      0.0000     -9.7055        1216.3531      0.0000     -9.7055
          2       0.0000   1190.9710     -0.0000           0.0000   1199.5255     -0.0000
          3     -14.9139      0.0000   1229.1608         -14.9139      0.0000   1237.5700
          (    1209.3595     43.8320      0.4829 ) (    1217.8162     43.6862      0.4879 )
   29     1     826.3749     -0.0000     15.2678         834.7812     -0.0000     15.2678
          2       0.0000    845.1476      0.0000           0.0000    853.7020      0.0000
          3      24.6086     -0.0000    822.5704          24.6086     -0.0000    830.9796
          (     831.3643     40.7036     -0.9683 ) (     839.8209     40.8502     -0.9612 )
   30     1     826.3749     -0.0000     15.2678         834.7812     -0.0000     15.2678
          2       0.0000    845.1476      0.0000           0.0000    853.7020      0.0000
          3      24.6086     -0.0000    822.5704          24.6086     -0.0000    830.9796
          (     831.3643     40.7036     -0.9683 ) (     839.8209     40.8502     -0.9612 )
   31     1     826.3749     -0.0000    -15.2678         834.7812     -0.0000    -15.2678
          2       0.0000    845.1476      0.0000           0.0000    853.7020      0.0000
          3     -24.6086      0.0000    822.5704         -24.6086      0.0000    830.9796
          (     831.3643     40.7036     -0.9683 ) (     839.8209     40.8502     -0.9612 )
   32     1     826.3749     -0.0000    -15.2678         834.7812     -0.0000    -15.2678
          2       0.0000    845.1476      0.0000           0.0000    853.7020      0.0000
          3     -24.6086      0.0000    822.5704         -24.6086      0.0000    830.9796
          (     831.3643     40.7036     -0.9683 ) (     839.8209     40.8502     -0.9612 )
```

The susceptibility's mean is -417.0. For a cell of 877.8 Å³ that is -0.789×10⁻⁶ by volume, so the sample's own field adds −(8π/3) × (-0.789) = 6.61 ppm. Atom 1's tensor without that term has the diagonal -9.28, 28.72, 547.96, whose mean is 189.13. With the term, and averaged over like atoms, S1 has 195.74 ppm. Like atoms differ by at most 0.00 ppm before they are averaged.

| Site | σ₁₁ | σ₂₂ | σ₃₃ | Isotropic |
| --- | --- | --- | --- | --- |
| S1 | -14.9 | 35.4 | 566.7 | 195.7 |
| S2 | -87.0 | -28.8 | 556.5 | 146.9 |
| S3 | -5.3 | 11.1 | 616.9 | 207.6 |
| K1 | 1153.0 | 1177.4 | 1204.3 | 1178.3 |
| K2 | 1197.7 | 1208.9 | 1241.4 | 1216.0 |
| As1 | 811.0 | 851.1 | 851.8 | 838.0 |

| Site | Atoms | Isotropic shielding (ppm) | Span (ppm) | Skew |
| --- | --- | --- | --- | --- |
| S1 | 4 | 191.3 ± 4.4 | 584.9 ± 3.2 | +0.85 |
| S2 | 8 | 142.9 ± 4.0 | 642.1 ± 1.4 | +0.83 |
| S3 | 4 | 195.7 ± 11.8 | 625.4 ± 3.2 | +0.97 |
| K1 | 8 | 1177.9 ± 0.4 | 51.0 ± 0.3 | +0.04 |
| K2 | 4 | 1214.6 ± 1.3 | 43.4 ± 0.3 | +0.45 |
| As1 | 4 | 837.5 ± 0.5 | 40.7 ± 0.1 | -0.87 |

### S, a competing phase

Within 0.02 Å its space group is Fddd, and its cell of 32 atoms has these vectors in Å, which fix x, y and z: a₁ = (5.1716, 6.3602, 0.0000); a₂ = (-5.1716, 6.3602, 0.0000); a₃ = (5.1716, 0.0000, 12.1853). Each atom's number in VASP's tables for this cell (a supercell has its own), its site and its fractional coordinates are:

```
  1 S1    0.57674 0.76543 0.64918
  2 S1    0.88375 0.77408 0.35082
  3 S1    0.76543 0.57674 0.35082
  4 S1    0.77408 0.88375 0.64918
  5 S1    0.67326 0.48457 0.85082
  6 S1    0.36625 0.47592 0.14918
  7 S1    0.48457 0.67326 0.14918
  8 S1    0.47592 0.36625 0.85082
  9 S2    0.34425 0.93897 0.75613
 10 S2    0.81717 0.89961 0.24387
 11 S2    0.93897 0.34425 0.24387
 12 S2    0.89961 0.81717 0.75613
 13 S2    0.90575 0.31103 0.74387
 14 S2    0.43283 0.35039 0.25613
 15 S2    0.31103 0.90575 0.25613
 16 S2    0.35039 0.43283 0.74387
 17 S3    0.29895 0.88425 0.90219
 18 S3    0.01794 0.79886 0.09781
 19 S3    0.88425 0.29895 0.09781
 20 S3    0.79886 0.01794 0.90219
 21 S3    0.95105 0.36575 0.59781
 22 S3    0.23206 0.45114 0.40219
 23 S3    0.36575 0.95105 0.40219
 24 S3    0.45114 0.23206 0.59781
 25 S4    0.36990 0.05982 0.01095
 26 S4    0.95113 0.61915 0.98905
 27 S4    0.05983 0.36990 0.98905
 28 S4    0.61915 0.95113 0.01095
 29 S4    0.88010 0.19017 0.48905
 30 S4    0.29887 0.63085 0.51095
 31 S4    0.19018 0.88010 0.51095
 32 S4    0.63085 0.29887 0.48905
```

| Site | Atoms in the cell | Neighbours (within 1.2 times either atom's nearest, as they are or scaled by covalent radii, with no atom but hydrogen between; a cation among anions lists only those) |
| --- | --- | --- |
| S1 | 8 | 2 S at 2.05–2.06 Å |
| S2 | 8 | 2 S at 2.05 Å |
| S3 | 8 | 2 S at 2.05 Å |
| S4 | 8 | 2 S at 2.05 Å |

The main mesh makes the crystal repeat after at least 31 Å, with 72 k-points. On it r²SCAN-L's least direct gap is 2.37 eV. VASP's susceptibility, in 10⁻⁶ cm³ per mole of cells, and its tensors, in ppm, are:

```
Approximate magnetic susceptibility, vGv (10^-6 cm^3/mole)
     1       -419.943843          0.000000          0.000000
     2          0.000000       -391.946936          0.000000
     3          0.000000          0.000000       -366.867913

CSA tensor (J. Mason, Solid State Nucl. Magn. Reson. 2, 285 (1993))
  for chemical shielding  (including the isotropic core contribution)
  BDIR labels direction of applied magnetic field (i.e. B0)
  For BDIR==1, B0 along x-axis, etc.
  Induced field listed along cartesian directions for each BDIR
 ------------------------------------------------------------------------------------------
                 EXCLUDING G=0 CONTRIBUTION              INCLUDING G=0 CONTRIBUTION
 ------------------------------------------------------------------------------------------
  ion  BDIR            X           Y           Z                X           Y           Z
          (   iso_shield        span        skew ) (   iso_shield        span        skew )
 ------------------------------------------------------------------------------------------
    1     1     412.2781   -204.2106   -137.0367         422.0118   -204.2106   -137.0367
          2    -224.9783    415.5116     32.0295        -224.9783    424.7625     32.0295
          3    -185.0431     67.4911    139.7851        -185.0431     67.4911    148.6379
          (     322.5250    614.2601      0.4059 ) (     331.8041    614.6451      0.4055 )
    2     1     412.2781    204.2106    137.0367         422.0118    204.2106    137.0367
          2     224.9783    415.5116     32.0295         224.9783    424.7625     32.0295
          3     185.0431     67.4911    139.7851         185.0431     67.4911    148.6379
          (     322.5250    614.2601      0.4059 ) (     331.8041    614.6451      0.4055 )
    3     1     412.2781    204.2106   -137.0367         422.0118    204.2106   -137.0367
          2     224.9783    415.5116    -32.0295         224.9783    424.7625    -32.0295
          3    -185.0431    -67.4911    139.7851        -185.0431    -67.4911    148.6379
          (     322.5250    614.2601      0.4059 ) (     331.8041    614.6451      0.4055 )
    4     1     412.2781   -204.2106    137.0367         422.0118   -204.2106    137.0367
          2    -224.9783    415.5116    -32.0295        -224.9783    424.7625    -32.0295
          3     185.0431    -67.4911    139.7851         185.0431    -67.4911    148.6379
          (     322.5250    614.2601      0.4059 ) (     331.8041    614.6451      0.4055 )
    5     1     412.2781   -204.2106   -137.0367         422.0118   -204.2106   -137.0367
          2    -224.9783    415.5116     32.0295        -224.9783    424.7625     32.0295
          3    -185.0431     67.4911    139.7851        -185.0431     67.4911    148.6379
          (     322.5250    614.2601      0.4059 ) (     331.8041    614.6451      0.4055 )
    6     1     412.2781    204.2106    137.0367         422.0118    204.2106    137.0367
          2     224.9783    415.5116     32.0295         224.9783    424.7625     32.0295
          3     185.0431     67.4911    139.7851         185.0431     67.4911    148.6379
          (     322.5250    614.2601      0.4059 ) (     331.8041    614.6451      0.4055 )
    7     1     412.2781    204.2106   -137.0367         422.0118    204.2106   -137.0367
          2     224.9783    415.5116    -32.0295         224.9783    424.7625    -32.0295
          3    -185.0431    -67.4911    139.7851        -185.0431    -67.4911    148.6379
          (     322.5250    614.2601      0.4059 ) (     331.8041    614.6451      0.4055 )
    8     1     412.2781   -204.2106    137.0367         422.0118   -204.2106    137.0367
          2    -224.9783    415.5116    -32.0295        -224.9783    424.7625    -32.0295
          3     185.0431    -67.4911    139.7851         185.0431    -67.4911    148.6379
          (     322.5250    614.2601      0.4059 ) (     331.8041    614.6451      0.4055 )
    9     1     544.8370   -244.1807     25.3585         554.5707   -244.1807     25.3585
          2    -173.9564    163.6191    -70.2482        -173.9564    172.8700    -70.2482
          3      62.8909    -80.7898    237.8447          62.8909    -80.7898    246.6975
          (     315.4336    593.3526      0.3779 ) (     324.7127    593.6989      0.3794 )
   10     1     544.8370    244.1807    -25.3585         554.5707    244.1807    -25.3585
          2     173.9564    163.6191    -70.2482         173.9564    172.8700    -70.2482
          3     -62.8909    -80.7898    237.8447         -62.8909    -80.7898    246.6975
          (     315.4336    593.3526      0.3779 ) (     324.7127    593.6989      0.3794 )
   11     1     544.8370    244.1807     25.3585         554.5707    244.1807     25.3585
          2     173.9564    163.6191     70.2482         173.9564    172.8700     70.2482
          3      62.8909     80.7898    237.8447          62.8909     80.7898    246.6975
          (     315.4336    593.3526      0.3779 ) (     324.7127    593.6989      0.3794 )
   12     1     544.8370   -244.1807    -25.3585         554.5707   -244.1807    -25.3585
          2    -173.9564    163.6191     70.2482        -173.9564    172.8700     70.2482
          3     -62.8909     80.7898    237.8447         -62.8909     80.7898    246.6975
          (     315.4336    593.3526      0.3779 ) (     324.7127    593.6989      0.3794 )
   13     1     544.8370   -244.1807     25.3585         554.5707   -244.1807     25.3585
          2    -173.9564    163.6191    -70.2482        -173.9564    172.8700    -70.2482
          3      62.8909    -80.7898    237.8447          62.8909    -80.7898    246.6975
          (     315.4336    593.3526      0.3779 ) (     324.7127    593.6989      0.3794 )
   14     1     544.8370    244.1807    -25.3585         554.5707    244.1807    -25.3585
          2     173.9564    163.6191    -70.2482         173.9564    172.8700    -70.2482
          3     -62.8909    -80.7898    237.8447         -62.8909    -80.7898    246.6975
          (     315.4336    593.3526      0.3779 ) (     324.7127    593.6989      0.3794 )
   15     1     544.8370    244.1807     25.3585         554.5707    244.1807     25.3585
          2     173.9564    163.6191     70.2482         173.9564    172.8700     70.2482
          3      62.8909     80.7898    237.8447          62.8909     80.7898    246.6975
          (     315.4336    593.3526      0.3779 ) (     324.7127    593.6989      0.3794 )
   16     1     544.8370   -244.1807    -25.3585         554.5707   -244.1807    -25.3585
          2    -173.9564    163.6191     70.2482        -173.9564    172.8700     70.2482
          3     -62.8909     80.7898    237.8447         -62.8909     80.7898    246.6975
          (     315.4336    593.3526      0.3779 ) (     324.7127    593.6989      0.3794 )
   17     1     264.7415   -229.7304     40.4087         274.4751   -229.7304     40.4087
          2    -302.8123    465.8976    -14.0014        -302.8123    475.1485    -14.0014
          3      90.9901     -0.4291    221.2895          90.9901     -0.4291    230.1423
          (     317.3095    589.8741      0.4280 ) (     326.5886    589.7617      0.4299 )
   18     1     264.7415    229.7304    -40.4087         274.4751    229.7304    -40.4087
          2     302.8123    465.8976    -14.0014         302.8123    475.1485    -14.0014
          3     -90.9901     -0.4291    221.2895         -90.9901     -0.4291    230.1423
          (     317.3095    589.8741      0.4280 ) (     326.5886    589.7617      0.4299 )
   19     1     264.7415    229.7304     40.4087         274.4751    229.7304     40.4087
          2     302.8123    465.8976     14.0014         302.8123    475.1485     14.0014
          3      90.9901      0.4291    221.2895          90.9901      0.4291    230.1423
          (     317.3095    589.8741      0.4280 ) (     326.5886    589.7617      0.4299 )
   20     1     264.7415   -229.7304    -40.4087         274.4751   -229.7304    -40.4087
          2    -302.8123    465.8976     14.0014        -302.8123    475.1485     14.0014
          3     -90.9901      0.4291    221.2895         -90.9901      0.4291    230.1423
          (     317.3095    589.8741      0.4280 ) (     326.5886    589.7617      0.4299 )
   21     1     264.7415   -229.7304     40.4087         274.4751   -229.7304     40.4087
          2    -302.8123    465.8976    -14.0014        -302.8123    475.1485    -14.0014
          3      90.9901     -0.4291    221.2895          90.9901     -0.4291    230.1423
          (     317.3095    589.8741      0.4280 ) (     326.5886    589.7617      0.4299 )
   22     1     264.7415    229.7304    -40.4087         274.4751    229.7304    -40.4087
          2     302.8123    465.8976    -14.0014         302.8123    475.1485    -14.0014
          3     -90.9901     -0.4291    221.2895         -90.9901     -0.4291    230.1423
          (     317.3095    589.8741      0.4280 ) (     326.5886    589.7617      0.4299 )
   23     1     264.7415    229.7304     40.4087         274.4751    229.7304     40.4087
          2     302.8123    465.8976     14.0014         302.8123    475.1485     14.0014
          3      90.9901      0.4291    221.2895          90.9901      0.4291    230.1423
          (     317.3095    589.8741      0.4280 ) (     326.5886    589.7617      0.4299 )
   24     1     264.7415   -229.7304    -40.4087         274.4751   -229.7304    -40.4087
          2    -302.8123    465.8976     14.0014        -302.8123    475.1485     14.0014
          3     -90.9901      0.4291    221.2895         -90.9901      0.4291    230.1423
          (     317.3095    589.8741      0.4280 ) (     326.5886    589.7617      0.4299 )
   25     1     516.1879   -198.1583    -63.5859         525.9215   -198.1583    -63.5859
          2    -170.8462    312.7048    100.3689        -170.8462    321.9557    100.3689
          3    -105.1639    144.2491    130.5549        -105.1639    144.2491    139.4077
          (     319.8158    591.0833      0.4536 ) (     329.0950    591.6923      0.4528 )
   26     1     516.1879    198.1583     63.5859         525.9215    198.1583     63.5859
          2     170.8462    312.7048    100.3689         170.8462    321.9557    100.3689
          3     105.1639    144.2491    130.5549         105.1639    144.2491    139.4077
          (     319.8158    591.0833      0.4536 ) (     329.0950    591.6923      0.4528 )
   27     1     516.1879    198.1583    -63.5859         525.9215    198.1583    -63.5859
          2     170.8462    312.7048   -100.3689         170.8462    321.9557   -100.3689
          3    -105.1639   -144.2491    130.5549        -105.1639   -144.2491    139.4077
          (     319.8158    591.0833      0.4536 ) (     329.0950    591.6923      0.4528 )
   28     1     516.1879   -198.1583     63.5859         525.9215   -198.1583     63.5859
          2    -170.8462    312.7048   -100.3689        -170.8462    321.9557   -100.3689
          3     105.1639   -144.2491    130.5549         105.1639   -144.2491    139.4077
          (     319.8158    591.0833      0.4536 ) (     329.0950    591.6923      0.4528 )
   29     1     516.1879   -198.1583    -63.5859         525.9215   -198.1583    -63.5859
          2    -170.8462    312.7048    100.3689        -170.8462    321.9557    100.3689
          3    -105.1639    144.2491    130.5549        -105.1639    144.2491    139.4077
          (     319.8158    591.0833      0.4536 ) (     329.0950    591.6923      0.4528 )
   30     1     516.1879    198.1583     63.5859         525.9215    198.1583     63.5859
          2     170.8462    312.7048    100.3689         170.8462    321.9557    100.3689
          3     105.1639    144.2491    130.5549         105.1639    144.2491    139.4077
          (     319.8158    591.0833      0.4536 ) (     329.0950    591.6923      0.4528 )
   31     1     516.1879    198.1583    -63.5859         525.9215    198.1583    -63.5859
          2     170.8462    312.7048   -100.3689         170.8462    321.9557   -100.3689
          3    -105.1639   -144.2491    130.5549        -105.1639   -144.2491    139.4077
          (     319.8158    591.0833      0.4536 ) (     329.0950    591.6923      0.4528 )
   32     1     516.1879   -198.1583     63.5859         525.9215   -198.1583     63.5859
          2    -170.8462    312.7048   -100.3689        -170.8462    321.9557   -100.3689
          3     105.1639   -144.2491    130.5549         105.1639   -144.2491    139.4077
          (     319.8158    591.0833      0.4536 ) (     329.0950    591.6923      0.4528 )
```

The susceptibility's mean is -392.9. For a cell of 801.6 Å³ that is -0.814×10⁻⁶ by volume, so the sample's own field adds −(8π/3) × (-0.814) = 6.82 ppm. Atom 1's tensor without that term has the diagonal 412.28, 415.51, 139.79, whose mean is 322.52. With the term, and averaged over like atoms, S1 has 329.34 ppm. Like atoms differ by at most 0.00 ppm before they are averaged.

| Site | σ₁₁ | σ₂₂ | σ₃₃ | Isotropic |
| --- | --- | --- | --- | --- |
| S1 | 63.6 | 246.3 | 678.2 | 329.3 |
| S2 | 63.0 | 247.1 | 656.7 | 322.3 |
| S3 | 71.5 | 239.6 | 661.3 | 324.1 |
| S4 | 75.4 | 237.3 | 667.1 | 326.6 |

The coarser mesh makes the crystal repeat after at least 20.7 Å, with 16 k-points. On it r²SCAN-L's least direct gap is 2.39 eV. VASP's susceptibility, in 10⁻⁶ cm³ per mole of cells, and its tensors, in ppm, are:

```
Approximate magnetic susceptibility, vGv (10^-6 cm^3/mole)
     1       -419.606782          0.000000          0.000000
     2          0.000000       -391.737925          0.000000
     3          0.000000          0.000000       -367.380403

CSA tensor (J. Mason, Solid State Nucl. Magn. Reson. 2, 285 (1993))
  for chemical shielding  (including the isotropic core contribution)
  BDIR labels direction of applied magnetic field (i.e. B0)
  For BDIR==1, B0 along x-axis, etc.
  Induced field listed along cartesian directions for each BDIR
 ------------------------------------------------------------------------------------------
                 EXCLUDING G=0 CONTRIBUTION              INCLUDING G=0 CONTRIBUTION
 ------------------------------------------------------------------------------------------
  ion  BDIR            X           Y           Z                X           Y           Z
          (   iso_shield        span        skew ) (   iso_shield        span        skew )
 ------------------------------------------------------------------------------------------
    1     1     411.8781   -205.1226   -136.7810         421.6009   -205.1226   -136.7810
          2    -225.7012    414.3448     33.3719        -225.7012    423.5898     33.3719
          3    -185.5990     67.7200    139.8536        -185.5990     67.7200    148.7198
          (     322.0255    614.7821      0.4118 ) (     331.3035    615.1520      0.4115 )
    2     1     411.8781    205.1226    136.7810         421.6009    205.1226    136.7810
          2     225.7012    414.3448     33.3719         225.7012    423.5898     33.3719
          3     185.5990     67.7200    139.8536         185.5990     67.7200    148.7198
          (     322.0255    614.7821      0.4118 ) (     331.3035    615.1520      0.4115 )
    3     1     411.8781    205.1226   -136.7810         421.6009    205.1226   -136.7810
          2     225.7012    414.3448    -33.3719         225.7012    423.5898    -33.3719
          3    -185.5990    -67.7200    139.8536        -185.5990    -67.7200    148.7198
          (     322.0255    614.7821      0.4118 ) (     331.3035    615.1520      0.4115 )
    4     1     411.8781   -205.1226    136.7810         421.6009   -205.1226    136.7810
          2    -225.7012    414.3448    -33.3719        -225.7012    423.5898    -33.3719
          3     185.5990    -67.7200    139.8536         185.5990    -67.7200    148.7198
          (     322.0255    614.7821      0.4118 ) (     331.3035    615.1520      0.4115 )
    5     1     411.8781   -205.1226   -136.7810         421.6009   -205.1226   -136.7810
          2    -225.7012    414.3448     33.3719        -225.7012    423.5898     33.3719
          3    -185.5990     67.7200    139.8536        -185.5990     67.7200    148.7198
          (     322.0255    614.7821      0.4118 ) (     331.3035    615.1520      0.4115 )
    6     1     411.8781    205.1226    136.7810         421.6009    205.1226    136.7810
          2     225.7012    414.3448     33.3719         225.7012    423.5898     33.3719
          3     185.5990     67.7200    139.8536         185.5990     67.7200    148.7198
          (     322.0255    614.7821      0.4118 ) (     331.3035    615.1520      0.4115 )
    7     1     411.8781    205.1226   -136.7810         421.6009    205.1226   -136.7810
          2     225.7012    414.3448    -33.3719         225.7012    423.5898    -33.3719
          3    -185.5990    -67.7200    139.8536        -185.5990    -67.7200    148.7198
          (     322.0255    614.7821      0.4118 ) (     331.3035    615.1520      0.4115 )
    8     1     411.8781   -205.1226    136.7810         421.6009   -205.1226    136.7810
          2    -225.7012    414.3448    -33.3719        -225.7012    423.5898    -33.3719
          3     185.5990    -67.7200    139.8536         185.5990    -67.7200    148.7198
          (     322.0255    614.7821      0.4118 ) (     331.3035    615.1520      0.4115 )
    9     1     547.6008   -242.8297     24.6905         557.3236   -242.8297     24.6905
          2    -172.1174    164.4335    -72.1738        -172.1174    173.6785    -72.1738
          3      62.3270    -81.1912    237.7736          62.3270    -81.1912    246.6398
          (     316.6026    593.2447      0.3784 ) (     325.8806    593.5918      0.3798 )
   10     1     547.6008    242.8297    -24.6905         557.3236    242.8297    -24.6905
          2     172.1174    164.4335    -72.1738         172.1174    173.6785    -72.1738
          3     -62.3270    -81.1912    237.7736         -62.3270    -81.1912    246.6398
          (     316.6026    593.2447      0.3784 ) (     325.8806    593.5918      0.3798 )
   11     1     547.6008    242.8297     24.6905         557.3236    242.8297     24.6905
          2     172.1174    164.4335     72.1738         172.1174    173.6785     72.1738
          3      62.3270     81.1912    237.7736          62.3270     81.1912    246.6398
          (     316.6026    593.2447      0.3784 ) (     325.8806    593.5918      0.3798 )
   12     1     547.6008   -242.8297    -24.6905         557.3236   -242.8297    -24.6905
          2    -172.1174    164.4335     72.1738        -172.1174    173.6785     72.1738
          3     -62.3270     81.1912    237.7736         -62.3270     81.1912    246.6398
          (     316.6026    593.2447      0.3784 ) (     325.8806    593.5918      0.3798 )
   13     1     547.6008   -242.8297     24.6905         557.3236   -242.8297     24.6905
          2    -172.1174    164.4335    -72.1738        -172.1174    173.6785    -72.1738
          3      62.3270    -81.1912    237.7736          62.3270    -81.1912    246.6398
          (     316.6026    593.2447      0.3784 ) (     325.8806    593.5918      0.3798 )
   14     1     547.6008    242.8297    -24.6905         557.3236    242.8297    -24.6905
          2     172.1174    164.4335    -72.1738         172.1174    173.6785    -72.1738
          3     -62.3270    -81.1912    237.7736         -62.3270    -81.1912    246.6398
          (     316.6026    593.2447      0.3784 ) (     325.8806    593.5918      0.3798 )
   15     1     547.6008    242.8297     24.6905         557.3236    242.8297     24.6905
          2     172.1174    164.4335     72.1738         172.1174    173.6785     72.1738
          3      62.3270     81.1912    237.7736          62.3270     81.1912    246.6398
          (     316.6026    593.2447      0.3784 ) (     325.8806    593.5918      0.3798 )
   16     1     547.6008   -242.8297    -24.6905         557.3236   -242.8297    -24.6905
          2    -172.1174    164.4335     72.1738        -172.1174    173.6785     72.1738
          3     -62.3270     81.1912    237.7736         -62.3270     81.1912    246.6398
          (     316.6026    593.2447      0.3784 ) (     325.8806    593.5918      0.3798 )
   17     1     264.7819   -230.2348     40.1054         274.5047   -230.2348     40.1054
          2    -304.4425    467.4392    -17.3120        -304.4425    476.6841    -17.3120
          3      93.4778     -2.6948    227.0108          93.4778     -2.6948    235.8770
          (     319.7440    592.1274      0.4176 ) (     329.0220    592.0083      0.4195 )
   18     1     264.7819    230.2348    -40.1054         274.5047    230.2348    -40.1054
          2     304.4425    467.4392    -17.3120         304.4425    476.6841    -17.3120
          3     -93.4778     -2.6948    227.0108         -93.4778     -2.6948    235.8770
          (     319.7440    592.1274      0.4176 ) (     329.0220    592.0083      0.4195 )
   19     1     264.7819    230.2348     40.1054         274.5047    230.2348     40.1054
          2     304.4425    467.4392     17.3120         304.4425    476.6841     17.3120
          3      93.4778      2.6948    227.0108          93.4778      2.6948    235.8770
          (     319.7440    592.1274      0.4176 ) (     329.0220    592.0083      0.4195 )
   20     1     264.7819   -230.2348    -40.1054         274.5047   -230.2348    -40.1054
          2    -304.4425    467.4392     17.3120        -304.4425    476.6841     17.3120
          3     -93.4778      2.6948    227.0108         -93.4778      2.6948    235.8770
          (     319.7440    592.1274      0.4176 ) (     329.0220    592.0083      0.4195 )
   21     1     264.7819   -230.2348     40.1054         274.5047   -230.2348     40.1054
          2    -304.4425    467.4392    -17.3120        -304.4425    476.6841    -17.3120
          3      93.4778     -2.6948    227.0108          93.4778     -2.6948    235.8770
          (     319.7440    592.1274      0.4176 ) (     329.0220    592.0083      0.4195 )
   22     1     264.7819    230.2348    -40.1054         274.5047    230.2348    -40.1054
          2     304.4425    467.4392    -17.3120         304.4425    476.6841    -17.3120
          3     -93.4778     -2.6948    227.0108         -93.4778     -2.6948    235.8770
          (     319.7440    592.1274      0.4176 ) (     329.0220    592.0083      0.4195 )
   23     1     264.7819    230.2348     40.1054         274.5047    230.2348     40.1054
          2     304.4425    467.4392     17.3120         304.4425    476.6841     17.3120
          3      93.4778      2.6948    227.0108          93.4778      2.6948    235.8770
          (     319.7440    592.1274      0.4176 ) (     329.0220    592.0083      0.4195 )
   24     1     264.7819   -230.2348    -40.1054         274.5047   -230.2348    -40.1054
          2    -304.4425    467.4392     17.3120        -304.4425    476.6841     17.3120
          3     -93.4778      2.6948    227.0108         -93.4778      2.6948    235.8770
          (     319.7440    592.1274      0.4176 ) (     329.0220    592.0083      0.4195 )
   25     1     515.8647   -197.9936    -63.6067         525.5875   -197.9936    -63.6067
          2    -171.0666    314.3338    100.8602        -171.0666    323.5788    100.8602
          3    -104.5444    145.3403    136.1125        -104.5444    145.3403    144.9786
          (     322.1037    587.7473      0.4569 ) (     331.3816    588.3333      0.4561 )
   26     1     515.8647    197.9936     63.6067         525.5875    197.9936     63.6067
          2     171.0666    314.3338    100.8602         171.0666    323.5788    100.8602
          3     104.5444    145.3403    136.1125         104.5444    145.3403    144.9786
          (     322.1037    587.7473      0.4569 ) (     331.3816    588.3333      0.4561 )
   27     1     515.8647    197.9936    -63.6067         525.5875    197.9936    -63.6067
          2     171.0666    314.3338   -100.8602         171.0666    323.5788   -100.8602
          3    -104.5444   -145.3403    136.1125        -104.5444   -145.3403    144.9786
          (     322.1037    587.7473      0.4569 ) (     331.3816    588.3333      0.4561 )
   28     1     515.8647   -197.9936     63.6067         525.5875   -197.9936     63.6067
          2    -171.0666    314.3338   -100.8602        -171.0666    323.5788   -100.8602
          3     104.5444   -145.3403    136.1125         104.5444   -145.3403    144.9786
          (     322.1037    587.7473      0.4569 ) (     331.3816    588.3333      0.4561 )
   29     1     515.8647   -197.9936    -63.6067         525.5875   -197.9936    -63.6067
          2    -171.0666    314.3338    100.8602        -171.0666    323.5788    100.8602
          3    -104.5444    145.3403    136.1125        -104.5444    145.3403    144.9786
          (     322.1037    587.7473      0.4569 ) (     331.3816    588.3333      0.4561 )
   30     1     515.8647    197.9936     63.6067         525.5875    197.9936     63.6067
          2     171.0666    314.3338    100.8602         171.0666    323.5788    100.8602
          3     104.5444    145.3403    136.1125         104.5444    145.3403    144.9786
          (     322.1037    587.7473      0.4569 ) (     331.3816    588.3333      0.4561 )
   31     1     515.8647    197.9936    -63.6067         525.5875    197.9936    -63.6067
          2     171.0666    314.3338   -100.8602         171.0666    323.5788   -100.8602
          3    -104.5444   -145.3403    136.1125        -104.5444   -145.3403    144.9786
          (     322.1037    587.7473      0.4569 ) (     331.3816    588.3333      0.4561 )
   32     1     515.8647   -197.9936     63.6067         525.5875   -197.9936     63.6067
          2    -171.0666    314.3338   -100.8602        -171.0666    323.5788   -100.8602
          3     104.5444   -145.3403    136.1125         104.5444   -145.3403    144.9786
          (     322.1037    587.7473      0.4569 ) (     331.3816    588.3333      0.4561 )
```

The susceptibility's mean is -392.9. For a cell of 801.6 Å³ that is -0.814×10⁻⁶ by volume, so the sample's own field adds −(8π/3) × (-0.814) = 6.82 ppm. Atom 1's tensor without that term has the diagonal 411.88, 414.34, 139.85, whose mean is 322.03. With the term, and averaged over like atoms, S1 has 328.84 ppm. Like atoms differ by at most 0.00 ppm before they are averaged.

| Site | σ₁₁ | σ₂₂ | σ₃₃ | Isotropic |
| --- | --- | --- | --- | --- |
| S1 | 63.4 | 244.5 | 678.6 | 328.8 |
| S2 | 64.2 | 248.2 | 657.8 | 323.4 |
| S3 | 72.0 | 243.8 | 664.0 | 326.6 |
| S4 | 79.5 | 239.5 | 667.8 | 328.9 |

| Site | Atoms | Isotropic shielding (ppm) | Span (ppm) | Skew |
| --- | --- | --- | --- | --- |
| S1 | 8 | 329.3 ± 0.5 | 614.7 ± 0.5 | +0.41 |
| S2 | 8 | 322.3 ± 1.2 | 593.7 ± 0.1 | +0.38 |
| S3 | 8 | 324.1 ± 2.4 | 589.8 ± 2.2 | +0.43 |
| S4 | 8 | 326.6 ± 2.3 | 591.7 ± 3.4 | +0.45 |

### HgS, a competing phase

Within 0.02 Å its space group is P3221, and its cell of 6 atoms has these vectors in Å, which fix x, y and z: a₁ = (4.1740, 0.0000, 0.0000); a₂ = (-2.0870, 3.6148, 0.0000); a₃ = (0.0000, 0.0000, 9.5605). Each atom's number in VASP's tables for this cell (a supercell has its own), its site and its fractional coordinates are:

```
  1 S1    0.00000 0.48840 0.83333
  2 S1    0.48840 0.00000 0.16667
  3 S1    0.51160 0.51160 0.50000
  4 Hg1   0.00000 0.72849 0.33333
  5 Hg1   0.72849 0.00000 0.66667
  6 Hg1   0.27151 0.27151 0.00000
```

| Site | Atoms in the cell | Neighbours (within 1.2 times either atom's nearest, as they are or scaled by covalent radii, with no atom but hydrogen between; a cation among anions lists only those) |
| --- | --- | --- |
| S1 | 3 | 2 Hg at 2.38 Å |
| Hg1 | 3 | 2 S at 2.38 Å |

The main mesh makes the crystal repeat after at least 45.9 Å, with 605 k-points. On it r²SCAN-L's least direct gap is 1.67 eV. VASP's susceptibility, in 10⁻⁶ cm³ per mole of cells, and its tensors, in ppm, are:

```
Approximate magnetic susceptibility, vGv (10^-6 cm^3/mole)
     1       -109.479214         -0.000000          0.000000
     2         -0.000000       -109.476382          0.636533
     3          0.000000          0.478994       -113.509276

CSA tensor (J. Mason, Solid State Nucl. Magn. Reson. 2, 285 (1993))
  for chemical shielding  (including the isotropic core contribution)
  BDIR labels direction of applied magnetic field (i.e. B0)
  For BDIR==1, B0 along x-axis, etc.
  Induced field listed along cartesian directions for each BDIR
 ------------------------------------------------------------------------------------------
                 EXCLUDING G=0 CONTRIBUTION              INCLUDING G=0 CONTRIBUTION
 ------------------------------------------------------------------------------------------
  ion  BDIR            X           Y           Z                X           Y           Z
          (   iso_shield        span        skew ) (   iso_shield        span        skew )
 ------------------------------------------------------------------------------------------
    1     1     314.0138    -39.5681     20.9403         327.6659    -39.5681     20.9403
          2     -39.5980    359.6763     12.0718         -39.5980    373.3278     11.9837
          3      61.5800     35.5381    410.5468          61.5800     35.5062    424.6189
          (     361.4123    152.7482     -0.4150 ) (     375.2042    153.0397     -0.4114 )
    2     1     382.5672     -0.0000     -0.0000         396.2193     -0.0000     -0.0000
          2      -0.0000    291.1810    -24.1851          -0.0000    304.8325    -24.2732
          3      -0.0000    -71.1133    410.4951          -0.0000    -71.1453    424.5673
          (     361.4145    152.7012     -0.4156 ) (     375.2064    153.1049     -0.4117 )
    3     1     314.0138     39.5681    -20.9403         327.6659     39.5681    -20.9403
          2      39.5980    359.6763     12.0718          39.5980    373.3278     11.9837
          3     -61.5800     35.5381    410.5468         -61.5800     35.5062    424.6189
          (     361.4123    152.7482     -0.4150 ) (     375.2042    153.0397     -0.4114 )
    4     1    7872.4823    548.8720  -1061.8974        7886.1344    548.8720  -1061.8974
          2     548.9100   7238.9259   -612.9372         548.9100   7252.5774   -613.0252
          3   -1056.4874   -609.8245   7960.0534       -1056.4874   -609.8565   7974.1255
          (    7690.4872   2456.6895      0.9385 ) (    7704.2791   2456.7099      0.9387 )
    5     1    6921.7454     -0.0000      0.0000        6935.3975     -0.0000      0.0000
          2      -0.0000   8189.3018   1226.1227          -0.0000   8202.9532   1226.0346
          3       0.0000   1219.8942   7959.8404           0.0000   1219.8623   7973.9126
          (    7690.2959   2456.7562      0.9385 ) (    7704.0878   2456.5975      0.9387 )
    6     1    7872.4823   -548.8720   1061.8974        7886.1344   -548.8720   1061.8974
          2    -548.9100   7238.9259   -612.9372        -548.9100   7252.5774   -613.0252
          3    1056.4874   -609.8245   7960.0534        1056.4874   -609.8565   7974.1255
          (    7690.4872   2456.6895      0.9385 ) (    7704.2791   2456.7099      0.9387 )
```

The susceptibility's mean is -110.8. For a cell of 144.3 Å³ that is -1.276×10⁻⁶ by volume, so the sample's own field adds −(8π/3) × (-1.276) = 10.69 ppm. Atom 1's tensor without that term has the diagonal 314.01, 359.68, 410.55, whose mean is 361.41. With the term, and averaged over like atoms, S1 has 372.10 ppm. Like atoms differ by at most 0.19 ppm before they are averaged.

| Site | σ₁₁ | σ₂₂ | σ₃₃ | Isotropic |
| --- | --- | --- | --- | --- |
| S1 | 285.1 | 393.1 | 438.1 | 372.1 |
| Hg1 | 6857.1 | 6932.4 | 9313.8 | 7701.1 |

The coarser mesh makes the crystal repeat after at least 33.4 Å, with 256 k-points. On it r²SCAN-L's least direct gap is 1.72 eV. VASP's susceptibility, in 10⁻⁶ cm³ per mole of cells, and its tensors, in ppm, are:

```
Approximate magnetic susceptibility, vGv (10^-6 cm^3/mole)
     1       -110.621019         -0.000000          0.000000
     2         -0.000000       -109.014683          1.081624
     3          0.000000          1.228474       -115.925625

CSA tensor (J. Mason, Solid State Nucl. Magn. Reson. 2, 285 (1993))
  for chemical shielding  (including the isotropic core contribution)
  BDIR labels direction of applied magnetic field (i.e. B0)
  For BDIR==1, B0 along x-axis, etc.
  Induced field listed along cartesian directions for each BDIR
 ------------------------------------------------------------------------------------------
                 EXCLUDING G=0 CONTRIBUTION              INCLUDING G=0 CONTRIBUTION
 ------------------------------------------------------------------------------------------
  ion  BDIR            X           Y           Z                X           Y           Z
          (   iso_shield        span        skew ) (   iso_shield        span        skew )
 ------------------------------------------------------------------------------------------
    1     1     311.9028    -39.0513     21.3329         325.6759    -39.0513     21.3329
          2     -39.4173    360.8505     12.9877         -39.4173    374.4466     12.8382
          3      61.2948     36.9943    410.2769          61.2948     36.8685    424.6025
          (     361.0101    154.1676     -0.4193 ) (     374.9083    154.5375     -0.4134 )
    2     1     379.5773     -0.0000     -0.0000         393.3504     -0.0000     -0.0000
          2      -0.0000    291.1943    -22.9563          -0.0000    304.7903    -23.1058
          3      -0.0000    -70.0635    408.7520          -0.0000    -70.1893    423.0776
          (     359.8412    149.9083     -0.3950 ) (     373.7395    150.6514     -0.3905 )
    3     1     311.9028     39.0513    -21.3329         325.6759     39.0513    -21.3329
          2      39.4173    360.8505     12.9877          39.4173    374.4466     12.8382
          3     -61.2948     36.9943    410.2769         -61.2948     36.8685    424.6025
          (     361.0101    154.1676     -0.4193 ) (     374.9083    154.5375     -0.4134 )
    4     1    7871.4352    548.8497  -1062.9604        7885.2083    548.8497  -1062.9604
          2     549.3118   7240.4712   -611.8562         549.3118   7254.0673   -612.0057
          3   -1056.8761   -610.0185   7959.6738       -1056.8761   -610.1443   7973.9994
          (    7690.5267   2457.5436      0.9373 ) (    7704.4250   2457.6198      0.9376 )
    5     1    6920.6112     -0.0000      0.0000        6934.3843     -0.0000      0.0000
          2      -0.0000   8190.4326   1227.2359          -0.0000   8204.0286   1227.0864
          3       0.0000   1220.5651   7959.8696           0.0000   1220.4393   7974.1952
          (    7690.3045   2458.6356      0.9392 ) (    7704.2027   2458.2932      0.9395 )
    6     1    7871.4352   -548.8497   1062.9604        7885.2083   -548.8497   1062.9604
          2    -549.3118   7240.4712   -611.8562        -549.3118   7254.0673   -612.0057
          3    1056.8761   -610.0185   7959.6738        1056.8761   -610.1443   7973.9994
          (    7690.5267   2457.5436      0.9373 ) (    7704.4250   2457.6198      0.9376 )
```

The susceptibility's mean is -111.9. For a cell of 144.3 Å³ that is -1.288×10⁻⁶ by volume, so the sample's own field adds −(8π/3) × (-1.288) = 10.79 ppm. Atom 1's tensor without that term has the diagonal 311.90, 360.85, 410.28, whose mean is 361.01. With the term, and averaged over like atoms, S1 has 371.41 ppm. Like atoms differ by at most 1.17 ppm before they are averaged.

| Site | σ₁₁ | σ₂₂ | σ₃₃ | Isotropic |
| --- | --- | --- | --- | --- |
| S1 | 284.4 | 392.2 | 437.6 | 371.4 |
| Hg1 | 6856.6 | 6932.6 | 9314.5 | 7701.2 |

| Site | Atoms | Isotropic shielding (ppm) | Span (ppm) | Skew |
| --- | --- | --- | --- | --- |
| S1 | 3 | 372.1 ± 0.7 | 153.0 ± 0.1 | -0.41 |
| Hg1 | 3 | 7701.1 ± 0.1 | 2456.7 ± 1.2 | +0.94 |

### Shifts

S's mean shielding in RbAsS3 is 309.1 ppm, so S1 has a shift of 309.1 − (503.6) = -194.5 ppm. The others follow in the same way.

| Element | Reference | Its mean shielding (ppm) |
| --- | --- | --- |
| S | RbAsS3 | 309.1 |
| K | K3AsS4 | 1190.1 |
| As | RbAsS3 | 535.5 |
| Rb | RbAsS3 | 3114.9 |
| Hg | HgS | 7701.1 |

| Phase | Site | Reference | Shift (ppm) |
| --- | --- | --- | --- |
| F1-1 | S1 | RbAsS3 | -194.5 ± 122.0 |
| F1-1 | S2 | RbAsS3 | -149.7 ± 94.3 |
| F1-1 | S3 | RbAsS3 | +3.5 ± 126.3 |
| F1-1 | S4 | RbAsS3 | +7.5 ± 112.1 |
| F1-1 | S5 | RbAsS3 | -146.4 ± 19.3 |
| F1-1 | S6 | RbAsS3 | -186.0 ± 72.6 |
| F1-1 | S7 | RbAsS3 | +105.4 ± 157.2 |
| F1-1 | S8 | RbAsS3 | +7.4 ± 50.8 |
| F1-1 | S9 | RbAsS3 | -6.9 ± 147.7 |
| F1-1 | S10 | RbAsS3 | -25.5 ± 26.3 |
| F1-1 | S11 | RbAsS3 | -24.8 ± 131.7 |
| F1-1 | S12 | RbAsS3 | -13.4 ± 84.9 |
| F1-1 | S13 | RbAsS3 | -154.3 ± 21.7 |
| F1-1 | S14 | RbAsS3 | -98.2 ± 52.1 |
| F1-1 | S15 | RbAsS3 | +18.6 ± 141.9 |
| F1-1 | S16 | RbAsS3 | -15.2 ± 161.6 |
| F1-1 | S17 | RbAsS3 | -181.1 ± 91.9 |
| F1-1 | S18 | RbAsS3 | -41.2 ± 25.8 |
| F1-1 | S19 | RbAsS3 | -88.1 ± 75.2 |
| F1-1 | S20 | RbAsS3 | +13.6 ± 98.3 |
| F1-1 | S21 | RbAsS3 | +12.6 ± 131.8 |
| F1-1 | S22 | RbAsS3 | -130.6 ± 333.4 |
| F1-1 | S23 | RbAsS3 | +13.5 ± 129.5 |
| F1-1 | S24 | RbAsS3 | -75.5 ± 197.8 |
| F1-1 | S25 | RbAsS3 | -146.5 ± 105.8 |
| F1-1 | S26 | RbAsS3 | -146.4 ± 58.2 |
| F1-1 | S27 | RbAsS3 | -25.3 ± 50.0 |
| F1-1 | S28 | RbAsS3 | -9.0 ± 130.8 |
| F1-1 | S29 | RbAsS3 | -156.6 ± 34.1 |
| F1-1 | S30 | RbAsS3 | -146.4 ± 80.2 |
| F1-1 | S31 | RbAsS3 | +39.3 ± 42.3 |
| F1-1 | S32 | RbAsS3 | +22.1 ± 169.9 |
| F1-1 | S33 | RbAsS3 | -7.0 ± 51.0 |
| F1-1 | S34 | RbAsS3 | -11.8 ± 138.0 |
| F1-1 | S35 | RbAsS3 | -26.7 ± 69.3 |
| F1-1 | S36 | RbAsS3 | -25.0 ± 120.2 |
| RbAsS3 | S1 | RbAsS3 | -20.1 ± 0.5 |
| RbAsS3 | S2 | RbAsS3 | -34.8 ± 0.6 |
| RbAsS3 | S3 | RbAsS3 | +54.8 ± 1.1 |
| As2S3 | S1 | RbAsS3 | -14.0 ± 7.6 |
| As2S3 | S2 | RbAsS3 | -62.5 ± 2.6 |
| As2S3 | S3 | RbAsS3 | -26.1 ± 4.2 |
| K3AsS4 | S1 | RbAsS3 | +117.7 ± 3.5 |
| K3AsS4 | S2 | RbAsS3 | +166.2 ± 3.1 |
| K3AsS4 | S3 | RbAsS3 | +113.3 ± 11.0 |
| S | S1 | RbAsS3 | -20.3 ± 1.4 |
| S | S2 | RbAsS3 | -13.2 ± 0.3 |
| S | S3 | RbAsS3 | -15.1 ± 1.6 |
| S | S4 | RbAsS3 | -17.6 ± 1.4 |
| HgS | S1 | RbAsS3 | -63.0 ± 1.6 |
| F1-1 | K1 | K3AsS4 | +33.1 ± 36.9 |
| F1-1 | K2 | K3AsS4 | -13.8 ± 18.5 |
| F1-1 | K3 | K3AsS4 | -8.6 ± 13.1 |
| F1-1 | K4 | K3AsS4 | -2.0 ± 39.1 |
| K3AsS4 | K1 | K3AsS4 | +12.2 ± 0.3 |
| K3AsS4 | K2 | K3AsS4 | -24.5 ± 0.6 |
| F1-1 | As1 | RbAsS3 | -149.3 ± 125.7 |
| F1-1 | As2 | RbAsS3 | -292.3 ± 63.6 |
| F1-1 | As3 | RbAsS3 | -361.6 ± 79.2 |
| F1-1 | As4 | RbAsS3 | -278.5 ± 197.9 |
| F1-1 | As5 | RbAsS3 | -107.4 ± 125.7 |
| F1-1 | As6 | RbAsS3 | -204.9 ± 127.6 |
| F1-1 | As7 | RbAsS3 | -458.0 ± 23.3 |
| F1-1 | As8 | RbAsS3 | -262.5 ± 153.8 |
| F1-1 | As9 | RbAsS3 | -234.6 ± 60.6 |
| F1-1 | As10 | RbAsS3 | -436.0 ± 70.8 |
| F1-1 | As11 | RbAsS3 | -169.3 ± 172.0 |
| F1-1 | As12 | RbAsS3 | -262.2 ± 75.0 |
| As2S3 | As1 | RbAsS3 | -278.0 ± 1.4 |
| As2S3 | As2 | RbAsS3 | -321.1 ± 0.9 |
| K3AsS4 | As1 | RbAsS3 | -302.0 ± 4.2 |
| F1-1 | Rb1 | RbAsS3 | -120.7 ± 88.1 |
| F1-1 | Rb2 | RbAsS3 | -30.4 ± 27.9 |
| F1-1 | Rb3 | RbAsS3 | -61.3 ± 68.4 |
| F1-1 | Rb4 | RbAsS3 | +24.0 ± 123.1 |
| F1-1 | Hg1 | HgS | +422.6 ± 480.4 |
| F1-1 | Hg2 | HgS | +447.0 ± 151.1 |

### Pictures

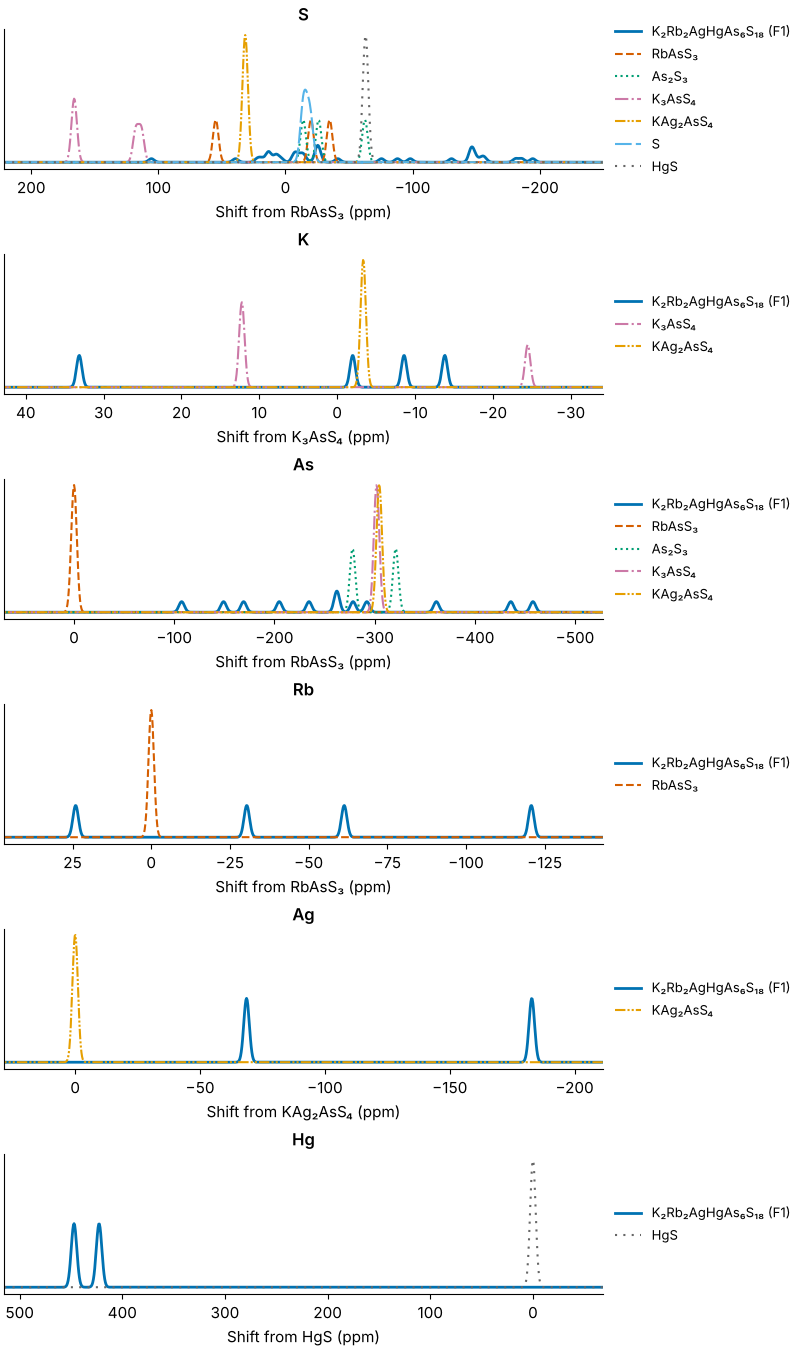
The isotropic NMR lines of K2Rb2AgHgAs6S18 (F1) and of its competing phases, as fast spinning would leave them, in r²SCAN-L. Areas follow the numbers of atoms. The widths are only for drawing, and quadrupolar shifts and broadening are left out.

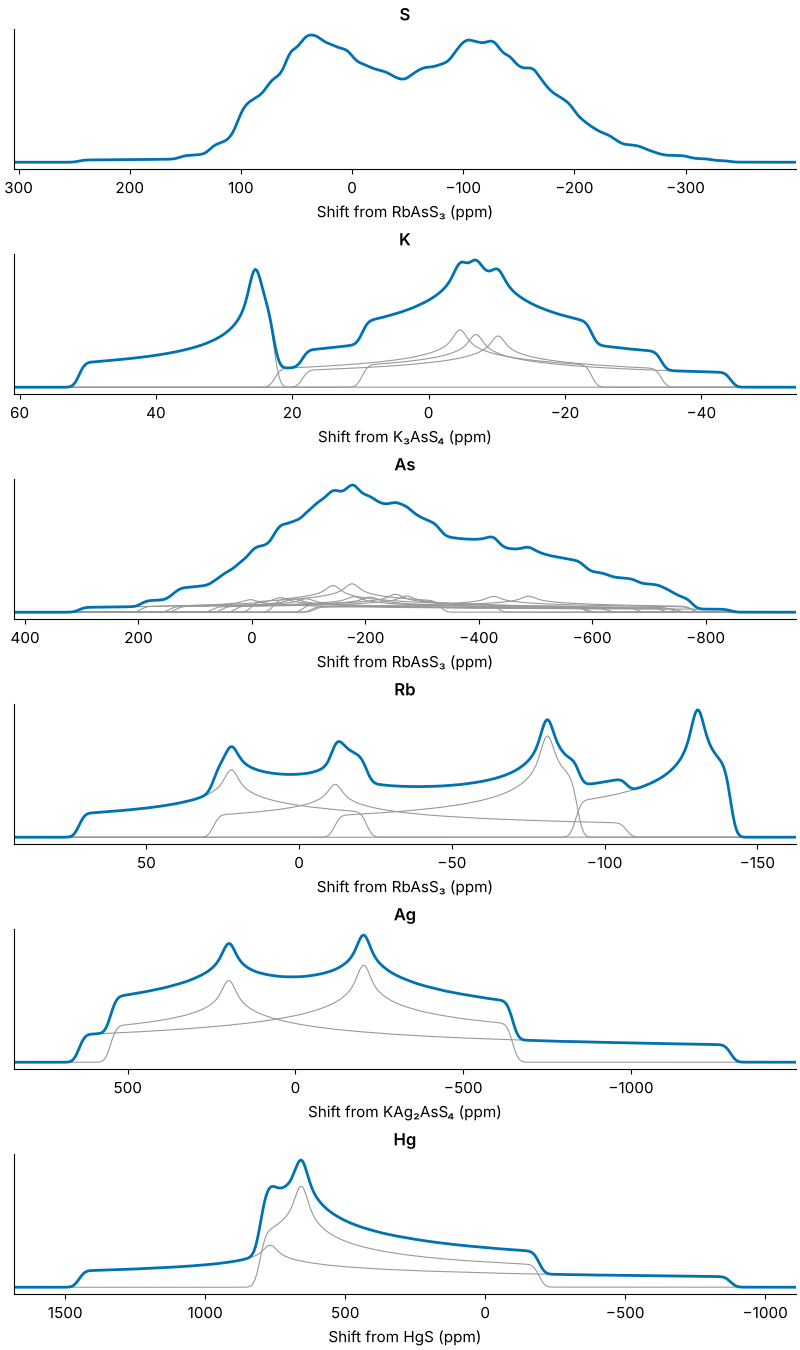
The lines of a powder of K2Rb2AgHgAs6S18 (F1-1) at rest, from the shieldings' anisotropy alone. Thick lines are the sums, and thin ones single sites. Quadrupolar and dipolar broadening are left out.

### Wall times

Each is the whole time from the start to the converged result. Like runs can differ several times over from one machine to another.

```
VASP, r²SCAN-L, NMR shieldings, K2Rb2AgHgAs6S18 (F1-1), 60 atoms, 600 eV, 2 k-points: 185.5 min on 16 virtual CPU cores (AMD EPYC)
VASP, r²SCAN-L, NMR shieldings, K2Rb2AgHgAs6S18 (F1-1), 60 atoms, 600 eV, 1 k-points: 179.8 min on 16 virtual CPU cores (AMD EPYC)
VASP, r²SCAN-L, NMR shieldings, RbAsS3, 10 atoms, 600 eV, 140 k-points: 39.4 min on 16 virtual CPU cores (AMD EPYC)
VASP, r²SCAN-L, NMR shieldings, RbAsS3, 10 atoms, 600 eV, 45 k-points: 7.0 min on 16 virtual CPU cores (AMD EPYC)
VASP, r²SCAN-L, NMR shieldings, As2S3, 20 atoms, 600 eV, 63 k-points: 41.4 min on 16 virtual CPU cores (AMD EPYC)
VASP, r²SCAN-L, NMR shieldings, As2S3, 20 atoms, 600 eV, 30 k-points: 15.8 min on 16 virtual CPU cores (AMD EPYC)
VASP, r²SCAN-L, NMR shieldings, K3AsS4, 32 atoms, 600 eV, 18 k-points: 52.8 min on 16 virtual CPU cores (AMD EPYC)
VASP, r²SCAN-L, NMR shieldings, K3AsS4, 32 atoms, 600 eV, 8 k-points: 11.2 min on 16 virtual CPU cores (AMD EPYC)
VASP, r²SCAN-L, NMR shieldings, S, 32 atoms, 600 eV, 72 k-points: 44.8 min on 16 virtual CPU cores (AMD EPYC)
VASP, r²SCAN-L, NMR shieldings, S, 32 atoms, 600 eV, 16 k-points: 9.2 min on 16 virtual CPU cores (AMD EPYC)
VASP, r²SCAN-L, NMR shieldings, HgS, 6 atoms, 600 eV, 605 k-points: 125.7 min on 16 virtual CPU cores (AMD EPYC)
VASP, r²SCAN-L, NMR shieldings, HgS, 6 atoms, 600 eV, 256 k-points: 30.1 min on 16 virtual CPU cores (AMD EPYC)
```

## Field gradients at the nuclei of K2Rb2AgHgAs6S18, polymorph F1

A nucleus with a spin above 1/2 isn't spherical, so its energy depends on its direction in the gradient of the electric field at its site. That gradient is a traceless tensor, zero at a cubic site, and comes mostly from the atom's own p and d electrons close to the nucleus. It is therefore a sensitive mark of how a site is bonded. Its principal values are ordered so that |Vxx| ≤ |Vyy| ≤ |Vzz|, and it is described by Vzz and the asymmetry η = |Vxx − Vyy|/|Vzz|. The sign of Vzz means little where η is near 1.

VASP finds the tensor from the all-electron density that the PAW method rebuilds inside each atom. The structures are held as they were relaxed in r²SCAN+rVV10, and the dispersion term, which hardly touches the density, is left out here. Each run is made in r²SCAN and again in LAK, a meta-GGA of another design, and the difference is the error bar. Each functional has its own zero of total energy, so the two energies can't be compared. The bar shows how far a value hangs on the functional, and leaves out the error of the structure, vibrations and spin–orbit coupling. Like atoms' values are averaged. A gradient under 0.005×10²¹ V/m² is within the numerical noise, and gets no η or coupling. 

The coupling C_Q = eQVzz/h sets the levels of H = h C_Q [3Iz² − I(I + 1) + η(Ix² − Iy²)]/(4I(2I − 1)), whose transitions in no magnetic field are the lines of quadrupole resonance. Nuclear constants, which are inputs: ³³S, spin 3/2, Q = -69.4 mb; ³⁹K, spin 3/2, Q = 60.3 mb; ⁷⁵As, spin 3/2, Q = 311 mb; ⁸⁷Rb, spin 3/2, Q = 133.5 mb; ²⁰¹Hg, spin 3/2, Q = 387 mb. The usual NMR nuclei of Ag have no quadrupole moment, so their gradients split no NMR line.

Ordering of polymorph F1: F1-1, P1, 60 atoms, standing for orderings with 80% of the polymorph's weight at 300 K.

They made up the lowest mixture of competing phases at 0 K in the learned potential of the structure search. DFT may favour another mixture, so a sample that split could hold other phases, with other spectra.

### K2Rb2AgHgAs6S18, polymorph F1, ordering F1-1

Within 0.02 Å its space group is P1, and its cell of 60 atoms has these vectors in Å, which fix x, y and z: a₁ = (7.1624, 0.0182, 0.0204); a₂ = (-3.0020, 14.6380, -0.0291); a₃ = (-0.8955, -0.9269, 15.2739). Each atom's number in VASP's tables for this cell (a supercell has its own), its site and its fractional coordinates are:

```
  1 S1    0.64590 0.00749 0.80611
  2 S2    0.34386 0.05409 0.25658
  3 S3    0.56671 0.15967 0.94650
  4 S4    0.40050 0.82776 0.00326
  5 S5    0.68759 0.96023 0.39850
  6 S6    0.18433 0.94292 0.67854
  7 S7    0.35155 0.75599 0.62426
  8 S8    0.39755 0.82751 0.51172
  9 S9    0.45957 0.88056 0.13058
 10 S10   0.50781 0.09143 0.57774
 11 S11   0.64918 0.21971 0.07023
 12 S12   0.52592 0.14817 0.45813
 13 S13   0.30668 0.28206 0.74282
 14 S14   0.99662 0.36326 0.18362
 15 S15   0.20496 0.45961 0.86814
 16 S16   0.04264 0.13847 0.92552
 17 S17   0.34837 0.29890 0.34758
 18 S18   0.76446 0.38521 0.62356
 19 S19   0.03365 0.11506 0.58629
 20 S20   0.05001 0.18369 0.47279
 21 S21   0.11877 0.19219 0.05214
 22 S22   0.18028 0.47097 0.53252
 23 S23   0.29135 0.52095 0.99095
 24 S24   0.34600 0.60374 0.32080
 25 S25   0.08014 0.74668 0.84602
 26 S26   0.63810 0.62600 0.12634
 27 S27   0.92652 0.86865 0.00325
 28 S28   0.67629 0.42225 0.85602
 29 S29   0.10893 0.76665 0.29165
 30 S30   0.51303 0.58163 0.71086
 31 S31   0.75234 0.51822 0.46368
 32 S32   0.84486 0.56241 0.34596
 33 S33   0.75543 0.48216 0.97992
 34 S34   0.82177 0.73515 0.61908
 35 S35   0.98918 0.91902 0.13136
 36 S36   0.87344 0.79574 0.50289
 37 K1    0.23864 0.96866 0.87891
 38 K2    0.01924 0.57519 0.70100
 39 K3    0.67502 0.77049 0.28868
 40 K4    0.07210 0.59050 0.15332
 41 As1   0.29713 0.00079 0.12240
 42 As2   0.20555 0.00227 0.55102
 43 As3   0.70600 0.91233 0.52992
 44 As4   0.74812 0.04763 0.94468
 45 As5   0.94488 0.31048 0.04963
 46 As6   0.87928 0.38963 0.49285
 47 As7   0.36111 0.26145 0.48594
 48 As8   0.37300 0.34368 0.87692
 49 As9   0.60082 0.60530 0.98658
 50 As10  0.52222 0.64736 0.58401
 51 As11  0.12834 0.66730 0.39229
 52 As12  0.08611 0.74684 0.98682
 53 Rb1   0.88541 0.12578 0.25652
 54 Rb2   0.80079 0.22585 0.75258
 55 Rb3   0.50274 0.40230 0.16350
 56 Rb4   0.61016 0.77793 0.82099
 57 Ag1   0.88363 0.97356 0.71503
 58 Ag2   0.34339 0.90710 0.33844
 59 Hg1   0.40910 0.41374 0.64781
 60 Hg2   0.33325 0.45756 0.37823
```

(This table is printed above, under “NMR shieldings of K2Rb2AgHgAs6S18, polymorph F1”.)

The main run is in r²SCAN, on a 4×2×2 mesh of k-points. Its settings, its last cycles and its gradients are:

```
ENCUT = 600
LASPH = True
EDIFF = 1.2e-05
ISMEAR = 0
SIGMA = 0.03
METAGGA = R2SCAN
LEFG = True

       N       E                     dE             d eps       ncg     rms          rms(c)
DAV:  13    -0.727012278444E+03    0.35867E-03   -0.44193E-04 12256   0.147E-01    0.237E-01
DAV:  14    -0.727012304741E+03   -0.26296E-04   -0.30561E-04  9136   0.352E-02    0.236E-01
DAV:  15    -0.727012309236E+03   -0.44958E-05   -0.75486E-06  4512   0.142E-02
   1 F= -.72701231E+03 E0= -.72701231E+03  d E =-.126909E-14

Electric field gradients (V/A^2)
---------------------------------------------------------------------
 ion       V_xx      V_yy      V_zz      V_xy      V_xz      V_yz
---------------------------------------------------------------------
   1     -30.527  -114.977   145.504     9.402    41.168    66.802
   2    -103.963   -39.863   143.826    -3.961    10.694    68.510
   3     -82.361   -30.295   112.656  -115.935    53.001   140.559
   4     -22.205  -114.397   136.602   121.791    24.937   112.873
   5     -52.156   -79.173   131.329    18.785    42.945   -95.915
   6     -18.338   -67.229    85.567   -17.699   -39.819  -118.364
   7     -95.904    48.411    47.493  -106.407   -75.780  -142.741
   8     -39.924   -35.279    75.203   128.572    13.206  -163.512
   9    -115.659   -30.345   146.004  -110.791    39.900   132.422
  10     -57.634   -40.744    98.378   124.333    18.863  -152.725
  11     -57.140   -75.162   132.302   139.406    24.755   123.202
  12     -96.043    -0.581    96.624  -139.666   -46.916  -137.707
  13    -145.331     4.301   141.030    30.139     9.407    29.578
  14     -77.019   -60.764   137.783     2.025     8.043    91.010
  15     -92.253   -12.278   104.531  -107.373    67.353   148.471
  16     -44.539   -87.645   132.184   145.879    19.229   102.872
  17    -149.058    48.090   100.968   -52.871     3.872   -46.258
  18      18.917  -128.727   109.810   -16.340   -91.713   -26.381
  19    -102.980    23.783    79.197  -112.735   -49.273  -156.424
  20     -16.504   -41.442    57.947   115.055    19.261  -170.272
  21    -114.168   -37.020   151.187   -97.511    55.248   141.400
  22      72.847   -43.294   -29.553    72.106    58.017    -3.999
  23     -36.521   -90.379   126.901   137.722    30.641   123.060
  24       8.458    56.321   -64.779   -92.389   -96.082   -31.437
  25     -76.150  -103.486   179.636    -2.999   -10.411   -16.382
  26     -71.705  -105.087   176.792     0.530    11.158    25.438
  27    -108.752   -32.539   141.291  -124.490    30.982   115.326
  28     -17.902  -104.041   121.943   135.310    15.695   128.049
  29     -97.968    73.989    23.979     5.032    50.565  -115.505
  30    -136.751    46.263    90.488     8.521     2.842   -78.231
  31     -75.643   -10.390    86.033   -63.344   -98.529  -152.790
  32     -57.432   -57.661   115.093   153.913   -45.938   -92.703
  33    -115.764    -7.441   123.205  -108.795    56.488   137.816
  34     -43.341   -46.211    89.552   144.616     2.269  -133.621
  35     -35.229  -118.140   153.369   120.954    22.964   124.943
  36    -109.643    19.979    89.664   -97.445   -75.128  -155.983
  37       4.864    -1.001    -3.862     0.594     8.892     3.161
  38       2.227    -4.962     2.734    -1.027    -1.952   -10.613
  39      -5.690    -1.019     6.709    -2.934     1.066    -9.388
  40      -0.473     0.502    -0.029     6.744    -9.499    -4.725
  41     128.027    85.606  -213.633   -19.342    22.050    75.496
  42      86.756    95.845  -182.600   -16.937   -14.463   -42.533
  43      80.381    84.447  -164.828   -20.256   -32.205   -47.466
  44      80.969    32.315  -113.284     2.721    -5.924   106.001
  45     127.153    85.765  -212.917   -12.636     2.358    59.005
  46      92.168    -7.796   -84.372    10.122    41.205  -117.684
  47      61.482    19.608   -81.091     0.834   -15.810  -115.787
  48      97.222    57.778  -155.000   -12.059     7.059    96.988
  49     122.480    36.489  -158.969   -11.140     9.176   120.965
  50      91.261    66.624  -157.884    -0.371   -10.304   -59.729
  51     122.183    70.815  -192.998    30.195     0.204    42.745
  52     109.120     0.991  -110.111   -31.058    27.183   139.396
  53      -5.333     7.972    -2.639    -3.164    -4.491    12.262
  54      10.494   -12.482     1.988    -1.336    -3.669    26.239
  55      -2.645   -13.167    15.812     1.294     9.639     9.863
  56       3.145   -10.769     7.625     9.615    -2.460   -10.414
  57    -133.711   105.254    28.457    39.960   108.932   -39.556
  58      -1.535   -80.779    82.314   -62.464   -93.870    17.463
  59      55.938  -168.866   112.928    -4.027   -49.666   101.827
  60     392.925  -499.886   106.961   200.005   149.101   103.282
```

For an error bar it is repeated in LAK, on a 4×2×2 mesh of k-points. Its settings, its last cycles and its gradients are:

```
ENCUT = 600
LASPH = True
EDIFF = 1.2e-05
ISMEAR = 0
SIGMA = 0.03
METAGGA = LAK
LEFG = True

       N       E                     dE             d eps       ncg     rms          rms(c)
DAV:  10     0.297965944783E+03   -0.68090E-05   -0.37460E-04 11568   0.650E-02    0.507E-02
DAV:  11     0.297965923292E+03   -0.21491E-04   -0.44834E-05  6408   0.312E-02    0.373E-02
DAV:  12     0.297965924976E+03    0.16840E-05   -0.22420E-05  5768   0.238E-02
   1 F= 0.29796592E+03 E0= 0.29796592E+03  d E =-.196537E-30

Electric field gradients (V/A^2)
---------------------------------------------------------------------
 ion       V_xx      V_yy      V_zz      V_xy      V_xz      V_yz
---------------------------------------------------------------------
   1     -34.823  -111.236   146.059     9.932    43.727    65.506
   2     -99.014   -44.110   143.124    -1.807     8.794    70.363
   3     -82.910   -31.116   114.026  -115.480    51.471   141.710
   4     -22.387  -115.322   137.709   122.232    26.755   113.353
   5     -56.349   -77.607   133.956    16.104    39.900   -96.764
   6     -24.937   -64.724    89.662   -15.737   -37.467  -118.631
   7     -97.211    48.246    48.965  -106.053   -75.353  -145.372
   8     -39.177   -36.382    75.560   132.214    10.845  -166.360
   9    -115.503   -29.983   145.486  -111.287    39.286   133.528
  10     -57.559   -42.141    99.700   127.836    17.924  -152.970
  11     -56.525   -76.015   132.540   140.154    26.061   122.301
  12     -95.557    -1.160    96.716  -140.924   -45.327  -139.184
  13    -140.391     0.304   140.087    26.803    10.417    31.927
  14     -76.118   -60.530   136.648     2.153     6.573    89.033
  15     -93.056   -11.834   104.890  -108.493    66.992   149.460
  16     -43.998   -88.156   132.153   145.454    20.883   103.034
  17    -145.434    44.043   101.390   -51.312     3.476   -46.454
  18      13.066  -124.621   111.554   -15.813   -92.185   -25.490
  19    -103.626    23.355    80.271  -116.629   -48.034  -156.677
  20     -16.879   -42.159    59.038   116.777    18.591  -170.924
  21    -114.739   -37.705   152.444   -98.168    53.736   142.031
  22      73.937   -41.490   -32.447    75.382    58.907    -1.609
  23     -36.303   -91.060   127.363   137.868    32.377   123.109
  24      10.898    53.839   -64.738   -91.526   -95.808   -28.883
  25     -75.744  -101.509   177.253    -3.116   -10.736   -16.859
  26     -71.848  -103.297   175.145    -0.305    11.208    24.312
  27    -108.742   -33.154   141.896  -124.242    28.905   116.308
  28     -17.798  -103.637   121.435   135.860    17.165   128.738
  29     -97.176    71.042    26.134     1.325    48.174  -116.827
  30    -132.370    40.611    91.759     7.395     2.588   -80.102
  31     -79.120    -9.444    88.564   -64.318   -98.794  -154.551
  32     -58.059   -57.538   115.598   153.936   -47.750   -92.795
  33    -116.081    -8.121   124.203  -108.335    54.682   139.152
  34     -42.474   -47.743    90.217   145.643     0.667  -134.734
  35     -35.441  -118.323   153.764   121.759    24.014   125.429
  36    -110.251    20.031    90.220   -99.026   -73.730  -157.497
  37       5.211    -1.171    -4.040     0.580     9.270     3.128
  38       2.482    -4.981     2.499    -1.083    -1.802   -10.653
  39      -5.583    -1.388     6.970    -3.408     1.082    -9.396
  40      -0.601     0.246     0.355     6.615    -9.430    -4.480
  41     138.572    85.633  -224.205   -20.671    23.552    83.069
  42      98.249    96.595  -194.844   -19.356   -15.387   -48.053
  43      93.753    85.445  -179.198   -20.898   -38.600   -56.968
  44      94.062    28.939  -123.000     3.218    -9.160   116.332
  45     138.182    84.134  -222.317   -13.303     2.825    68.734
  46      97.917    -9.764   -88.153     7.107    43.278  -131.102
  47      74.414    16.736   -91.150    -0.763   -18.565  -127.462
  48     108.087    57.024  -165.111   -12.399     8.029   105.825
  49     134.266    30.989  -165.255   -13.178    10.237   131.223
  50     102.543    67.678  -170.221    -0.931   -11.829   -68.185
  51     130.091    77.838  -207.929    32.016     1.282    40.564
  52     120.614    -7.936  -112.679   -34.290    29.526   149.875
  53      -5.632     8.250    -2.618    -3.118    -4.591    12.893
  54      13.052   -15.727     2.674    -1.342    -4.196    30.168
  55      -2.085   -15.472    17.557     1.656    11.132    10.761
  56       6.173   -13.847     7.674    11.012    -2.668   -12.474
  57    -146.447   115.698    30.749    45.323   116.307   -41.706
  58      -3.297   -87.880    91.177   -71.353  -101.855    18.297
  59      56.007  -168.862   112.854    -7.873   -49.640   101.754
  60     401.373  -513.679   112.307   204.377   148.809   105.367
```

At Hg2, atom 60 of the table, the tensor's principal values are 43.77, 506.62 and -550.40 V/Å². As 1 V/Å² is 10²⁰ V/m², Vzz = -55.040×10²¹ V/m², and η = |4.377 − (50.662)|/55.040 = 0.84. Its coupling is C_Q = eQVzz/h = 0.02418 × (387) × (-55.040) = -515.039 MHz.

| Site | Atoms | Vzz (10²¹ V/m²) | η |
| --- | --- | --- | --- |
| S1 | 1 | +17.051 ± 0.101 | 0.54 ± 0.06 |
| S2 | 1 | +16.686 ± 0.001 | 0.26 ± 0.07 |
| S3 | 1 | -22.736 ± 0.018 | 0.76 ± 0.02 |
| S4 | 1 | -21.739 ± 0.077 | 0.87 ± 0.01 |
| S5 | 1 | +17.346 ± 0.237 | 0.51 ± 0.05 |
| S6 | 1 | +15.422 ± 0.340 | 0.84 ± 0.08 |
| S7 | 1 | -22.472 ± 0.113 | 0.72 ± 0.02 |
| S8 | 1 | -22.460 ± 0.386 | 0.88 ± 0.01 |
| S9 | 1 | -22.554 ± 0.041 | 0.93 ± <0.01 |
| S10 | 1 | -22.222 ± 0.318 | 0.87 ± 0.01 |
| S11 | 1 | -22.251 ± 0.030 | 0.96 ± <0.01 |
| S12 | 1 | -24.021 ± 0.091 | 0.68 ± 0.01 |
| S13 | 1 | -15.122 ± 0.330 | 0.96 ± 0.01 |
| S14 | 1 | +17.346 ± 0.236 | 0.11 ± <0.01 |
| S15 | 1 | -22.996 ± 0.137 | 0.79 ± <0.01 |
| S16 | 1 | -22.622 ± 0.061 | 0.76 ± 0.01 |
| S17 | 1 | -16.256 ± 0.387 | 0.61 ± 0.03 |
| S18 | 1 | +16.737 ± 0.011 | 0.64 ± 0.05 |
| S19 | 1 | -22.460 ± 0.287 | 0.91 ± 0.01 |
| S20 | 1 | -22.295 ± 0.158 | 0.80 ± <0.01 |
| S21 | 1 | +22.696 ± 0.133 | 0.99 ± 0.01 |
| S22 | 1 | +12.444 ± 0.399 | 0.51 ± 0.04 |
| S23 | 1 | -22.194 ± 0.004 | 0.94 ± 0.01 |
| S24 | 1 | -16.117 ± 0.249 | 0.68 ± 0.02 |
| S25 | 1 | +18.099 ± 0.228 | 0.16 ± 0.01 |
| S26 | 1 | +17.956 ± 0.182 | 0.20 ± 0.01 |
| S27 | 1 | -22.596 ± 0.050 | 0.79 ± 0.02 |
| S28 | 1 | -23.006 ± 0.010 | 0.79 ± 0.01 |
| S29 | 1 | +17.014 ± 0.077 | 0.53 ± 0.06 |
| S30 | 1 | +14.970 ± 0.059 | 0.84 ± 0.07 |
| S31 | 1 | -21.255 ± 0.238 | 0.93 ± 0.01 |
| S32 | 1 | -21.512 ± 0.001 | 0.91 ± 0.01 |
| S33 | 1 | -22.793 ± 0.049 | 0.85 ± 0.02 |
| S34 | 1 | -22.209 ± 0.127 | 0.80 ± 0.01 |
| S35 | 1 | -22.682 ± 0.077 | 0.95 ± <0.01 |
| S36 | 1 | -23.037 ± 0.129 | 0.86 ± 0.01 |
| K1 | 1 | +1.082 ± 0.050 | 0.86 ± 0.02 |
| K2 | 1 | -1.266 ± 0.011 | 0.63 ± 0.04 |
| K3 | 1 | +1.333 ± 0.015 | 0.29 ± 0.06 |
| K4 | 1 | +1.410 ± 0.026 | 0.43 ± 0.01 |
| As1 | 1 | -23.346 ± 1.363 | 0.16 ± 0.02 |
| As2 | 1 | -18.998 ± 1.370 | 0.17 ± 0.01 |
| As3 | 1 | -17.840 ± 1.863 | 0.16 ± 0.03 |
| As4 | 1 | -16.925 ± 1.705 | 0.04 ± 0.02 |
| As5 | 1 | -22.421 ± 1.290 | 0.17 ± 0.02 |
| As6 | 1 | -17.563 ± 1.545 | 0.21 ± 0.01 |
| As7 | 1 | -15.775 ± 1.888 | 0.24 ± 0.06 |
| As8 | 1 | -19.299 ± 1.493 | 0.09 ± <0.01 |
| As9 | 1 | -21.725 ± 1.435 | 0.14 ± 0.03 |
| As10 | 1 | -17.317 ± 1.568 | 0.06 ± 0.03 |
| As11 | 1 | -19.981 ± 1.379 | 0.37 ± <0.01 |
| As12 | 1 | -20.962 ± 1.504 | 0.13 ± 0.02 |
| Rb1 | 1 | +1.719 ± 0.074 | 0.33 ± <0.01 |
| Rb2 | 1 | -3.250 ± 0.561 | 0.42 ± 0.04 |
| Rb3 | 1 | +2.252 ± 0.278 | 0.46 ± 0.03 |
| Rb4 | 1 | -1.842 ± 0.404 | 0.72 ± 0.09 |
| Ag1 | 1 | -19.789 ± 1.678 | 0.24 ± <0.01 |
| Ag2 | 1 | +15.367 ± 1.436 | 0.58 ± 0.04 |
| Hg1 | 1 | -20.233 ± 0.032 | 0.65 ± 0.01 |
| Hg2 | 1 | -55.040 ± 1.484 | 0.84 ± 0.02 |

| Site | Nucleus | C_Q (MHz) | Lines with no applied or hyperfine field (MHz) |
| --- | --- | --- | --- |
| S1 | ³³S | -28.61 ± 0.17 | 14.98 |
| S2 | ³³S | -28.00 ± <0.01 | 14.16 |
| S3 | ³³S | +38.2 ± <0.1 | 20.8 |
| S4 | ³³S | +36.5 ± 0.1 | 20.4 |
| S5 | ³³S | -29.11 ± 0.40 | 15.17 |
| S6 | ³³S | -25.88 ± 0.57 | 14.37 |
| S7 | ³³S | +37.7 ± 0.2 | 20.4 |
| S8 | ³³S | +37.7 ± 0.6 | 21.2 |
| S9 | ³³S | +37.8 ± 0.1 | 21.5 |
| S10 | ³³S | +37.3 ± 0.5 | 20.9 |
| S11 | ³³S | +37.3 ± 0.1 | 21.3 |
| S12 | ³³S | +40.3 ± 0.2 | 21.7 |
| S13 | ³³S | +25.38 ± 0.55 | 14.50 |
| S14 | ³³S | -29.11 ± 0.40 | 14.58 |
| S15 | ³³S | +38.6 ± 0.2 | 21.2 |
| S16 | ³³S | +38.0 ± 0.1 | 20.7 |
| S17 | ³³S | +27.28 ± 0.65 | 14.47 |
| S18 | ³³S | -28.09 ± 0.02 | 14.97 |
| S19 | ³³S | +37.7 ± 0.5 | 21.3 |
| S20 | ³³S | +37.4 ± 0.3 | 20.6 |
| S21 | ³³S | -38.1 ± 0.2 | 21.9 |
| S22 | ³³S | -20.88 ± 0.67 | 10.88 |
| S23 | ³³S | +37.2 ± <0.1 | 21.2 |
| S24 | ³³S | +27.05 ± 0.42 | 14.52 |
| S25 | ³³S | -30.4 ± 0.4 | 15.2 |
| S26 | ³³S | -30.1 ± 0.3 | 15.2 |
| S27 | ³³S | +37.9 ± 0.1 | 20.8 |
| S28 | ³³S | +38.6 ± <0.1 | 21.2 |
| S29 | ³³S | -28.55 ± 0.13 | 14.93 |
| S30 | ³³S | -25.12 ± 0.10 | 13.94 |
| S31 | ³³S | +35.7 ± 0.4 | 20.2 |
| S32 | ³³S | +36.1 ± <0.1 | 20.4 |
| S33 | ³³S | +38.2 ± 0.1 | 21.3 |
| S34 | ³³S | +37.3 ± 0.2 | 20.5 |
| S35 | ³³S | +38.1 ± 0.1 | 21.7 |
| S36 | ³³S | +38.7 ± 0.2 | 21.6 |
| K1 | ³⁹K | +1.58 ± 0.07 | 0.88 |
| K2 | ³⁹K | -1.85 ± 0.02 | 0.98 |
| K3 | ³⁹K | +1.94 ± 0.02 | 0.99 |
| K4 | ³⁹K | +2.06 ± 0.04 | 1.06 |
| As1 | ⁷⁵As | -175.6 ± 10.2 | 88.2 |
| As2 | ⁷⁵As | -142.9 ± 10.3 | 71.8 |
| As3 | ⁷⁵As | -134.2 ± 14.0 | 67.4 |
| As4 | ⁷⁵As | -127.3 ± 12.8 | 63.7 |
| As5 | ⁷⁵As | -168.6 ± 9.7 | 84.7 |
| As6 | ⁷⁵As | -132.1 ± 11.6 | 66.5 |
| As7 | ⁷⁵As | -118.6 ± 14.2 | 59.9 |
| As8 | ⁷⁵As | -145.1 ± 11.2 | 72.7 |
| As9 | ⁷⁵As | -163.4 ± 10.8 | 82.0 |
| As10 | ⁷⁵As | -130.2 ± 11.8 | 65.2 |
| As11 | ⁷⁵As | -150.3 ± 10.4 | 76.9 |
| As12 | ⁷⁵As | -157.6 ± 11.3 | 79.1 |
| Rb1 | ⁸⁷Rb | +5.55 ± 0.24 | 2.83 |
| Rb2 | ⁸⁷Rb | -10.49 ± 1.81 | 5.40 |
| Rb3 | ⁸⁷Rb | +7.27 ± 0.90 | 3.76 |
| Rb4 | ⁸⁷Rb | -5.95 ± 1.30 | 3.22 |
| Hg1 | ²⁰¹Hg | -189.3 ± 0.3 | 101.1 |
| Hg2 | ²⁰¹Hg | -515.0 ± 13.9 | 286.3 |

### RbAsS3, a competing phase

Within 0.02 Å its space group is P21, and its cell of 10 atoms has these vectors in Å, which fix x, y and z: a₁ = (4.6507, 0.0000, 0.0094); a₂ = (0.0000, 7.4769, 0.0000); a₃ = (-1.3011, 0.0000, 7.9008). Each atom's number in VASP's tables for this cell (a supercell has its own), its site and its fractional coordinates are:

(This output is printed above, under “NMR shieldings of K2Rb2AgHgAs6S18, polymorph F1”.)

(This table is printed above, under “NMR shieldings of K2Rb2AgHgAs6S18, polymorph F1”.)

The main run is in r²SCAN, on a 5×3×3 mesh of k-points. Its settings, its last cycles and its gradients are:

```
ENCUT = 600
LASPH = True
EDIFF = 2e-06
ISMEAR = 0
SIGMA = 0.03
METAGGA = R2SCAN
LEFG = True

       N       E                     dE             d eps       ncg     rms          rms(c)
DAV:   8    -0.116158373994E+03   -0.89759E-06   -0.11831E-04  2352   0.467E-02    0.134E-01
DAV:   9    -0.116158364746E+03    0.92481E-05   -0.18442E-05  1988   0.248E-02    0.162E-02
DAV:  10    -0.116158364331E+03    0.41484E-06   -0.70183E-06  1804   0.122E-02
   1 F= -.11615836E+03 E0= -.11615836E+03  d E =-.498195E-34

Electric field gradients (V/A^2)
---------------------------------------------------------------------
 ion       V_xx      V_yy      V_zz      V_xy      V_xz      V_yz
---------------------------------------------------------------------
   1      97.505    26.548  -124.053   122.240   103.276   -51.868
   2     -55.713    35.088    20.625    56.380    47.055   120.864
   3      89.223     4.888   -94.111  -157.524   -87.037   -71.123
   4      89.223     4.888   -94.111   157.524   -87.037    71.123
   5     -55.713    35.088    20.625   -56.380    47.055  -120.864
   6      97.505    26.548  -124.053  -122.240   103.276    51.868
   7      65.046  -145.784    80.737   148.906    19.704    -6.095
   8      65.046  -145.784    80.737  -148.906    19.704     6.095
   9       2.630     0.221    -2.851     5.803    -1.763     9.428
  10       2.630     0.221    -2.851    -5.803    -1.763    -9.428
```

For an error bar it is repeated in LAK, on a 5×3×3 mesh of k-points. Its settings, its last cycles and its gradients are:

```
ENCUT = 600
LASPH = True
EDIFF = 2e-06
ISMEAR = 0
SIGMA = 0.03
METAGGA = LAK
LEFG = True

       N       E                     dE             d eps       ncg     rms          rms(c)
DAV:  22     0.419534042226E+02    0.27072E-05   -0.23398E-06  1204   0.686E-03    0.102E-02
DAV:  23     0.419534063674E+02    0.21448E-05   -0.94617E-07  1008   0.495E-03    0.208E-03
DAV:  24     0.419534068827E+02    0.51527E-06   -0.26861E-07   876   0.269E-03
   1 F= 0.41953407E+02 E0= 0.41953407E+02  d E =-.166055E-27

Electric field gradients (V/A^2)
---------------------------------------------------------------------
 ion       V_xx      V_yy      V_zz      V_xy      V_xz      V_yz
---------------------------------------------------------------------
   1      97.802    26.363  -124.166   123.361   105.835   -51.364
   2     -54.510    35.248    19.262    55.269    47.230   119.477
   3      89.121     4.572   -93.693  -158.071   -87.887   -69.511
   4      89.121     4.572   -93.693   158.071   -87.887    69.511
   5     -54.510    35.248    19.262   -55.269    47.230  -119.477
   6      97.802    26.363  -124.166  -123.361   105.835    51.364
   7      72.251  -156.499    84.248   156.614    18.108   -10.856
   8      72.251  -156.499    84.248  -156.614    18.108    10.856
   9       2.093     0.489    -2.582     7.211    -0.947    10.307
  10       2.093     0.489    -2.582    -7.211    -0.947   -10.307
```

At As1, atom 7 of the table, the tensor's principal values are 78.06, 145.44 and -223.50 V/Å². As 1 V/Å² is 10²⁰ V/m², Vzz = -22.350×10²¹ V/m², and η = |7.806 − (14.544)|/22.350 = 0.30. Its coupling is C_Q = eQVzz/h = 0.02418 × (311) × (-22.350) = -168.071 MHz.

| Site | Atoms | Vzz (10²¹ V/m²) | η |
| --- | --- | --- | --- |
| S1 | 2 | -20.655 ± 0.192 | 0.92 ± <0.01 |
| S2 | 2 | +17.249 ± 0.204 | 0.09 ± <0.01 |
| S3 | 2 | -21.573 ± 0.043 | 0.97 ± 0.01 |
| As1 | 2 | -22.350 ± 1.355 | 0.30 ± 0.01 |
| Rb1 | 2 | -1.263 ± 0.086 | 0.58 ± 0.21 |

| Site | Nucleus | C_Q (MHz) | Lines with no applied or hyperfine field (MHz) |
| --- | --- | --- | --- |
| S1 | ³³S | +34.7 ± 0.3 | 19.6 |
| S2 | ³³S | -28.95 ± 0.34 | 14.49 |
| S3 | ³³S | +36.2 ± 0.1 | 20.7 |
| As1 | ⁷⁵As | -168.1 ± 10.2 | 85.3 |
| Rb1 | ⁸⁷Rb | -4.08 ± 0.28 | 2.15 |

### As2S3, a competing phase

Within 0.02 Å its space group is P21/c, and its cell of 20 atoms has these vectors in Å, which fix x, y and z: a₁ = (4.2690, 0.0000, 0.0020); a₂ = (0.0000, 9.6071, 0.0000); a₃ = (0.0960, 0.0000, 11.4618). Each atom's number in VASP's tables for this cell (a supercell has its own), its site and its fractional coordinates are:

```
  1 S1    0.06537 0.20533 0.87718
  2 S1    0.43463 0.70533 0.62282
  3 S1    0.93463 0.79467 0.12282
  4 S1    0.56537 0.29467 0.37718
  5 S2    0.51585 0.10196 0.65102
  6 S2    0.98415 0.60196 0.84898
  7 S2    0.48415 0.89804 0.34898
  8 S2    0.01585 0.39804 0.15102
  9 S3    0.51440 0.12187 0.09904
 10 S3    0.98560 0.62187 0.40096
 11 S3    0.48560 0.87813 0.90096
 12 S3    0.01439 0.37813 0.59904
 13 As1   0.86421 0.17882 0.51211
 14 As1   0.63579 0.67882 0.98789
 15 As1   0.13579 0.82118 0.48789
 16 As1   0.36421 0.32118 0.01211
 17 As2   0.36585 0.30739 0.73385
 18 As2   0.13415 0.80739 0.76615
 19 As2   0.63415 0.69261 0.26615
 20 As2   0.86585 0.19261 0.23385
```

(This table is printed above, under “NMR shieldings of K2Rb2AgHgAs6S18, polymorph F1”.)

The main run is in r²SCAN, on a 6×3×2 mesh of k-points. Its settings, its last cycles and its gradients are:

```
ENCUT = 600
LASPH = True
EDIFF = 4e-06
ISMEAR = 0
SIGMA = 0.03
METAGGA = R2SCAN
LEFG = True

       N       E                     dE             d eps       ncg     rms          rms(c)
DAV:   5    -0.217177174924E+03    0.54048E-04   -0.10384E-03  5400   0.113E-01    0.868E-02
DAV:   6    -0.217177167976E+03    0.69475E-05   -0.10082E-04  3928   0.422E-02    0.385E-02
DAV:   7    -0.217177164134E+03    0.38426E-05   -0.29044E-05  3504   0.196E-02
   1 F= -.21717716E+03 E0= -.21717716E+03  d E =-.132579E-15

Electric field gradients (V/A^2)
---------------------------------------------------------------------
 ion       V_xx      V_yy      V_zz      V_xy      V_xz      V_yz
---------------------------------------------------------------------
   1     -32.422   -91.502   123.924   108.970    -2.287    13.071
   2     -32.422   -91.502   123.924  -108.970    -2.287   -13.071
   3     -32.422   -91.502   123.924   108.970    -2.287    13.071
   4     -32.422   -91.502   123.924  -108.970    -2.287   -13.071
   5     -53.770    53.361     0.410   -18.402  -145.900    29.920
   6     -53.770    53.361     0.410    18.402  -145.900   -29.920
   7     -53.770    53.361     0.410   -18.402  -145.900    29.920
   8     -53.770    53.361     0.410    18.402  -145.900   -29.920
   9     -44.418    48.058    -3.640   -20.214   151.587   -33.830
  10     -44.418    48.058    -3.640    20.214   151.587    33.830
  11     -44.418    48.058    -3.640   -20.214   151.587   -33.830
  12     -44.418    48.058    -3.640    20.214   151.587    33.830
  13       3.270   -52.773    49.503   113.363    50.333   -76.079
  14       3.270   -52.773    49.503  -113.363    50.333    76.079
  15       3.270   -52.773    49.503   113.363    50.333   -76.079
  16       3.270   -52.773    49.503  -113.363    50.333    76.079
  17     -28.810   -22.158    50.968  -122.721   -58.951   -44.454
  18     -28.810   -22.158    50.968   122.721   -58.951    44.454
  19     -28.810   -22.158    50.968  -122.721   -58.951   -44.454
  20     -28.810   -22.158    50.968   122.721   -58.951    44.454
```

For an error bar it is repeated in LAK, on a 6×3×2 mesh of k-points. Its settings, its last cycles and its gradients are:

```
ENCUT = 600
LASPH = True
EDIFF = 4e-06
ISMEAR = 0
SIGMA = 0.03
METAGGA = LAK
LEFG = True

       N       E                     dE             d eps       ncg     rms          rms(c)
DAV:   7     0.759423878780E+02    0.95358E-04   -0.22892E-04  5020   0.701E-02    0.509E-02
DAV:   8     0.759423190320E+02   -0.68846E-04   -0.33149E-05  3720   0.330E-02    0.138E-02
DAV:   9     0.759423193165E+02    0.28454E-06   -0.59850E-06  2564   0.102E-02
   1 F= 0.75942319E+02 E0= 0.75942319E+02  d E =-.215622E-20

Electric field gradients (V/A^2)
---------------------------------------------------------------------
 ion       V_xx      V_yy      V_zz      V_xy      V_xz      V_yz
---------------------------------------------------------------------
   1     -34.507   -90.086   124.593   111.386    -2.319    13.063
   2     -34.507   -90.086   124.593  -111.386    -2.319   -13.063
   3     -34.507   -90.086   124.593   111.386    -2.319    13.063
   4     -34.507   -90.086   124.593  -111.386    -2.319   -13.063
   5     -53.841    53.266     0.575   -18.350  -148.038    30.243
   6     -53.841    53.266     0.575    18.350  -148.038   -30.243
   7     -53.841    53.266     0.575   -18.350  -148.038    30.243
   8     -53.841    53.266     0.575    18.350  -148.038   -30.243
   9     -44.201    48.185    -3.984   -19.594   154.305   -34.664
  10     -44.201    48.185    -3.984    19.594   154.305    34.664
  11     -44.201    48.185    -3.984   -19.594   154.305   -34.664
  12     -44.201    48.185    -3.984    19.594   154.305    34.664
  13       1.460   -55.411    53.951   123.874    55.935   -82.159
  14       1.460   -55.411    53.951  -123.874    55.935    82.159
  15       1.460   -55.411    53.951   123.874    55.935   -82.159
  16       1.460   -55.411    53.951  -123.874    55.935    82.159
  17     -31.745   -23.873    55.618  -133.029   -64.679   -49.931
  18     -31.745   -23.873    55.618   133.029   -64.679    49.931
  19     -31.745   -23.873    55.618  -133.029   -64.679   -49.931
  20     -31.745   -23.873    55.618   133.029   -64.679    49.931
```

At As1, atom 13 of the table, the tensor's principal values are 81.54, 96.38 and -177.92 V/Å². As 1 V/Å² is 10²⁰ V/m², Vzz = -17.792×10²¹ V/m², and η = |8.154 − (9.638)|/17.792 = 0.08. Its coupling is C_Q = eQVzz/h = 0.02418 × (311) × (-17.792) = -133.792 MHz.

| Site | Atoms | Vzz (10²¹ V/m²) | η |
| --- | --- | --- | --- |
| S1 | 4 | -17.533 ± 0.222 | 0.42 ± 0.01 |
| S2 | 4 | -17.518 ± 0.209 | 0.56 ± <0.01 |
| S3 | 4 | -17.721 ± 0.279 | 0.63 ± <0.01 |
| As1 | 4 | -17.792 ± 1.584 | 0.08 ± <0.01 |
| As2 | 4 | -17.232 ± 1.567 | 0.16 ± 0.01 |

| Site | Nucleus | C_Q (MHz) | Lines with no applied or hyperfine field (MHz) |
| --- | --- | --- | --- |
| S1 | ³³S | +29.42 ± 0.37 | 15.15 |
| S2 | ³³S | +29.40 ± 0.35 | 15.44 |
| S3 | ³³S | +29.74 ± 0.47 | 15.82 |
| As1 | ⁷⁵As | -133.8 ± 11.9 | 67.0 |
| As2 | ⁷⁵As | -129.6 ± 11.8 | 65.1 |

### K3AsS4, a competing phase

Within 0.02 Å its space group is Pnma, and its cell of 32 atoms has these vectors in Å, which fix x, y and z: a₁ = (-9.0357, 0.0000, 0.0000); a₂ = (0.0000, 0.0000, -9.2319); a₃ = (0.0000, -10.5232, 0.0000). Each atom's number in VASP's tables for this cell (a supercell has its own), its site and its fractional coordinates are:

(This output is printed above, under “NMR shieldings of K2Rb2AgHgAs6S18, polymorph F1”.)

(This table is printed above, under “NMR shieldings of K2Rb2AgHgAs6S18, polymorph F1”.)

The main run is in r²SCAN, on a 3×3×2 mesh of k-points. Its settings, its last cycles and its gradients are:

```
ENCUT = 600
LASPH = True
EDIFF = 6.4e-06
ISMEAR = 0
SIGMA = 0.03
METAGGA = R2SCAN
LEFG = True

       N       E                     dE             d eps       ncg     rms          rms(c)
DAV:   6    -0.322053984680E+03   -0.18563E-04   -0.35242E-04  4128   0.759E-02    0.350E-02
DAV:   7    -0.322053971445E+03    0.13234E-04   -0.54899E-05  3224   0.336E-02    0.213E-02
DAV:   8    -0.322053973506E+03   -0.20606E-05   -0.64452E-06  1888   0.136E-02
   1 F= -.32205397E+03 E0= -.32205397E+03  d E =-.162873E-22

Electric field gradients (V/A^2)
---------------------------------------------------------------------
 ion       V_xx      V_yy      V_zz      V_xy      V_xz      V_yz
---------------------------------------------------------------------
   1     -99.535  -107.339   206.875     0.000    34.725    -0.000
   2     -99.535  -107.339   206.875     0.000    34.725     0.000
   3     -99.535  -107.339   206.875     0.000   -34.725    -0.000
   4     -99.535  -107.339   206.875     0.000   -34.725     0.000
   5     -28.898   120.631   -91.732   131.755    40.784    60.277
   6     -28.898   120.631   -91.732  -131.755    40.784   -60.277
   7     -28.898   120.631   -91.732  -131.755   -40.784    60.277
   8     -28.898   120.631   -91.732   131.755   -40.784   -60.277
   9     136.993  -101.827   -35.166    -0.000  -125.942    -0.000
  10     136.993  -101.827   -35.166     0.000  -125.942    -0.000
  11     136.993  -101.827   -35.166    -0.000   125.942     0.000
  12     136.993  -101.827   -35.166    -0.000   125.942     0.000
  13     -28.898   120.631   -91.732  -131.755    40.784   -60.277
  14     -28.898   120.631   -91.732   131.755    40.784    60.277
  15     -28.898   120.631   -91.732   131.755   -40.784   -60.277
  16     -28.898   120.631   -91.732  -131.755   -40.784    60.277
  17      -3.832    -4.990     8.822     0.689    -9.030     8.618
  18      -3.832    -4.990     8.822    -0.689    -9.030    -8.618
  19      -3.832    -4.990     8.822    -0.689     9.030     8.618
  20      -3.832    -4.990     8.822     0.689     9.030    -8.618
  21      -3.832    -4.990     8.822    -0.689    -9.030    -8.618
  22      -3.832    -4.990     8.822     0.689    -9.030     8.618
  23      -3.832    -4.990     8.822     0.689     9.030    -8.618
  24      -3.832    -4.990     8.822    -0.689     9.030     8.618
  25     -10.350    12.104    -1.754    -0.000    -5.711    -0.000
  26     -10.350    12.104    -1.754    -0.000    -5.711     0.000
  27     -10.350    12.104    -1.754    -0.000     5.711     0.000
  28     -10.350    12.104    -1.754     0.000     5.711    -0.000
  29       8.073   -19.134    11.061    -0.000    -8.365     0.000
  30       8.073   -19.134    11.061    -0.000    -8.365     0.000
  31       8.073   -19.134    11.061    -0.000     8.365     0.000
  32       8.073   -19.134    11.061    -0.000     8.365     0.000
```

For an error bar it is repeated in LAK, on a 3×3×2 mesh of k-points. Its settings, its last cycles and its gradients are:

```
ENCUT = 600
LASPH = True
EDIFF = 6.4e-06
ISMEAR = 0
SIGMA = 0.03
METAGGA = LAK
LEFG = True

       N       E                     dE             d eps       ncg     rms          rms(c)
DAV:   7    -0.179838617003E+02   -0.10130E-03   -0.16451E-04  4096   0.592E-02    0.423E-02
DAV:   8    -0.179838474504E+02    0.14250E-04   -0.72984E-06  1984   0.151E-02    0.779E-03
DAV:   9    -0.179838436855E+02    0.37649E-05   -0.39556E-06  1792   0.151E-02
   1 F= -.17983844E+02 E0= -.17983844E+02  d E =-.707454E-25

Electric field gradients (V/A^2)
---------------------------------------------------------------------
 ion       V_xx      V_yy      V_zz      V_xy      V_xz      V_yz
---------------------------------------------------------------------
   1     -98.300  -106.305   204.605     0.000    34.302    -0.000
   2     -98.300  -106.305   204.605     0.000    34.302     0.000
   3     -98.300  -106.305   204.605    -0.000   -34.302    -0.000
   4     -98.300  -106.305   204.605     0.000   -34.302    -0.000
   5     -29.536   119.349   -89.813   129.676    41.052    59.273
   6     -29.536   119.349   -89.813  -129.676    41.052   -59.273
   7     -29.536   119.349   -89.813  -129.676   -41.052    59.273
   8     -29.536   119.349   -89.813   129.676   -41.052   -59.273
   9     135.308   -99.959   -35.349    -0.000  -124.466    -0.000
  10     135.308   -99.959   -35.349     0.000  -124.466    -0.000
  11     135.308   -99.959   -35.349    -0.000   124.466    -0.000
  12     135.308   -99.959   -35.349    -0.000   124.466    -0.000
  13     -29.536   119.349   -89.813  -129.676    41.052   -59.273
  14     -29.536   119.349   -89.813   129.676    41.052    59.273
  15     -29.536   119.349   -89.813   129.676   -41.052   -59.273
  16     -29.536   119.349   -89.813  -129.676   -41.052    59.273
  17      -4.020    -4.807     8.827     0.652    -8.940     8.377
  18      -4.020    -4.807     8.827    -0.652    -8.940    -8.377
  19      -4.020    -4.807     8.827    -0.652     8.940     8.377
  20      -4.020    -4.807     8.827     0.652     8.940    -8.377
  21      -4.020    -4.807     8.827    -0.652    -8.940    -8.377
  22      -4.020    -4.807     8.827     0.652    -8.940     8.377
  23      -4.020    -4.807     8.827     0.652     8.940    -8.377
  24      -4.020    -4.807     8.827    -0.652     8.940     8.377
  25      -9.813    11.471    -1.658    -0.000    -5.676    -0.000
  26      -9.813    11.471    -1.658    -0.000    -5.676     0.000
  27      -9.813    11.471    -1.658    -0.000     5.676    -0.000
  28      -9.813    11.471    -1.658    -0.000     5.676    -0.000
  29       8.663   -20.124    11.461    -0.000    -8.476    -0.000
  30       8.663   -20.124    11.461    -0.000    -8.476    -0.000
  31       8.663   -20.124    11.461    -0.000     8.476    -0.000
  32       8.663   -20.124    11.461    -0.000     8.476    -0.000
```

At As1, atom 29 of the table, the tensor's principal values are 1.07, 18.06 and -19.13 V/Å². As 1 V/Å² is 10²⁰ V/m², Vzz = -1.913×10²¹ V/m², and η = |0.107 − (1.806)|/1.913 = 0.89. Its coupling is C_Q = eQVzz/h = 0.02418 × (311) × (-1.913) = -14.389 MHz.

| Site | Atoms | Vzz (10²¹ V/m²) | η |
| --- | --- | --- | --- |
| S1 | 4 | +21.076 ± 0.232 | 0.02 ± <0.01 |
| S2 | 8 | +21.457 ± 0.300 | 0.05 ± 0.01 |
| S3 | 4 | +20.346 ± 0.258 | 0.00 ± <0.01 |
| K1 | 8 | +1.617 ± 0.019 | 0.54 ± 0.01 |
| K2 | 4 | -1.320 ± 0.048 | 0.83 ± 0.03 |
| As1 | 4 | -1.913 ± 0.099 | 0.89 ± 0.03 |

| Site | Nucleus | C_Q (MHz) | Lines with no applied or hyperfine field (MHz) |
| --- | --- | --- | --- |
| S1 | ³³S | -35.4 ± 0.4 | 17.7 |
| S2 | ³³S | -36.0 ± 0.5 | 18.0 |
| S3 | ³³S | -34.1 ± 0.4 | 17.1 |
| K1 | ³⁹K | +2.36 ± 0.03 | 1.23 |
| K2 | ³⁹K | -1.92 ± 0.07 | 1.07 |
| As1 | ⁷⁵As | -14.39 ± 0.74 | 8.09 |

### S, a competing phase

Within 0.02 Å its space group is Fddd, and its cell of 32 atoms has these vectors in Å, which fix x, y and z: a₁ = (5.1716, 6.3602, 0.0000); a₂ = (-5.1716, 6.3602, 0.0000); a₃ = (5.1716, 0.0000, 12.1853). Each atom's number in VASP's tables for this cell (a supercell has its own), its site and its fractional coordinates are:

(This output is printed above, under “NMR shieldings of K2Rb2AgHgAs6S18, polymorph F1”.)

(This table is printed above, under “NMR shieldings of K2Rb2AgHgAs6S18, polymorph F1”.)

The main run is in r²SCAN, on a 3×3×2 mesh of k-points. Its settings, its last cycles and its gradients are:

```
ENCUT = 600
LASPH = True
EDIFF = 6.4e-06
ISMEAR = 0
SIGMA = 0.03
METAGGA = R2SCAN
LEFG = True

       N       E                     dE             d eps       ncg     rms          rms(c)
DAV:   6    -0.255790461010E+03   -0.35152E-05   -0.12972E-04  2432   0.307E-02    0.379E-02
DAV:   7    -0.255790477887E+03   -0.16878E-04   -0.32876E-05  2192   0.162E-02    0.147E-02
DAV:   8    -0.255790475436E+03    0.24517E-05   -0.40973E-06  1400   0.644E-03
   1 F= -.25579048E+03 E0= -.25579048E+03  d E =-.112541E-13

Electric field gradients (V/A^2)
---------------------------------------------------------------------
 ion       V_xx      V_yy      V_zz      V_xy      V_xz      V_yz
---------------------------------------------------------------------
   1     -48.732   108.693   -59.961   108.687  -182.093     7.825
   2     -48.732   108.694   -59.962  -108.687   182.094     7.825
   3     -48.732   108.693   -59.962  -108.687  -182.093    -7.825
   4     -48.732   108.694   -59.962   108.687   182.094    -7.825
   5     -48.732   108.693   -59.962   108.687  -182.093     7.825
   6     -48.732   108.694   -59.962  -108.687   182.094     7.825
   7     -48.732   108.693   -59.961  -108.687  -182.093    -7.825
   8     -48.732   108.694   -59.962   108.687   182.094    -7.825
   9      59.381  -211.996   152.616    34.313   -17.397  -127.330
  10      59.380  -211.996   152.615   -34.313    17.399  -127.330
  11      59.381  -211.996   152.616   -34.313   -17.398   127.330
  12      59.380  -211.996   152.616    34.313    17.399   127.330
  13      59.380  -211.996   152.616    34.313   -17.398  -127.330
  14      59.380  -211.996   152.616   -34.313    17.399  -127.330
  15      59.380  -211.996   152.616   -34.313   -17.397   127.330
  16      59.380  -211.996   152.615    34.313    17.399   127.330
  17    -213.179    63.725   149.454   -28.983   120.525    49.541
  18    -213.179    63.725   149.455    28.983  -120.523    49.540
  19    -213.179    63.725   149.454    28.983   120.525   -49.541
  20    -213.179    63.725   149.455   -28.983  -120.523   -49.541
  21    -213.179    63.725   149.454   -28.983   120.525    49.541
  22    -213.179    63.725   149.455    28.983  -120.523    49.541
  23    -213.179    63.725   149.454    28.983   120.525   -49.541
  24    -213.179    63.725   149.455   -28.983  -120.523   -49.541
  25      51.653     3.308   -54.960   135.517   -49.767   172.400
  26      51.652     3.308   -54.960  -135.517    49.768   172.401
  27      51.653     3.307   -54.960  -135.517   -49.767  -172.400
  28      51.653     3.308   -54.960   135.517    49.768  -172.401
  29      51.653     3.307   -54.960   135.517   -49.766   172.400
  30      51.653     3.308   -54.960  -135.517    49.768   172.400
  31      51.653     3.308   -54.960  -135.517   -49.767  -172.400
  32      51.652     3.308   -54.960   135.517    49.768  -172.400
```

For an error bar it is repeated in LAK, on a 3×3×2 mesh of k-points. Its settings, its last cycles and its gradients are:

```
ENCUT = 600
LASPH = True
EDIFF = 6.4e-06
ISMEAR = 0
SIGMA = 0.03
METAGGA = LAK
LEFG = True

       N       E                     dE             d eps       ncg     rms          rms(c)
DAV:   7    -0.671256189581E+02   -0.59815E-04   -0.18391E-04  2328   0.405E-02    0.250E-02
DAV:   8    -0.671256124824E+02    0.64757E-05   -0.14990E-05  1648   0.122E-02    0.721E-03
DAV:   9    -0.671256161951E+02   -0.37127E-05   -0.93748E-06  1336   0.975E-03
   1 F= -.67125616E+02 E0= -.67125616E+02  d E =-.209234E-11

Electric field gradients (V/A^2)
---------------------------------------------------------------------
 ion       V_xx      V_yy      V_zz      V_xy      V_xz      V_yz
---------------------------------------------------------------------
   1     -47.587   110.585   -62.999   110.142  -184.435     5.441
   2     -47.587   110.586   -62.999  -110.142   184.435     5.441
   3     -47.587   110.586   -62.999  -110.142  -184.434    -5.441
   4     -47.587   110.586   -62.999   110.142   184.435    -5.441
   5     -47.587   110.586   -62.999   110.142  -184.435     5.441
   6     -47.587   110.586   -62.999  -110.142   184.435     5.441
   7     -47.587   110.585   -62.999  -110.142  -184.435    -5.441
   8     -47.587   110.586   -62.999   110.142   184.435    -5.441
   9      59.076  -214.564   155.488    32.988   -19.354  -129.877
  10      59.075  -214.563   155.488   -32.988    19.356  -129.877
  11      59.076  -214.564   155.488   -32.988   -19.354   129.877
  12      59.075  -214.563   155.488    32.988    19.356   129.877
  13      59.076  -214.564   155.488    32.988   -19.355  -129.877
  14      59.075  -214.563   155.488   -32.988    19.356  -129.877
  15      59.076  -214.563   155.488   -32.988   -19.354   129.877
  16      59.075  -214.563   155.488    32.988    19.356   129.877
  17    -214.485    61.972   152.513   -30.518   122.973    51.893
  18    -214.485    61.972   152.514    30.519  -122.972    51.893
  19    -214.485    61.972   152.513    30.518   122.973   -51.894
  20    -214.485    61.972   152.514   -30.519  -122.971   -51.893
  21    -214.485    61.972   152.513   -30.519   122.973    51.893
  22    -214.485    61.972   152.514    30.519  -122.971    51.893
  23    -214.485    61.972   152.513    30.519   122.973   -51.893
  24    -214.485    61.972   152.514   -30.519  -122.972   -51.893
  25      52.048     5.149   -57.198   138.073   -48.546   175.103
  26      52.048     5.150   -57.198  -138.073    48.547   175.103
  27      52.049     5.149   -57.198  -138.073   -48.546  -175.103
  28      52.048     5.150   -57.198   138.073    48.547  -175.103
  29      52.049     5.149   -57.198   138.073   -48.546   175.103
  30      52.048     5.149   -57.198  -138.073    48.547   175.103
  31      52.048     5.149   -57.198  -138.073   -48.546  -175.103
  32      52.048     5.150   -57.198   138.073    48.547  -175.103
```

At S1, atom 1 of the table, the tensor's principal values are 56.92, 198.46 and -255.38 V/Å². As 1 V/Å² is 10²⁰ V/m², Vzz = -25.538×10²¹ V/m², and η = |5.692 − (19.846)|/25.538 = 0.55. Its coupling is C_Q = eQVzz/h = 0.02418 × (-69.4) × (-25.538) = 42.856 MHz.

| Site | Atoms | Vzz (10²¹ V/m²) | η |
| --- | --- | --- | --- |
| S1 | 8 | -25.538 ± 0.267 | 0.55 ± 0.02 |
| S2 | 8 | -25.448 ± 0.320 | 0.56 ± 0.01 |
| S3 | 8 | -25.519 ± 0.289 | 0.55 ± 0.02 |
| S4 | 8 | -25.435 ± 0.309 | 0.55 ± 0.02 |

| Site | Nucleus | C_Q (MHz) | Lines with no applied or hyperfine field (MHz) |
| --- | --- | --- | --- |
| S1 | ³³S | +42.9 ± 0.4 | 22.5 |
| S2 | ³³S | +42.7 ± 0.5 | 22.4 |
| S3 | ³³S | +42.8 ± 0.5 | 22.5 |
| S4 | ³³S | +42.7 ± 0.5 | 22.4 |

### HgS, a competing phase

Within 0.02 Å its space group is P3221, and its cell of 6 atoms has these vectors in Å, which fix x, y and z: a₁ = (4.1740, 0.0000, 0.0000); a₂ = (-2.0870, 3.6148, 0.0000); a₃ = (0.0000, 0.0000, 9.5605). Each atom's number in VASP's tables for this cell (a supercell has its own), its site and its fractional coordinates are:

```
  1 S1    0.00000 0.48840 0.83333
  2 S1    0.48840 0.00000 0.16667
  3 S1    0.51160 0.51160 0.50000
  4 Hg1   0.00000 0.72849 0.33333
  5 Hg1   0.72849 0.00000 0.66667
  6 Hg1   0.27151 0.27151 0.00000
```

| Site | Atoms in the cell | Neighbours (within 1.2 times either atom's nearest, as they are or scaled by covalent radii, with no atom but hydrogen between; a cation among anions lists only those) |
| --- | --- | --- |
| S1 | 3 | 2 Hg at 2.38 Å |
| Hg1 | 3 | 2 S at 2.38 Å |

The main run is in r²SCAN, on a 6×6×3 mesh of k-points. Its settings, its last cycles and its gradients are:

```
ENCUT = 600
LASPH = True
EDIFF = 1.2e-06
ISMEAR = 0
SIGMA = 0.03
METAGGA = R2SCAN
LEFG = True

       N       E                     dE             d eps       ncg     rms          rms(c)
DAV:   7    -0.173264531938E+03    0.46570E-06   -0.12476E-05  1988   0.208E-02    0.879E-03
DAV:   8    -0.173264534659E+03   -0.27212E-05   -0.61049E-07  1088   0.898E-03    0.633E-03
DAV:   9    -0.173264533920E+03    0.73961E-06   -0.44264E-07  1082   0.885E-03
   1 F= -.17326453E+03 E0= -.17326453E+03  d E =-.154270E-17

Electric field gradients (V/A^2)
---------------------------------------------------------------------
 ion       V_xx      V_yy      V_zz      V_xy      V_xz      V_yz
---------------------------------------------------------------------
   1     -39.817     9.784    30.033   -42.957    88.730    51.228
   2      34.586   -64.619    30.033    -0.001    -0.000  -102.456
   3     -39.817     9.784    30.033    42.956   -88.730    51.228
   4     -78.098   220.626  -142.528  -258.706   439.217   253.582
   5     369.991  -227.463  -142.528    -0.002    -0.000  -507.164
   6     -78.098   220.627  -142.530   258.703  -439.217   253.582
```

For an error bar it is repeated in LAK, on a 6×6×3 mesh of k-points. Its settings, its last cycles and its gradients are:

```
ENCUT = 600
LASPH = True
EDIFF = 1.2e-06
ISMEAR = 0
SIGMA = 0.03
METAGGA = LAK
LEFG = True

       N       E                     dE             d eps       ncg     rms          rms(c)
DAV:   7     0.167113491966E+03   -0.43949E-05   -0.47294E-05  2132   0.438E-02    0.343E-02
DAV:   8     0.167113489234E+03   -0.27329E-05   -0.25618E-06  1472   0.137E-02    0.205E-02
DAV:   9     0.167113489060E+03   -0.17352E-06   -0.44112E-06  1504   0.135E-02
   1 F= 0.16711349E+03 E0= 0.16711349E+03  d E =-.227456E-42

Electric field gradients (V/A^2)
---------------------------------------------------------------------
 ion       V_xx      V_yy      V_zz      V_xy      V_xz      V_yz
---------------------------------------------------------------------
   1     -39.996     9.774    30.222   -43.103    90.003    51.963
   2      34.660   -64.882    30.222    -0.000    -0.000  -103.927
   3     -39.996     9.775    30.222    43.103   -90.003    51.963
   4     -78.972   226.334  -147.362  -264.406   454.627   262.479
   5     378.990  -231.628  -147.362    -0.002    -0.000  -524.958
   6     -78.971   226.335  -147.364   264.404  -454.627   262.479
```

At Hg1, atom 4 of the table, the tensor's principal values are 323.94, 369.99 and -693.93 V/Å². As 1 V/Å² is 10²⁰ V/m², Vzz = -69.393×10²¹ V/m², and η = |32.394 − (36.999)|/69.393 = 0.07. Its coupling is C_Q = eQVzz/h = 0.02418 × (387) × (-69.393) = -649.357 MHz.

| Site | Atoms | Vzz (10²¹ V/m²) | η |
| --- | --- | --- | --- |
| S1 | 3 | -13.015 ± 0.147 | 0.47 ± <0.01 |
| Hg1 | 3 | -69.393 ± 2.221 | 0.07 ± 0.01 |

| Site | Nucleus | C_Q (MHz) | Lines with no applied or hyperfine field (MHz) |
| --- | --- | --- | --- |
| S1 | ³³S | +21.84 ± 0.25 | 11.31 |
| Hg1 | ²⁰¹Hg | -649.4 ± 20.8 | 324.9 |

### Pictures

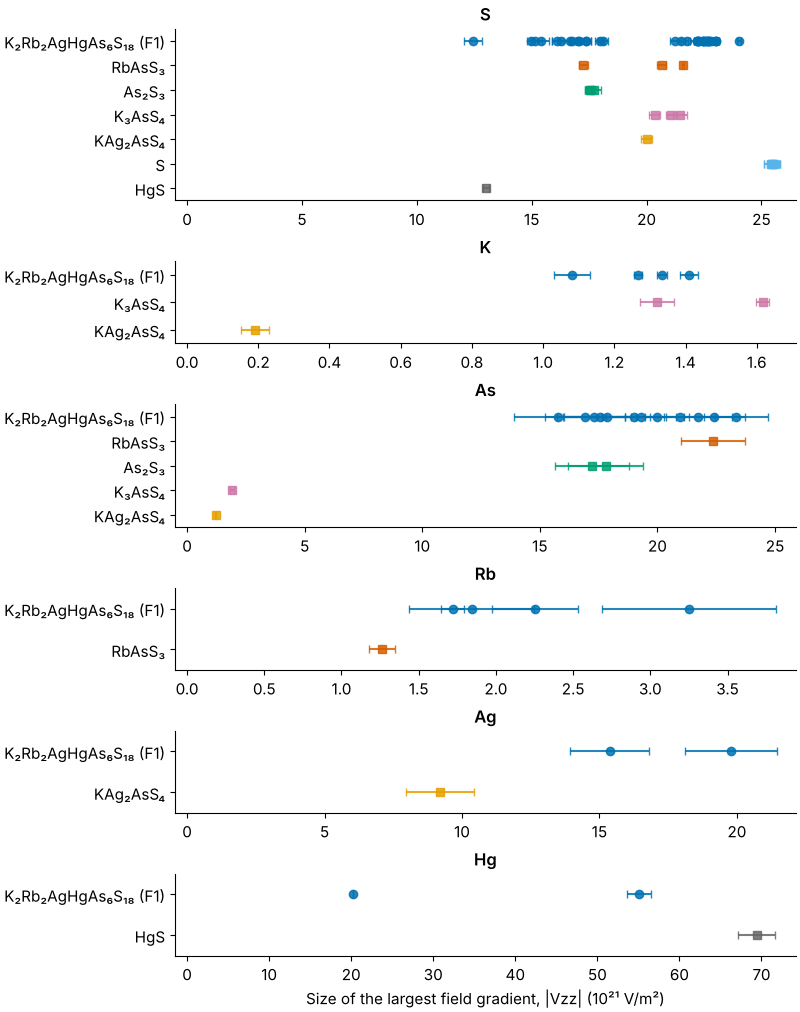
The size of the largest principal field gradient, |Vzz|, at each site of K2Rb2AgHgAs6S18 (F1), as circles, and of its competing phases, as squares, in VASP's r²SCAN. A bar is the change to LAK. Each element has its own scale.

### Wall times

Each is the whole time from the start to the converged result. Like runs can differ several times over from one machine to another.

```
VASP, r²SCAN, field gradients, K2Rb2AgHgAs6S18 (F1-1), 60 atoms, 600 eV, 4×2×2 k-points: 91.2 min on 16 virtual CPU cores (Intel(R) Xeon(R) Processor)
VASP, LAK, field gradients, K2Rb2AgHgAs6S18 (F1-1), 60 atoms, 600 eV, 4×2×2 k-points: 80.6 min on 16 virtual CPU cores (AMD EPYC)
VASP, r²SCAN, field gradients, RbAsS3, 10 atoms, 600 eV, 5×3×3 k-points: 1.1 min on 16 virtual CPU cores (AMD EPYC)
VASP, LAK, field gradients, RbAsS3, 10 atoms, 600 eV, 5×3×3 k-points: 1.8 min on 16 virtual CPU cores (AMD EPYC)
VASP, r²SCAN, field gradients, As2S3, 20 atoms, 600 eV, 6×3×2 k-points: 2.9 min on 16 virtual CPU cores (AMD EPYC)
VASP, LAK, field gradients, As2S3, 20 atoms, 600 eV, 6×3×2 k-points: 3.2 min on 16 virtual CPU cores (AMD EPYC)
VASP, r²SCAN, field gradients, K3AsS4, 32 atoms, 600 eV, 3×3×2 k-points: 5.9 min on 16 virtual CPU cores (AMD EPYC)
VASP, LAK, field gradients, K3AsS4, 32 atoms, 600 eV, 3×3×2 k-points: 5.7 min on 16 virtual CPU cores (AMD EPYC)
VASP, r²SCAN, field gradients, S, 32 atoms, 600 eV, 3×3×2 k-points: 3.2 min on 16 virtual CPU cores (AMD EPYC)
VASP, LAK, field gradients, S, 32 atoms, 600 eV, 3×3×2 k-points: 3.7 min on 16 virtual CPU cores (AMD EPYC)
VASP, r²SCAN, field gradients, HgS, 6 atoms, 600 eV, 6×6×3 k-points: 0.47 min on 16 virtual CPU cores (AMD EPYC)
VASP, LAK, field gradients, HgS, 6 atoms, 600 eV, 6×6×3 k-points: 0.82 min on 16 virtual CPU cores (Intel(R) Xeon(R) Processor @ 2.80GHz)
```

Further known sources of error: the PAW files or their frozen cores.

## Valence photoemission of K2Rb2AgHgAs6S18, polymorph F1

An X-ray ejects a valence electron from close to a nucleus, where its orbital is much as in the free atom. So the spectrum is the density of filled states, with each element's s, p, d and f parts weighted by that atomic shell's cross-section: I(E) = Σ (σ/s) × D(E), with s the share that is explained below. The weights fall at different rates as the photons harden, so two photon energies tell the orbitals apart.

The states are from r²SCAN, at a cutoff of 500 eV, on the structure that r²SCAN+rVV10 relaxed, and are repeated in LAK, a meta-GGA of another design, for an error bar. Their energies are Kohn–Sham levels, which put localised bands at too small a binding energy. Spin–orbit splitting, satellites, lifetimes and the angle of emission are left out. Spectra are broadened to 0.6 eV at half height.

A cross-section is for a whole electron, while D(E) counts only the part of each state that lies inside the atoms' spheres. So each cross-section is divided by the share of the free atom's orbital that lies inside the same sphere. That is rough where the share is small, as for a cation's empty outer shells.

Nothing bound by more than 34 eV is shown.

Ordering of polymorph F1: F1-1, P1, 60 atoms, standing for orderings with 80% of the polymorph's weight at 300 K.

They made up the lowest mixture of competing phases at 0 K in the learned potential of the structure search. DFT may favour another mixture, so a sample that split could hold other phases, with other spectra.

The cross-sections are calculated for free atoms in their ground configurations, in the Hartree–Fock–Slater model, without relativity. For each electron of a shell l they are σ = (4π²αω/3)[l R(l − 1)² + (l + 1) R(l + 1)²]/(2l + 1), with R the radial dipole integral to the continuum. Each orbital is given the cross-section of the element's outermost shell of that kind. Where the filled s or p shell beneath is in the valence too, states within 6 eV of that deep band's peak are given the deep shell's cross-section instead. A d or f part with no such shell in the valence is mostly the neighbours' tails, and gets no weight.

| Shell | Level in the free atom (eV) | Barns per electron at 1.5 keV | Barns per electron at 6 keV | Radius set for the sphere (Å) | Share inside it |
| --- | --- | --- | --- | --- | --- |
| S 3s | -20.8 | 975 | 33.4 | 1.1 | 0.783 |
| S 3p | -10.3 | 255 | 2.46 | 1.1 | 0.62 |
| K 4s | -4.2 | 92.7 | 3.65 | 1.45 | 0.0918 |
| K 3s | -40.2 | 1890 | 75.2 | 1.45 | 0.992 |
| K 4p | -2.7 | 19.1 | 0.226 | 1.45 | 0.0236 |
| K 3p | -23.6 | 799 | 9.34 | 1.45 | 0.975 |
| As 4s | -17.4 | 904 | 52.7 | 1.19 | 0.734 |
| As 4p | -7.9 | 534 | 13.2 | 1.19 | 0.496 |
| Rb 5s | -4.0 | 94.8 | 5.84 | 1.45 | 0.0643 |
| Rb 4s | -35.6 | 1690 | 105 | 1.45 | 0.981 |
| Rb 5p | -2.5 | 39.7 | 1.16 | 1.45 | 0.0171 |
| Rb 4p | -20.1 | 1380 | 40.5 | 1.45 | 0.94 |
| Ag 5s | -6.4 | 271 | 18.3 | 1.45 | 0.375 |
| Ag 4d | -12.7 | 2100 | 24.3 | 1.45 | 0.969 |
| Hg 6s | -7.7 | 355 | 27.6 | 1.32 | 0.361 |
| Hg 5d | -17.3 | 2990 | 113 | 1.32 | 0.955 |
| K 3d | -1.8 | 2.96 | 0.00784 | 1.45 | 0.185 |
| Ag 5p | -3.3 | 85 | 3.48 | 1.45 | 0.101 |
| Hg 6p | -3.6 | 130 | 9.32 | 1.32 | 0.107 |

### K2Rb2AgHgAs6S18, polymorph F1, ordering F1-1

In r²SCAN, on a 4×2×2 mesh, the highest filled level is at 2.2791 eV. The settings and the last cycles are below, and then, as a sample of VASP's projections, those of the highest filled band at the first k-point. The atoms are 36 S, 4 K, 12 As, 4 Rb, 2 Ag, 2 Hg, in that order.

```
ENCUT = 500
ISMEAR = 0
SIGMA = 0.03
METAGGA = R2SCAN
LORBIT = 1
RWIGS = 1.1 1.45 1.19 1.45 1.45 1.32

       N       E                     dE             d eps       ncg     rms          rms(c)
DAV:  15    -0.726921447672E+03    0.29952E-03   -0.60590E-04  9192   0.194E-01    0.155E-01
DAV:  16    -0.726921501126E+03   -0.53454E-04   -0.39901E-04  7032   0.523E-02
   1 F= -.72692150E+03 E0= -.72692150E+03  d E =-.211776E-24

band   273 # energy    2.24919709 # occ.  2.00000000
ion      s     py     pz     px    dxy    dyz    dz2    dxz  x2-y2  fy3x2   fxyz   fyz2    fz3   fxz2   fzx2    fx3    tot
    1  0.000  0.000  0.000  0.000  0.000  0.000  0.000  0.000  0.000  0.000  0.000  0.000  0.000  0.000  0.000  0.000  0.001
    2  0.000  0.036  0.005  0.000  0.000  0.000  0.000  0.000  0.000  0.000  0.000  0.000  0.000  0.000  0.000  0.000  0.041
    3  0.000  0.000  0.000  0.000  0.000  0.000  0.000  0.000  0.000  0.000  0.000  0.000  0.000  0.000  0.000  0.000  0.000
    4  0.000  0.003  0.000  0.000  0.000  0.000  0.000  0.000  0.000  0.000  0.000  0.000  0.000  0.000  0.000  0.000  0.003
    5  0.002  0.036  0.006  0.034  0.000  0.000  0.000  0.000  0.000  0.000  0.000  0.000  0.000  0.000  0.000  0.000  0.077
    6  0.000  0.005  0.000  0.004  0.000  0.000  0.000  0.000  0.000  0.000  0.000  0.000  0.000  0.000  0.000  0.000  0.009
    7  0.000  0.001  0.002  0.003  0.000  0.000  0.000  0.000  0.000  0.000  0.000  0.000  0.000  0.000  0.000  0.000  0.006
    8  0.001  0.011  0.004  0.000  0.000  0.000  0.000  0.000  0.000  0.000  0.000  0.000  0.000  0.000  0.000  0.000  0.017
    9  0.000  0.009  0.001  0.001  0.000  0.000  0.000  0.000  0.000  0.000  0.000  0.000  0.000  0.000  0.000  0.000  0.011
   10  0.000  0.003  0.002  0.002  0.000  0.000  0.000  0.000  0.000  0.000  0.000  0.000  0.000  0.000  0.000  0.000  0.008
   11  0.000  0.000  0.000  0.000  0.000  0.000  0.000  0.000  0.000  0.000  0.000  0.000  0.000  0.000  0.000  0.000  0.000
   12  0.000  0.016  0.004  0.000  0.000  0.000  0.000  0.000  0.000  0.000  0.000  0.000  0.000  0.000  0.000  0.000  0.021
   13  0.001  0.000  0.000  0.000  0.000  0.000  0.000  0.000  0.000  0.000  0.000  0.000  0.000  0.000  0.000  0.000  0.001
   14  0.000  0.000  0.000  0.000  0.000  0.000  0.000  0.000  0.000  0.000  0.000  0.000  0.000  0.000  0.000  0.000  0.000
   15  0.000  0.001  0.000  0.000  0.000  0.000  0.000  0.000  0.000  0.000  0.000  0.000  0.000  0.000  0.000  0.000  0.001
   16  0.000  0.000  0.000  0.000  0.000  0.000  0.000  0.000  0.000  0.000  0.000  0.000  0.000  0.000  0.000  0.000  0.000
   17  0.000  0.003  0.002  0.000  0.000  0.000  0.000  0.000  0.000  0.000  0.000  0.000  0.000  0.000  0.000  0.000  0.005
   18  0.000  0.006  0.001  0.003  0.000  0.000  0.000  0.000  0.000  0.000  0.000  0.000  0.000  0.000  0.000  0.000  0.011
   19  0.000  0.017  0.007  0.002  0.000  0.000  0.000  0.000  0.000  0.000  0.000  0.000  0.000  0.000  0.000  0.000  0.027
   20  0.000  0.014  0.007  0.001  0.000  0.000  0.000  0.000  0.000  0.000  0.000  0.000  0.000  0.000  0.000  0.000  0.023
   21  0.000  0.000  0.000  0.000  0.000  0.000  0.000  0.000  0.000  0.000  0.000  0.000  0.000  0.000  0.000  0.000  0.000
   22  0.000  0.012  0.000  0.000  0.000  0.000  0.000  0.000  0.000  0.000  0.000  0.000  0.000  0.000  0.000  0.000  0.013
   23  0.000  0.001  0.000  0.000  0.000  0.000  0.000  0.000  0.000  0.000  0.000  0.000  0.000  0.000  0.000  0.000  0.001
   24  0.000  0.000  0.008  0.005  0.000  0.000  0.000  0.000  0.000  0.000  0.000  0.000  0.000  0.000  0.000  0.000  0.013
   25  0.000  0.000  0.000  0.000  0.000  0.000  0.000  0.000  0.000  0.000  0.000  0.000  0.000  0.000  0.000  0.000  0.000
   26  0.000  0.003  0.000  0.001  0.000  0.000  0.000  0.000  0.000  0.000  0.000  0.000  0.000  0.000  0.000  0.000  0.004
   27  0.000  0.002  0.000  0.000  0.000  0.000  0.000  0.000  0.000  0.000  0.000  0.000  0.000  0.000  0.000  0.000  0.003
   28  0.000  0.000  0.000  0.000  0.000  0.000  0.000  0.000  0.000  0.000  0.000  0.000  0.000  0.000  0.000  0.000  0.000
   29  0.001  0.030  0.002  0.000  0.000  0.000  0.000  0.000  0.000  0.000  0.000  0.000  0.000  0.000  0.000  0.000  0.034
   30  0.000  0.000  0.001  0.001  0.000  0.000  0.000  0.000  0.000  0.000  0.000  0.000  0.000  0.000  0.000  0.000  0.001
   31  0.000  0.007  0.000  0.002  0.000  0.000  0.000  0.000  0.000  0.000  0.000  0.000  0.000  0.000  0.000  0.000  0.009
   32  0.000  0.007  0.000  0.013  0.000  0.000  0.000  0.000  0.000  0.000  0.000  0.000  0.000  0.000  0.000  0.000  0.020
   33  0.000  0.001  0.000  0.000  0.000  0.000  0.000  0.000  0.000  0.000  0.000  0.000  0.000  0.000  0.000  0.000  0.001
   34  0.000  0.018  0.000  0.018  0.000  0.000  0.000  0.000  0.000  0.000  0.000  0.000  0.000  0.000  0.000  0.000  0.037
   35  0.000  0.003  0.000  0.003  0.000  0.000  0.000  0.000  0.000  0.000  0.000  0.000  0.000  0.000  0.000  0.000  0.007
   36  0.000  0.017  0.003  0.024  0.000  0.000  0.000  0.000  0.000  0.000  0.000  0.000  0.000  0.000  0.000  0.000  0.045
   37  0.000  0.000  0.000  0.000  0.000  0.000  0.000  0.000  0.000  0.000  0.000  0.000  0.000  0.000  0.000  0.000  0.000
   38  0.000  0.000  0.000  0.000  0.000  0.000  0.000  0.000  0.000  0.000  0.000  0.000  0.000  0.000  0.000  0.000  0.001
   39  0.000  0.000  0.000  0.000  0.000  0.000  0.000  0.000  0.000  0.000  0.000  0.000  0.000  0.000  0.000  0.000  0.001
   40  0.000  0.000  0.000  0.000  0.000  0.000  0.000  0.000  0.000  0.000  0.000  0.000  0.000  0.000  0.000  0.000  0.001
   41  0.002  0.000  0.000  0.000  0.000  0.000  0.001  0.000  0.000  0.000  0.000  0.000  0.000  0.000  0.000  0.000  0.005
   42  0.001  0.001  0.002  0.000  0.000  0.000  0.001  0.000  0.000  0.000  0.000  0.000  0.000  0.000  0.000  0.000  0.006
   43  0.005  0.005  0.002  0.000  0.001  0.000  0.001  0.000  0.000  0.000  0.000  0.000  0.000  0.000  0.000  0.000  0.015
   44  0.000  0.000  0.001  0.000  0.000  0.000  0.000  0.000  0.000  0.000  0.000  0.000  0.000  0.000  0.000  0.000  0.001
   45  0.000  0.000  0.000  0.000  0.000  0.000  0.000  0.000  0.000  0.000  0.000  0.000  0.000  0.000  0.000  0.000  0.000
   46  0.002  0.002  0.000  0.001  0.000  0.000  0.000  0.000  0.000  0.000  0.000  0.000  0.000  0.000  0.000  0.000  0.006
   47  0.003  0.008  0.006  0.000  0.000  0.000  0.000  0.000  0.000  0.000  0.000  0.000  0.000  0.000  0.000  0.000  0.017
   48  0.000  0.000  0.001  0.000  0.000  0.000  0.000  0.000  0.000  0.000  0.000  0.000  0.000  0.000  0.000  0.000  0.001
   49  0.000  0.000  0.000  0.000  0.000  0.000  0.000  0.000  0.000  0.000  0.000  0.000  0.000  0.000  0.000  0.000  0.001
   50  0.001  0.000  0.000  0.000  0.000  0.000  0.000  0.000  0.000  0.000  0.000  0.000  0.000  0.000  0.000  0.000  0.002
   51  0.003  0.001  0.006  0.000  0.000  0.000  0.000  0.000  0.000  0.000  0.000  0.000  0.000  0.000  0.000  0.000  0.010
   52  0.000  0.000  0.000  0.000  0.000  0.000  0.000  0.000  0.000  0.000  0.000  0.000  0.000  0.000  0.000  0.000  0.001
   53  0.000  0.000  0.000  0.000  0.000  0.000  0.000  0.000  0.000  0.000  0.000  0.000  0.000  0.000  0.000  0.000  0.001
   54  0.000  0.000  0.000  0.000  0.000  0.000  0.000  0.000  0.000  0.000  0.000  0.000  0.000  0.000  0.000  0.000  0.000
   55  0.000  0.000  0.000  0.000  0.000  0.000  0.000  0.000  0.000  0.000  0.000  0.000  0.000  0.000  0.000  0.000  0.000
   56  0.000  0.000  0.000  0.000  0.000  0.000  0.000  0.000  0.000  0.000  0.000  0.000  0.000  0.000  0.000  0.000  0.000
   57  0.000  0.000  0.000  0.000  0.001  0.000  0.000  0.004  0.001  0.000  0.000  0.000  0.000  0.000  0.000  0.000  0.007
   58  0.001  0.004  0.001  0.000  0.042  0.027  0.001  0.007  0.002  0.000  0.000  0.000  0.000  0.000  0.000  0.000  0.086
   59  0.000  0.000  0.000  0.000  0.000  0.000  0.000  0.000  0.000  0.000  0.000  0.000  0.000  0.000  0.000  0.000  0.001
   60  0.000  0.001  0.000  0.000  0.000  0.000  0.000  0.000  0.000  0.000  0.000  0.000  0.000  0.000  0.000  0.000  0.002
tot    0.026  0.288  0.075  0.120  0.047  0.030  0.006  0.013  0.006  0.001  0.000  0.001  0.000  0.000  0.000  0.000  0.615
```

In LAK, on a 4×2×2 mesh, the highest filled level is at 2.3151 eV. The settings and the last cycles are below, and then, as a sample of VASP's projections, those of the highest filled band at the first k-point. The atoms are 36 S, 4 K, 12 As, 4 Rb, 2 Ag, 2 Hg, in that order.

```
ENCUT = 500
ISMEAR = 0
SIGMA = 0.03
METAGGA = LAK
LORBIT = 1
RWIGS = 1.1 1.45 1.19 1.45 1.45 1.32

       N       E                     dE             d eps       ncg     rms          rms(c)
DAV:  10     0.298099620102E+03   -0.63006E-04   -0.80521E-04  9536   0.960E-02    0.478E-02
DAV:  11     0.298099625593E+03    0.54911E-05   -0.49709E-05  4968   0.383E-02
   1 F= 0.29809963E+03 E0= 0.29809963E+03  d E =-.171384E-30

band   273 # energy    2.29214821 # occ.  2.00000000
ion      s     py     pz     px    dxy    dyz    dz2    dxz  x2-y2  fy3x2   fxyz   fyz2    fz3   fxz2   fzx2    fx3    tot
    1  0.000  0.000  0.000  0.000  0.000  0.000  0.000  0.000  0.000  0.000  0.000  0.000  0.000  0.000  0.000  0.000  0.001
    2  0.000  0.052  0.009  0.000  0.000  0.000  0.000  0.000  0.000  0.000  0.000  0.000  0.000  0.000  0.000  0.000  0.061
    3  0.000  0.000  0.000  0.000  0.000  0.000  0.000  0.000  0.000  0.000  0.000  0.000  0.000  0.000  0.000  0.000  0.001
    4  0.000  0.003  0.000  0.000  0.000  0.000  0.000  0.000  0.000  0.000  0.000  0.000  0.000  0.000  0.000  0.000  0.003
    5  0.002  0.031  0.004  0.041  0.000  0.000  0.000  0.000  0.000  0.000  0.000  0.000  0.000  0.000  0.000  0.000  0.079
    6  0.000  0.003  0.000  0.003  0.000  0.000  0.000  0.000  0.000  0.000  0.000  0.000  0.000  0.000  0.000  0.000  0.006
    7  0.000  0.001  0.003  0.002  0.000  0.000  0.000  0.000  0.000  0.000  0.000  0.000  0.000  0.000  0.000  0.000  0.006
    8  0.001  0.008  0.004  0.000  0.000  0.000  0.000  0.000  0.000  0.000  0.000  0.000  0.000  0.000  0.000  0.000  0.014
    9  0.001  0.011  0.001  0.001  0.000  0.000  0.000  0.000  0.000  0.000  0.000  0.000  0.000  0.000  0.000  0.000  0.014
   10  0.000  0.002  0.001  0.001  0.000  0.000  0.000  0.000  0.000  0.000  0.000  0.000  0.000  0.000  0.000  0.000  0.005
   11  0.000  0.000  0.000  0.000  0.000  0.000  0.000  0.000  0.000  0.000  0.000  0.000  0.000  0.000  0.000  0.000  0.000
   12  0.000  0.012  0.003  0.000  0.000  0.000  0.000  0.000  0.000  0.000  0.000  0.000  0.000  0.000  0.000  0.000  0.016
   13  0.000  0.000  0.000  0.000  0.000  0.000  0.000  0.000  0.000  0.000  0.000  0.000  0.000  0.000  0.000  0.000  0.001
   14  0.000  0.000  0.000  0.000  0.000  0.000  0.000  0.000  0.000  0.000  0.000  0.000  0.000  0.000  0.000  0.000  0.000
   15  0.000  0.001  0.000  0.000  0.000  0.000  0.000  0.000  0.000  0.000  0.000  0.000  0.000  0.000  0.000  0.000  0.001
   16  0.000  0.000  0.000  0.000  0.000  0.000  0.000  0.000  0.000  0.000  0.000  0.000  0.000  0.000  0.000  0.000  0.000
   17  0.000  0.003  0.002  0.000  0.000  0.000  0.000  0.000  0.000  0.000  0.000  0.000  0.000  0.000  0.000  0.000  0.005
   18  0.000  0.005  0.001  0.003  0.000  0.000  0.000  0.000  0.000  0.000  0.000  0.000  0.000  0.000  0.000  0.000  0.009
   19  0.000  0.012  0.005  0.002  0.000  0.000  0.000  0.000  0.000  0.000  0.000  0.000  0.000  0.000  0.000  0.000  0.019
   20  0.000  0.011  0.005  0.001  0.000  0.000  0.000  0.000  0.000  0.000  0.000  0.000  0.000  0.000  0.000  0.000  0.017
   21  0.000  0.000  0.000  0.000  0.000  0.000  0.000  0.000  0.000  0.000  0.000  0.000  0.000  0.000  0.000  0.000  0.000
   22  0.000  0.010  0.000  0.000  0.000  0.000  0.000  0.000  0.000  0.000  0.000  0.000  0.000  0.000  0.000  0.000  0.010
   23  0.000  0.000  0.000  0.000  0.000  0.000  0.000  0.000  0.000  0.000  0.000  0.000  0.000  0.000  0.000  0.000  0.001
   24  0.000  0.000  0.007  0.006  0.000  0.000  0.000  0.000  0.000  0.000  0.000  0.000  0.000  0.000  0.000  0.000  0.013
   25  0.000  0.000  0.000  0.000  0.000  0.000  0.000  0.000  0.000  0.000  0.000  0.000  0.000  0.000  0.000  0.000  0.000
   26  0.000  0.003  0.000  0.000  0.000  0.000  0.000  0.000  0.000  0.000  0.000  0.000  0.000  0.000  0.000  0.000  0.004
   27  0.000  0.002  0.000  0.000  0.000  0.000  0.000  0.000  0.000  0.000  0.000  0.000  0.000  0.000  0.000  0.000  0.003
   28  0.000  0.000  0.000  0.000  0.000  0.000  0.000  0.000  0.000  0.000  0.000  0.000  0.000  0.000  0.000  0.000  0.000
   29  0.001  0.036  0.004  0.001  0.000  0.000  0.000  0.000  0.000  0.000  0.000  0.000  0.000  0.000  0.000  0.000  0.042
   30  0.000  0.000  0.000  0.001  0.000  0.000  0.000  0.000  0.000  0.000  0.000  0.000  0.000  0.000  0.000  0.000  0.001
   31  0.000  0.007  0.000  0.001  0.000  0.000  0.000  0.000  0.000  0.000  0.000  0.000  0.000  0.000  0.000  0.000  0.008
   32  0.000  0.007  0.000  0.009  0.000  0.000  0.000  0.000  0.000  0.000  0.000  0.000  0.000  0.000  0.000  0.000  0.017
   33  0.000  0.001  0.000  0.000  0.000  0.000  0.000  0.000  0.000  0.000  0.000  0.000  0.000  0.000  0.000  0.000  0.001
   34  0.000  0.015  0.000  0.014  0.000  0.000  0.000  0.000  0.000  0.000  0.000  0.000  0.000  0.000  0.000  0.000  0.031
   35  0.000  0.004  0.001  0.003  0.000  0.000  0.000  0.000  0.000  0.000  0.000  0.000  0.000  0.000  0.000  0.000  0.008
   36  0.000  0.016  0.002  0.019  0.000  0.000  0.000  0.000  0.000  0.000  0.000  0.000  0.000  0.000  0.000  0.000  0.038
   37  0.000  0.000  0.000  0.000  0.000  0.000  0.000  0.000  0.000  0.000  0.000  0.000  0.000  0.000  0.000  0.000  0.000
   38  0.000  0.000  0.000  0.000  0.000  0.000  0.000  0.000  0.000  0.000  0.000  0.000  0.000  0.000  0.000  0.000  0.001
   39  0.000  0.000  0.000  0.000  0.000  0.000  0.000  0.000  0.000  0.000  0.000  0.000  0.000  0.000  0.000  0.000  0.001
   40  0.000  0.000  0.000  0.000  0.000  0.000  0.000  0.000  0.000  0.000  0.000  0.000  0.000  0.000  0.000  0.000  0.001
   41  0.004  0.000  0.001  0.000  0.000  0.001  0.001  0.000  0.000  0.000  0.000  0.000  0.000  0.000  0.000  0.000  0.007
   42  0.001  0.001  0.001  0.000  0.000  0.000  0.000  0.000  0.000  0.000  0.000  0.000  0.000  0.000  0.000  0.000  0.004
   43  0.004  0.005  0.001  0.000  0.001  0.000  0.001  0.000  0.000  0.000  0.000  0.000  0.000  0.000  0.000  0.000  0.013
   44  0.000  0.000  0.001  0.000  0.000  0.000  0.000  0.000  0.000  0.000  0.000  0.000  0.000  0.000  0.000  0.000  0.001
   45  0.000  0.000  0.000  0.000  0.000  0.000  0.000  0.000  0.000  0.000  0.000  0.000  0.000  0.000  0.000  0.000  0.000
   46  0.001  0.002  0.000  0.001  0.000  0.000  0.000  0.000  0.000  0.000  0.000  0.000  0.000  0.000  0.000  0.000  0.005
   47  0.002  0.007  0.005  0.000  0.000  0.000  0.000  0.000  0.000  0.000  0.000  0.000  0.000  0.000  0.000  0.000  0.014
   48  0.000  0.000  0.000  0.000  0.000  0.000  0.000  0.000  0.000  0.000  0.000  0.000  0.000  0.000  0.000  0.000  0.001
   49  0.000  0.000  0.000  0.000  0.000  0.000  0.000  0.000  0.000  0.000  0.000  0.000  0.000  0.000  0.000  0.000  0.001
   50  0.001  0.000  0.000  0.000  0.000  0.000  0.000  0.000  0.000  0.000  0.000  0.000  0.000  0.000  0.000  0.000  0.002
   51  0.002  0.001  0.006  0.000  0.000  0.000  0.000  0.000  0.000  0.000  0.000  0.000  0.000  0.000  0.000  0.000  0.010
   52  0.000  0.000  0.000  0.000  0.000  0.000  0.000  0.000  0.000  0.000  0.000  0.000  0.000  0.000  0.000  0.000  0.001
   53  0.000  0.000  0.000  0.000  0.000  0.000  0.000  0.000  0.000  0.000  0.000  0.000  0.000  0.000  0.000  0.000  0.001
   54  0.000  0.000  0.000  0.000  0.000  0.000  0.000  0.000  0.000  0.000  0.000  0.000  0.000  0.000  0.000  0.000  0.000
   55  0.000  0.000  0.000  0.000  0.000  0.000  0.000  0.000  0.000  0.000  0.000  0.000  0.000  0.000  0.000  0.000  0.000
   56  0.000  0.000  0.000  0.000  0.000  0.000  0.000  0.000  0.000  0.000  0.000  0.000  0.000  0.000  0.000  0.000  0.000
   57  0.000  0.000  0.000  0.000  0.001  0.000  0.000  0.003  0.001  0.000  0.000  0.000  0.000  0.000  0.000  0.000  0.005
   58  0.001  0.006  0.002  0.000  0.054  0.038  0.001  0.009  0.006  0.000  0.000  0.000  0.000  0.000  0.000  0.000  0.118
   59  0.000  0.000  0.000  0.000  0.000  0.000  0.000  0.000  0.000  0.000  0.000  0.000  0.000  0.000  0.000  0.000  0.001
   60  0.000  0.001  0.000  0.000  0.000  0.000  0.000  0.000  0.000  0.000  0.000  0.000  0.000  0.000  0.000  0.000  0.002
tot    0.025  0.281  0.070  0.113  0.058  0.041  0.007  0.014  0.009  0.001  0.000  0.001  0.000  0.000  0.000  0.000  0.622
```

The filled states of r²SCAN, per eV and atom, summed from VASP's projections with a Gaussian of standard deviation 0.15 eV, and the two spectra in barns per eV and atom, are below. Rows with next to no filled states are left out.

| Binding energy (eV) | S s | S p | S d | K s | K p | As s | As p | As d | Rb s | Rb p | Ag s | Ag d | Hg s | Hg d | At 1.5 keV | At 6 keV |
| --- | --- | --- | --- | --- | --- | --- | --- | --- | --- | --- | --- | --- | --- | --- | --- | --- |
| -0.4 | 0.000 | 0.001 | 0.000 | 0.000 | 0.000 | 0.000 | 0.000 | 0.000 | 0.000 | 0.000 | 0.000 | 0.000 | 0.000 | 0.000 | 9.89 | 0.16 |
| -0.2 | 0.000 | 0.015 | 0.000 | 0.000 | 0.000 | 0.001 | 0.001 | 0.000 | 0.000 | 0.000 | 0.000 | 0.003 | 0.000 | 0.000 | 36.3 | 0.593 |
| 0.0 | 0.001 | 0.076 | 0.001 | 0.000 | 0.000 | 0.003 | 0.007 | 0.001 | 0.000 | 0.000 | 0.000 | 0.016 | 0.000 | 0.001 | 85.7 | 1.43 |
| 0.2 | 0.002 | 0.160 | 0.002 | 0.000 | 0.000 | 0.005 | 0.017 | 0.002 | 0.000 | 0.000 | 0.001 | 0.021 | 0.000 | 0.002 | 146 | 2.5 |
| 0.4 | 0.002 | 0.263 | 0.003 | 0.000 | 0.001 | 0.007 | 0.027 | 0.003 | 0.000 | 0.001 | 0.001 | 0.018 | 0.001 | 0.004 | 204 | 3.53 |
| 0.6 | 0.003 | 0.362 | 0.004 | 0.000 | 0.001 | 0.008 | 0.034 | 0.004 | 0.000 | 0.001 | 0.001 | 0.018 | 0.001 | 0.006 | 245 | 4.25 |
| 0.8 | 0.003 | 0.388 | 0.004 | 0.000 | 0.001 | 0.007 | 0.031 | 0.004 | 0.000 | 0.001 | 0.001 | 0.017 | 0.001 | 0.006 | 262 | 4.52 |
| 1.0 | 0.004 | 0.377 | 0.004 | 0.000 | 0.001 | 0.006 | 0.028 | 0.004 | 0.000 | 0.001 | 0.002 | 0.016 | 0.001 | 0.006 | 259 | 4.49 |
| 1.2 | 0.004 | 0.330 | 0.004 | 0.000 | 0.001 | 0.006 | 0.026 | 0.003 | 0.000 | 0.001 | 0.004 | 0.018 | 0.001 | 0.006 | 250 | 4.44 |
| 1.4 | 0.006 | 0.278 | 0.004 | 0.000 | 0.001 | 0.006 | 0.024 | 0.003 | 0.000 | 0.001 | 0.005 | 0.024 | 0.001 | 0.006 | 249 | 4.54 |
| 1.6 | 0.007 | 0.287 | 0.004 | 0.000 | 0.001 | 0.006 | 0.027 | 0.003 | 0.000 | 0.001 | 0.006 | 0.030 | 0.001 | 0.006 | 259 | 4.81 |
| 1.8 | 0.008 | 0.287 | 0.004 | 0.000 | 0.001 | 0.008 | 0.032 | 0.003 | 0.000 | 0.001 | 0.005 | 0.032 | 0.001 | 0.007 | 270 | 5.11 |
| 2.0 | 0.008 | 0.272 | 0.004 | 0.000 | 0.001 | 0.010 | 0.037 | 0.003 | 0.000 | 0.001 | 0.004 | 0.035 | 0.001 | 0.006 | 277 | 5.3 |
| 2.2 | 0.007 | 0.237 | 0.003 | 0.000 | 0.001 | 0.012 | 0.042 | 0.003 | 0.000 | 0.001 | 0.003 | 0.037 | 0.001 | 0.005 | 284 | 5.42 |
| 2.4 | 0.007 | 0.194 | 0.003 | 0.000 | 0.001 | 0.011 | 0.046 | 0.003 | 0.000 | 0.001 | 0.002 | 0.052 | 0.002 | 0.005 | 308 | 5.69 |
| 2.6 | 0.007 | 0.172 | 0.003 | 0.000 | 0.001 | 0.009 | 0.050 | 0.002 | 0.000 | 0.001 | 0.002 | 0.085 | 0.003 | 0.005 | 354 | 6.14 |
| 2.8 | 0.007 | 0.149 | 0.003 | 0.000 | 0.001 | 0.008 | 0.050 | 0.002 | 0.000 | 0.001 | 0.001 | 0.123 | 0.002 | 0.004 | 399 | 6.51 |
| 3.0 | 0.008 | 0.144 | 0.003 | 0.000 | 0.001 | 0.006 | 0.050 | 0.002 | 0.000 | 0.001 | 0.001 | 0.131 | 0.002 | 0.004 | 426 | 6.63 |
| 3.2 | 0.009 | 0.131 | 0.003 | 0.000 | 0.000 | 0.004 | 0.041 | 0.002 | 0.000 | 0.001 | 0.001 | 0.139 | 0.001 | 0.003 | 443 | 6.63 |
| 3.4 | 0.010 | 0.134 | 0.002 | 0.000 | 0.000 | 0.003 | 0.034 | 0.002 | 0.000 | 0.000 | 0.001 | 0.167 | 0.002 | 0.003 | 451 | 6.64 |
| 3.6 | 0.011 | 0.150 | 0.002 | 0.000 | 0.000 | 0.003 | 0.034 | 0.002 | 0.000 | 0.001 | 0.001 | 0.142 | 0.003 | 0.004 | 435 | 6.51 |
| 3.8 | 0.012 | 0.167 | 0.003 | 0.000 | 0.000 | 0.003 | 0.036 | 0.002 | 0.000 | 0.001 | 0.001 | 0.118 | 0.003 | 0.004 | 399 | 6.25 |
| 4.0 | 0.013 | 0.184 | 0.003 | 0.000 | 0.000 | 0.003 | 0.043 | 0.002 | 0.000 | 0.001 | 0.001 | 0.087 | 0.004 | 0.005 | 358 | 6.04 |
| 4.2 | 0.014 | 0.207 | 0.004 | 0.000 | 0.000 | 0.004 | 0.054 | 0.002 | 0.000 | 0.001 | 0.001 | 0.056 | 0.005 | 0.008 | 317 | 5.84 |
| 4.4 | 0.013 | 0.201 | 0.004 | 0.000 | 0.000 | 0.005 | 0.054 | 0.002 | 0.000 | 0.001 | 0.001 | 0.034 | 0.005 | 0.008 | 278 | 5.56 |
| 4.6 | 0.014 | 0.188 | 0.004 | 0.000 | 0.000 | 0.005 | 0.049 | 0.002 | 0.000 | 0.001 | 0.001 | 0.022 | 0.006 | 0.007 | 253 | 5.38 |
| 4.8 | 0.018 | 0.204 | 0.004 | 0.000 | 0.001 | 0.007 | 0.049 | 0.002 | 0.000 | 0.001 | 0.001 | 0.019 | 0.006 | 0.008 | 248 | 5.52 |
| 5.0 | 0.021 | 0.231 | 0.004 | 0.000 | 0.001 | 0.009 | 0.051 | 0.002 | 0.000 | 0.001 | 0.001 | 0.015 | 0.007 | 0.010 | 251 | 5.73 |
| 5.2 | 0.019 | 0.231 | 0.004 | 0.000 | 0.001 | 0.008 | 0.050 | 0.002 | 0.000 | 0.001 | 0.001 | 0.013 | 0.007 | 0.011 | 241 | 5.54 |
| 5.4 | 0.011 | 0.193 | 0.004 | 0.000 | 0.000 | 0.005 | 0.044 | 0.002 | 0.000 | 0.001 | 0.001 | 0.013 | 0.007 | 0.010 | 211 | 4.77 |
| 5.6 | 0.006 | 0.173 | 0.005 | 0.000 | 0.000 | 0.002 | 0.040 | 0.002 | 0.000 | 0.001 | 0.001 | 0.009 | 0.004 | 0.007 | 171 | 3.75 |
| 5.8 | 0.004 | 0.138 | 0.004 | 0.000 | 0.000 | 0.001 | 0.031 | 0.002 | 0.000 | 0.001 | 0.001 | 0.006 | 0.001 | 0.005 | 145 | 3.48 |
| 6.0 | 0.001 | 0.050 | 0.002 | 0.000 | 0.000 | 0.000 | 0.011 | 0.001 | 0.000 | 0.000 | 0.001 | 0.003 | 0.000 | 0.008 | 214 | 6.93 |
| 6.2 | 0.001 | 0.008 | 0.000 | 0.000 | 0.000 | 0.000 | 0.002 | 0.000 | 0.000 | 0.000 | 0.000 | 0.000 | 0.000 | 0.100 | 478 | 17.6 |
| 6.4 | 0.003 | 0.012 | 0.001 | 0.000 | 0.000 | 0.002 | 0.003 | 0.000 | 0.000 | 0.000 | 0.000 | 0.000 | 0.000 | 0.330 | 835 | 31.3 |
| 6.6 | 0.005 | 0.019 | 0.001 | 0.000 | 0.000 | 0.002 | 0.004 | 0.000 | 0.000 | 0.000 | 0.000 | 0.000 | 0.001 | 0.377 | 991 | 37.2 |
| 6.8 | 0.005 | 0.020 | 0.001 | 0.000 | 0.000 | 0.003 | 0.004 | 0.000 | 0.000 | 0.000 | 0.000 | 0.000 | 0.001 | 0.289 | 832 | 31.2 |
| 7.0 | 0.005 | 0.013 | 0.001 | 0.000 | 0.000 | 0.002 | 0.002 | 0.000 | 0.000 | 0.000 | 0.000 | 0.000 | 0.000 | 0.142 | 506 | 19 |
| 7.2 | 0.002 | 0.004 | 0.000 | 0.000 | 0.000 | 0.001 | 0.001 | 0.000 | 0.000 | 0.000 | 0.000 | 0.000 | 0.000 | 0.033 | 217 | 8.12 |
| 7.4 | 0.000 | 0.000 | 0.000 | 0.000 | 0.000 | 0.000 | 0.000 | 0.000 | 0.000 | 0.000 | 0.000 | 0.000 | 0.000 | 0.002 | 61.7 | 2.3 |
| 8.2 | 0.005 | 0.001 | 0.000 | 0.000 | 0.000 | 0.005 | 0.000 | 0.000 | 0.000 | 0.000 | 0.000 | 0.000 | 0.000 | 0.000 | 46.8 | 2.03 |
| 8.4 | 0.041 | 0.009 | 0.000 | 0.000 | 0.000 | 0.037 | 0.001 | 0.000 | 0.000 | 0.001 | 0.000 | 0.000 | 0.000 | 0.001 | 117 | 5.08 |
| 8.6 | 0.087 | 0.020 | 0.001 | 0.000 | 0.001 | 0.078 | 0.001 | 0.000 | 0.000 | 0.002 | 0.000 | 0.001 | 0.000 | 0.003 | 188 | 8.13 |
| 8.8 | 0.093 | 0.022 | 0.001 | 0.000 | 0.001 | 0.084 | 0.002 | 0.000 | 0.000 | 0.003 | 0.000 | 0.001 | 0.000 | 0.005 | 205 | 8.9 |
| 9.0 | 0.057 | 0.014 | 0.001 | 0.000 | 0.000 | 0.054 | 0.001 | 0.000 | 0.000 | 0.002 | 0.000 | 0.000 | 0.000 | 0.004 | 169 | 7.35 |
| 9.2 | 0.028 | 0.009 | 0.001 | 0.000 | 0.000 | 0.032 | 0.001 | 0.000 | 0.000 | 0.001 | 0.000 | 0.000 | 0.000 | 0.003 | 138 | 6.03 |
| 9.4 | 0.043 | 0.017 | 0.001 | 0.000 | 0.000 | 0.053 | 0.001 | 0.000 | 0.000 | 0.002 | 0.000 | 0.001 | 0.001 | 0.003 | 151 | 6.65 |
| 9.6 | 0.062 | 0.025 | 0.002 | 0.000 | 0.000 | 0.077 | 0.002 | 0.000 | 0.000 | 0.004 | 0.000 | 0.001 | 0.000 | 0.002 | 184 | 8.08 |
| 9.8 | 0.072 | 0.029 | 0.003 | 0.000 | 0.001 | 0.090 | 0.002 | 0.000 | 0.000 | 0.007 | 0.000 | 0.001 | 0.001 | 0.003 | 184 | 8.03 |
| 10.0 | 0.037 | 0.015 | 0.001 | 0.000 | 0.000 | 0.046 | 0.001 | 0.000 | 0.000 | 0.004 | 0.000 | 0.001 | 0.000 | 0.002 | 152 | 6.24 |
| 10.2 | 0.005 | 0.002 | 0.000 | 0.000 | 0.000 | 0.006 | 0.000 | 0.000 | 0.000 | 0.014 | 0.000 | 0.000 | 0.000 | 0.000 | 206 | 6.84 |
| 10.4 | 0.006 | 0.001 | 0.000 | 0.000 | 0.000 | 0.002 | 0.000 | 0.000 | 0.000 | 0.210 | 0.000 | 0.000 | 0.000 | 0.000 | 461 | 13.9 |
| 10.6 | 0.017 | 0.003 | 0.000 | 0.000 | 0.000 | 0.006 | 0.001 | 0.000 | 0.000 | 0.733 | 0.000 | 0.000 | 0.000 | 0.000 | 736 | 21.9 |
| 10.8 | 0.012 | 0.002 | 0.000 | 0.000 | 0.000 | 0.005 | 0.001 | 0.000 | 0.000 | 0.596 | 0.000 | 0.000 | 0.000 | 0.000 | 692 | 20.6 |
| 11.0 | 0.021 | 0.001 | 0.000 | 0.000 | 0.000 | 0.001 | 0.001 | 0.000 | 0.000 | 0.110 | 0.000 | 0.000 | 0.000 | 0.000 | 425 | 12.9 |
| 11.2 | 0.125 | 0.006 | 0.001 | 0.000 | 0.001 | 0.001 | 0.006 | 0.001 | 0.000 | 0.010 | 0.000 | 0.000 | 0.000 | 0.000 | 293 | 9.43 |
| 11.4 | 0.273 | 0.013 | 0.001 | 0.000 | 0.002 | 0.003 | 0.013 | 0.002 | 0.000 | 0.012 | 0.000 | 0.000 | 0.000 | 0.000 | 327 | 10.9 |
| 11.6 | 0.286 | 0.012 | 0.001 | 0.000 | 0.003 | 0.005 | 0.013 | 0.003 | 0.000 | 0.010 | 0.000 | 0.001 | 0.000 | 0.001 | 352 | 11.9 |
| 11.8 | 0.227 | 0.008 | 0.001 | 0.000 | 0.004 | 0.010 | 0.010 | 0.002 | 0.000 | 0.006 | 0.000 | 0.001 | 0.000 | 0.001 | 301 | 10.2 |
| 12.0 | 0.130 | 0.005 | 0.001 | 0.000 | 0.003 | 0.008 | 0.005 | 0.001 | 0.000 | 0.003 | 0.000 | 0.001 | 0.000 | 0.001 | 209 | 7.14 |
| 12.2 | 0.059 | 0.002 | 0.000 | 0.000 | 0.006 | 0.003 | 0.002 | 0.001 | 0.000 | 0.001 | 0.000 | 0.000 | 0.001 | 0.002 | 136 | 4.63 |
| 12.4 | 0.072 | 0.001 | 0.000 | 0.000 | 0.008 | 0.002 | 0.003 | 0.001 | 0.000 | 0.000 | 0.000 | 0.000 | 0.001 | 0.002 | 106 | 3.49 |
| 12.6 | 0.057 | 0.001 | 0.000 | 0.000 | 0.006 | 0.001 | 0.002 | 0.000 | 0.000 | 0.001 | 0.000 | 0.000 | 0.000 | 0.001 | 107 | 3.01 |
| 12.8 | 0.019 | 0.001 | 0.000 | 0.000 | 0.061 | 0.002 | 0.001 | 0.000 | 0.000 | 0.000 | 0.000 | 0.000 | 0.000 | 0.000 | 172 | 3.59 |
| 13.0 | 0.034 | 0.003 | 0.000 | 0.000 | 0.287 | 0.011 | 0.002 | 0.000 | 0.000 | 0.000 | 0.000 | 0.000 | 0.000 | 0.000 | 339 | 6.33 |
| 13.2 | 0.094 | 0.008 | 0.001 | 0.000 | 0.590 | 0.028 | 0.005 | 0.001 | 0.000 | 0.000 | 0.000 | 0.000 | 0.000 | 0.001 | 520 | 9.95 |
| 13.4 | 0.129 | 0.011 | 0.001 | 0.000 | 0.586 | 0.034 | 0.007 | 0.001 | 0.000 | 0.001 | 0.000 | 0.001 | 0.000 | 0.001 | 545 | 11.2 |
| 13.6 | 0.120 | 0.009 | 0.001 | 0.000 | 0.212 | 0.029 | 0.006 | 0.001 | 0.000 | 0.001 | 0.000 | 0.001 | 0.000 | 0.001 | 397 | 9.27 |
| 13.8 | 0.067 | 0.005 | 0.001 | 0.000 | 0.044 | 0.017 | 0.003 | 0.000 | 0.000 | 0.000 | 0.000 | 0.000 | 0.000 | 0.001 | 233 | 6.61 |
| 14.0 | 0.053 | 0.004 | 0.000 | 0.000 | 0.011 | 0.021 | 0.002 | 0.000 | 0.000 | 0.000 | 0.000 | 0.000 | 0.000 | 0.000 | 174 | 6.28 |
| 14.2 | 0.095 | 0.009 | 0.001 | 0.000 | 0.008 | 0.059 | 0.004 | 0.000 | 0.000 | 0.000 | 0.000 | 0.000 | 0.000 | 0.001 | 208 | 8.42 |
| 14.4 | 0.146 | 0.014 | 0.002 | 0.000 | 0.009 | 0.094 | 0.006 | 0.000 | 0.000 | 0.000 | 0.000 | 0.000 | 0.001 | 0.001 | 231 | 9.62 |
| 14.6 | 0.086 | 0.008 | 0.001 | 0.000 | 0.004 | 0.056 | 0.004 | 0.000 | 0.000 | 0.000 | 0.000 | 0.000 | 0.000 | 0.000 | 173 | 7.23 |
| 14.8 | 0.014 | 0.001 | 0.000 | 0.000 | 0.001 | 0.009 | 0.001 | 0.000 | 0.000 | 0.000 | 0.000 | 0.000 | 0.000 | 0.000 | 86.6 | 3.56 |
| 15.0 | 0.007 | 0.001 | 0.000 | 0.000 | 0.000 | 0.000 | 0.000 | 0.000 | 0.000 | 0.000 | 0.000 | 0.000 | 0.000 | 0.000 | 60.9 | 2.22 |
| 15.2 | 0.069 | 0.005 | 0.001 | 0.000 | 0.000 | 0.000 | 0.001 | 0.000 | 0.000 | 0.000 | 0.000 | 0.000 | 0.000 | 0.000 | 112 | 3.79 |
| 15.4 | 0.179 | 0.014 | 0.002 | 0.000 | 0.000 | 0.001 | 0.003 | 0.001 | 0.000 | 0.000 | 0.000 | 0.000 | 0.000 | 0.000 | 184 | 6.19 |
| 15.6 | 0.189 | 0.015 | 0.002 | 0.000 | 0.000 | 0.002 | 0.003 | 0.001 | 0.000 | 0.000 | 0.000 | 0.000 | 0.000 | 0.000 | 210 | 7.12 |
| 15.8 | 0.132 | 0.010 | 0.002 | 0.000 | 0.000 | 0.006 | 0.002 | 0.000 | 0.000 | 0.000 | 0.000 | 0.000 | 0.000 | 0.000 | 190 | 6.58 |
| 16.0 | 0.088 | 0.007 | 0.001 | 0.000 | 0.000 | 0.012 | 0.001 | 0.000 | 0.000 | 0.000 | 0.000 | 0.000 | 0.000 | 0.000 | 180 | 6.48 |
| 16.2 | 0.158 | 0.012 | 0.002 | 0.000 | 0.000 | 0.028 | 0.002 | 0.000 | 0.000 | 0.000 | 0.000 | 0.000 | 0.000 | 0.000 | 195 | 7.15 |
| 16.4 | 0.147 | 0.011 | 0.001 | 0.000 | 0.000 | 0.026 | 0.002 | 0.000 | 0.000 | 0.000 | 0.000 | 0.000 | 0.000 | 0.000 | 175 | 6.48 |
| 16.6 | 0.061 | 0.005 | 0.001 | 0.000 | 0.000 | 0.010 | 0.001 | 0.000 | 0.000 | 0.000 | 0.000 | 0.000 | 0.000 | 0.000 | 107 | 3.95 |
| 16.8 | 0.008 | 0.001 | 0.000 | 0.000 | 0.000 | 0.001 | 0.000 | 0.000 | 0.000 | 0.000 | 0.000 | 0.000 | 0.000 | 0.000 | 41 | 1.52 |
| 26.6 | 0.000 | 0.000 | 0.000 | 0.000 | 0.000 | 0.000 | 0.000 | 0.000 | 0.002 | 0.000 | 0.000 | 0.000 | 0.000 | 0.000 | 44.9 | 2.79 |
| 26.8 | 0.000 | 0.000 | 0.000 | 0.000 | 0.000 | 0.000 | 0.000 | 0.000 | 0.044 | 0.000 | 0.000 | 0.000 | 0.000 | 0.000 | 151 | 9.39 |
| 27.0 | 0.000 | 0.000 | 0.000 | 0.000 | 0.000 | 0.000 | 0.000 | 0.000 | 0.223 | 0.000 | 0.000 | 0.000 | 0.000 | 0.000 | 288 | 17.9 |
| 27.2 | 0.000 | 0.000 | 0.000 | 0.000 | 0.000 | 0.000 | 0.000 | 0.000 | 0.270 | 0.000 | 0.000 | 0.000 | 0.000 | 0.000 | 309 | 19.2 |
| 27.4 | 0.000 | 0.000 | 0.000 | 0.000 | 0.000 | 0.000 | 0.000 | 0.000 | 0.076 | 0.000 | 0.000 | 0.000 | 0.000 | 0.000 | 187 | 11.6 |
| 27.6 | 0.000 | 0.000 | 0.000 | 0.000 | 0.000 | 0.000 | 0.000 | 0.000 | 0.004 | 0.000 | 0.000 | 0.000 | 0.000 | 0.000 | 63.8 | 3.96 |
| 30.0 | 0.000 | 0.000 | 0.000 | 0.009 | 0.000 | 0.000 | 0.000 | 0.000 | 0.000 | 0.000 | 0.000 | 0.000 | 0.000 | 0.000 | 59.6 | 2.37 |
| 30.2 | 0.000 | 0.000 | 0.000 | 0.068 | 0.000 | 0.000 | 0.000 | 0.000 | 0.000 | 0.000 | 0.000 | 0.000 | 0.000 | 0.000 | 162 | 6.45 |
| 30.4 | 0.000 | 0.000 | 0.000 | 0.168 | 0.000 | 0.000 | 0.000 | 0.000 | 0.000 | 0.000 | 0.000 | 0.000 | 0.000 | 0.000 | 290 | 11.5 |
| 30.6 | 0.000 | 0.000 | 0.000 | 0.261 | 0.000 | 0.000 | 0.000 | 0.000 | 0.000 | 0.000 | 0.000 | 0.000 | 0.000 | 0.000 | 331 | 13.2 |
| 30.8 | 0.000 | 0.000 | 0.000 | 0.114 | 0.000 | 0.000 | 0.000 | 0.000 | 0.000 | 0.000 | 0.000 | 0.000 | 0.000 | 0.000 | 229 | 9.1 |
| 31.0 | 0.000 | 0.000 | 0.000 | 0.009 | 0.000 | 0.000 | 0.000 | 0.000 | 0.000 | 0.000 | 0.000 | 0.000 | 0.000 | 0.000 | 90.7 | 3.61 |

The peaks at 1.5 keV are below. A peak's place in LAK is the energy that has the same share of the electrons above it.

| Phase | Binding energy (eV) | In LAK (eV) | Height (b/eV per atom) | Made of |
| --- | --- | --- | --- | --- |
| F1-1 | 3.4 ± <0.1 | 3.4 | 451 | Ag d 71%, S p 13% |
| F1-1 | 6.6 ± <0.1 | 6.6 | 991 | Hg d 98% |
| F1-1 | 8.8 ± 0.1 | 8.7 | 205 | S s 46%, As s 41% |
| F1-1 | 9.7 ± <0.1 | 9.7 | 190 | As s 46%, S s 38% |
| F1-1 | 10.7 ± <0.1 | 10.7 | 762 | Rb p 96% |
| F1-1 | 11.6 ± 0.1 | 11.7 | 352 | S s 87% |
| F1-1 | 13.3 ± 0.1 | 13.4 | 559 | K p 70%, S s 22% |
| F1-1 | 14.4 ± 0.1 | 14.5 | 231 | S s 56%, As s 35% |
| F1-1 | 15.6 ± 0.2 | 15.8 | 210 | S s 94% |
| F1-1 | 27.1 ± 0.1 | 27.2 | 320 | Rb s 100% |
| F1-1 | 30.6 ± 0.4 | 31.0 | 331 | K s 100% |

### RbAsS3, a competing phase

In r²SCAN, on a 6×4×4 mesh, the highest filled level is at 2.0045 eV. The settings and the last cycles are below, and then, as a sample of VASP's projections, those of the highest filled band at the first k-point. The atoms are 6 S, 2 As, 2 Rb, in that order.

```
ENCUT = 500
ISMEAR = 0
SIGMA = 0.03
METAGGA = R2SCAN
LORBIT = 1
RWIGS = 1.1 1.19 1.45

       N       E                     dE             d eps       ncg     rms          rms(c)
DAV:  10    -0.116152180947E+03    0.25398E-04   -0.43769E-05  4796   0.321E-02    0.216E-02
DAV:  11    -0.116152175759E+03    0.51878E-05   -0.30331E-05  3767   0.235E-02
   1 F= -.11615218E+03 E0= -.11615218E+03  d E =-.209576E-20

band    42 # energy    1.59609339 # occ.  2.00000000
ion      s     py     pz     px    dxy    dyz    dz2    dxz  x2-y2  fy3x2   fxyz   fyz2    fz3   fxz2   fzx2    fx3    tot
    1  0.000  0.003  0.016  0.014  0.000  0.000  0.000  0.000  0.000  0.000  0.000  0.000  0.000  0.000  0.000  0.000  0.033
    2  0.000  0.105  0.070  0.019  0.000  0.000  0.000  0.000  0.000  0.000  0.000  0.000  0.000  0.000  0.000  0.000  0.195
    3  0.002  0.003  0.007  0.011  0.000  0.000  0.000  0.000  0.000  0.000  0.000  0.000  0.000  0.000  0.000  0.000  0.024
    4  0.002  0.003  0.007  0.011  0.000  0.000  0.000  0.000  0.000  0.000  0.000  0.000  0.000  0.000  0.000  0.000  0.024
    5  0.000  0.105  0.070  0.019  0.000  0.000  0.000  0.000  0.000  0.000  0.000  0.000  0.000  0.000  0.000  0.000  0.195
    6  0.000  0.003  0.016  0.014  0.000  0.000  0.000  0.000  0.000  0.000  0.000  0.000  0.000  0.000  0.000  0.000  0.033
    7  0.005  0.007  0.000  0.000  0.000  0.000  0.002  0.001  0.001  0.000  0.000  0.000  0.000  0.000  0.000  0.000  0.017
    8  0.005  0.007  0.000  0.000  0.000  0.000  0.002  0.001  0.001  0.000  0.000  0.000  0.000  0.000  0.000  0.000  0.017
    9  0.000  0.001  0.001  0.000  0.000  0.001  0.001  0.000  0.000  0.000  0.000  0.000  0.000  0.000  0.000  0.000  0.004
   10  0.000  0.001  0.001  0.000  0.000  0.001  0.001  0.000  0.000  0.000  0.000  0.000  0.000  0.000  0.000  0.000  0.004
tot    0.015  0.237  0.188  0.088  0.001  0.002  0.006  0.003  0.003  0.001  0.001  0.001  0.000  0.000  0.000  0.000  0.546
```

In LAK, on a 6×4×4 mesh, the highest filled level is at 2.0068 eV. The settings and the last cycles are below, and then, as a sample of VASP's projections, those of the highest filled band at the first k-point. The atoms are 6 S, 2 As, 2 Rb, in that order.

```
ENCUT = 500
ISMEAR = 0
SIGMA = 0.03
METAGGA = LAK
LORBIT = 1
RWIGS = 1.1 1.19 1.45

       N       E                     dE             d eps       ncg     rms          rms(c)
DAV:  19     0.419588456793E+02    0.10962E-04   -0.44684E-06  2205   0.124E-02    0.695E-02
DAV:  20     0.419588513859E+02    0.57066E-05   -0.74005E-06  2877   0.987E-03
   1 F= 0.41958851E+02 E0= 0.41958851E+02  d E =-.169536E-18

band    42 # energy    1.61698682 # occ.  2.00000000
ion      s     py     pz     px    dxy    dyz    dz2    dxz  x2-y2  fy3x2   fxyz   fyz2    fz3   fxz2   fzx2    fx3    tot
    1  0.000  0.003  0.015  0.014  0.000  0.000  0.000  0.000  0.000  0.000  0.000  0.000  0.000  0.000  0.000  0.000  0.033
    2  0.000  0.106  0.074  0.014  0.000  0.000  0.000  0.000  0.000  0.000  0.000  0.000  0.000  0.000  0.000  0.000  0.195
    3  0.002  0.003  0.005  0.011  0.000  0.000  0.000  0.000  0.000  0.000  0.000  0.000  0.000  0.000  0.000  0.000  0.022
    4  0.002  0.003  0.005  0.011  0.000  0.000  0.000  0.000  0.000  0.000  0.000  0.000  0.000  0.000  0.000  0.000  0.022
    5  0.000  0.106  0.074  0.014  0.000  0.000  0.000  0.000  0.000  0.000  0.000  0.000  0.000  0.000  0.000  0.000  0.195
    6  0.000  0.003  0.015  0.014  0.000  0.000  0.000  0.000  0.000  0.000  0.000  0.000  0.000  0.000  0.000  0.000  0.033
    7  0.006  0.007  0.000  0.000  0.000  0.000  0.002  0.001  0.001  0.000  0.000  0.000  0.000  0.000  0.000  0.000  0.018
    8  0.006  0.007  0.000  0.000  0.000  0.000  0.002  0.001  0.001  0.000  0.000  0.000  0.000  0.000  0.000  0.000  0.018
    9  0.000  0.001  0.001  0.000  0.000  0.001  0.001  0.000  0.000  0.000  0.000  0.000  0.000  0.000  0.000  0.000  0.004
   10  0.000  0.001  0.001  0.000  0.000  0.001  0.001  0.000  0.000  0.000  0.000  0.000  0.000  0.000  0.000  0.000  0.004
tot    0.017  0.241  0.190  0.078  0.001  0.001  0.006  0.003  0.003  0.001  0.001  0.001  0.000  0.000  0.000  0.000  0.544
```

The filled states of r²SCAN, per eV and atom, summed from VASP's projections with a Gaussian of standard deviation 0.15 eV, and the two spectra in barns per eV and atom, are below. Rows with next to no filled states are left out.

| Binding energy (eV) | S s | S p | S d | As s | As p | As d | Rb s | Rb p | At 1.5 keV | At 6 keV |
| --- | --- | --- | --- | --- | --- | --- | --- | --- | --- | --- |
| -0.4 | 0.000 | 0.001 | 0.000 | 0.000 | 0.000 | 0.000 | 0.000 | 0.000 | 6.45 | 0.111 |
| -0.2 | 0.000 | 0.014 | 0.000 | 0.001 | 0.002 | 0.000 | 0.000 | 0.000 | 27.5 | 0.473 |
| 0.0 | 0.001 | 0.095 | 0.001 | 0.003 | 0.011 | 0.001 | 0.000 | 0.001 | 74.6 | 1.28 |
| 0.2 | 0.002 | 0.248 | 0.003 | 0.008 | 0.028 | 0.003 | 0.000 | 0.003 | 136 | 2.31 |
| 0.4 | 0.003 | 0.338 | 0.004 | 0.010 | 0.036 | 0.004 | 0.000 | 0.004 | 184 | 3.03 |
| 0.6 | 0.003 | 0.364 | 0.004 | 0.008 | 0.033 | 0.004 | 0.001 | 0.004 | 205 | 3.26 |
| 0.8 | 0.003 | 0.388 | 0.005 | 0.006 | 0.026 | 0.005 | 0.001 | 0.005 | 214 | 3.3 |
| 1.0 | 0.004 | 0.408 | 0.005 | 0.006 | 0.024 | 0.006 | 0.001 | 0.006 | 222 | 3.44 |
| 1.2 | 0.005 | 0.403 | 0.006 | 0.006 | 0.032 | 0.006 | 0.001 | 0.007 | 228 | 3.62 |
| 1.4 | 0.005 | 0.381 | 0.006 | 0.005 | 0.046 | 0.006 | 0.001 | 0.006 | 225 | 3.68 |
| 1.6 | 0.006 | 0.339 | 0.006 | 0.005 | 0.047 | 0.005 | 0.001 | 0.005 | 208 | 3.53 |
| 1.8 | 0.006 | 0.245 | 0.005 | 0.005 | 0.039 | 0.003 | 0.001 | 0.004 | 188 | 3.39 |
| 2.0 | 0.009 | 0.227 | 0.006 | 0.008 | 0.051 | 0.003 | 0.001 | 0.003 | 182 | 3.54 |
| 2.2 | 0.012 | 0.222 | 0.006 | 0.010 | 0.066 | 0.002 | 0.001 | 0.002 | 179 | 3.71 |
| 2.4 | 0.011 | 0.167 | 0.005 | 0.010 | 0.062 | 0.002 | 0.000 | 0.002 | 165 | 3.57 |
| 2.6 | 0.009 | 0.132 | 0.004 | 0.010 | 0.053 | 0.001 | 0.000 | 0.002 | 142 | 3.18 |
| 2.8 | 0.006 | 0.115 | 0.003 | 0.009 | 0.049 | 0.001 | 0.000 | 0.002 | 118 | 2.68 |
| 3.0 | 0.004 | 0.078 | 0.002 | 0.007 | 0.036 | 0.001 | 0.000 | 0.002 | 92.8 | 2.11 |
| 3.2 | 0.003 | 0.051 | 0.001 | 0.004 | 0.020 | 0.000 | 0.000 | 0.001 | 83.9 | 1.78 |
| 3.4 | 0.007 | 0.122 | 0.003 | 0.002 | 0.025 | 0.001 | 0.000 | 0.002 | 108 | 2.06 |
| 3.6 | 0.015 | 0.246 | 0.005 | 0.002 | 0.044 | 0.003 | 0.000 | 0.003 | 144 | 2.63 |
| 3.8 | 0.016 | 0.218 | 0.005 | 0.002 | 0.041 | 0.002 | 0.000 | 0.002 | 158 | 2.9 |
| 4.0 | 0.016 | 0.188 | 0.004 | 0.002 | 0.041 | 0.001 | 0.000 | 0.002 | 156 | 2.94 |
| 4.2 | 0.016 | 0.187 | 0.004 | 0.003 | 0.046 | 0.001 | 0.000 | 0.002 | 156 | 3.01 |
| 4.4 | 0.014 | 0.187 | 0.005 | 0.004 | 0.053 | 0.002 | 0.000 | 0.002 | 161 | 3.14 |
| 4.6 | 0.013 | 0.207 | 0.005 | 0.005 | 0.058 | 0.002 | 0.000 | 0.003 | 164 | 3.21 |
| 4.8 | 0.012 | 0.190 | 0.004 | 0.005 | 0.049 | 0.002 | 0.000 | 0.003 | 162 | 3.19 |
| 5.0 | 0.013 | 0.199 | 0.005 | 0.007 | 0.042 | 0.002 | 0.000 | 0.003 | 164 | 3.24 |
| 5.2 | 0.016 | 0.239 | 0.006 | 0.009 | 0.041 | 0.002 | 0.000 | 0.003 | 167 | 3.28 |
| 5.4 | 0.014 | 0.236 | 0.006 | 0.008 | 0.044 | 0.002 | 0.000 | 0.003 | 150 | 2.9 |
| 5.6 | 0.007 | 0.152 | 0.004 | 0.003 | 0.031 | 0.001 | 0.000 | 0.002 | 104 | 1.96 |
| 5.8 | 0.001 | 0.041 | 0.001 | 0.000 | 0.009 | 0.000 | 0.000 | 0.000 | 50.1 | 0.916 |
| 6.0 | 0.000 | 0.003 | 0.000 | 0.000 | 0.001 | 0.000 | 0.000 | 0.000 | 15.5 | 0.277 |
| 7.8 | 0.003 | 0.001 | 0.000 | 0.002 | 0.000 | 0.000 | 0.000 | 0.000 | 29.1 | 1.24 |
| 8.0 | 0.025 | 0.005 | 0.000 | 0.020 | 0.000 | 0.000 | 0.000 | 0.002 | 85 | 3.62 |
| 8.2 | 0.075 | 0.017 | 0.001 | 0.059 | 0.001 | 0.000 | 0.000 | 0.005 | 161 | 6.86 |
| 8.4 | 0.104 | 0.025 | 0.001 | 0.082 | 0.002 | 0.000 | 0.000 | 0.008 | 214 | 9.09 |
| 8.6 | 0.089 | 0.024 | 0.001 | 0.072 | 0.002 | 0.000 | 0.000 | 0.008 | 226 | 9.6 |
| 8.8 | 0.078 | 0.024 | 0.002 | 0.069 | 0.003 | 0.000 | 0.000 | 0.009 | 228 | 9.67 |
| 9.0 | 0.092 | 0.032 | 0.002 | 0.088 | 0.004 | 0.001 | 0.000 | 0.014 | 228 | 9.68 |
| 9.2 | 0.075 | 0.028 | 0.002 | 0.078 | 0.004 | 0.000 | 0.000 | 0.016 | 194 | 8.21 |
| 9.4 | 0.034 | 0.013 | 0.001 | 0.038 | 0.002 | 0.000 | 0.000 | 0.010 | 125 | 5.24 |
| 9.6 | 0.005 | 0.002 | 0.000 | 0.006 | 0.000 | 0.000 | 0.000 | 0.002 | 115 | 4.02 |
| 9.8 | 0.001 | 0.000 | 0.000 | 0.000 | 0.000 | 0.000 | 0.000 | 0.021 | 394 | 11.8 |
| 10.0 | 0.012 | 0.002 | 0.000 | 0.002 | 0.001 | 0.000 | 0.000 | 0.460 | 1220 | 36.1 |
| 10.2 | 0.039 | 0.008 | 0.000 | 0.011 | 0.003 | 0.000 | 0.000 | 2.101 | 2160 | 63.8 |
| 10.4 | 0.029 | 0.009 | 0.000 | 0.014 | 0.002 | 0.000 | 0.000 | 2.025 | 2130 | 63.1 |
| 10.6 | 0.010 | 0.002 | 0.000 | 0.004 | 0.001 | 0.000 | 0.000 | 0.414 | 1190 | 35.3 |
| 10.8 | 0.037 | 0.002 | 0.000 | 0.000 | 0.002 | 0.000 | 0.000 | 0.021 | 428 | 13 |
| 11.0 | 0.093 | 0.005 | 0.001 | 0.002 | 0.004 | 0.001 | 0.000 | 0.007 | 214 | 6.95 |
| 11.2 | 0.179 | 0.010 | 0.001 | 0.005 | 0.008 | 0.001 | 0.000 | 0.012 | 266 | 8.94 |
| 11.4 | 0.270 | 0.014 | 0.001 | 0.007 | 0.013 | 0.002 | 0.000 | 0.018 | 356 | 12 |
| 11.6 | 0.334 | 0.015 | 0.002 | 0.008 | 0.018 | 0.003 | 0.000 | 0.022 | 365 | 12.3 |
| 11.8 | 0.184 | 0.008 | 0.001 | 0.004 | 0.010 | 0.002 | 0.000 | 0.013 | 256 | 8.62 |
| 12.0 | 0.029 | 0.001 | 0.000 | 0.001 | 0.002 | 0.000 | 0.000 | 0.002 | 112 | 3.78 |
| 12.2 | 0.001 | 0.000 | 0.000 | 0.000 | 0.000 | 0.000 | 0.000 | 0.000 | 29.4 | 0.991 |
| 12.8 | 0.006 | 0.001 | 0.000 | 0.002 | 0.000 | 0.000 | 0.000 | 0.000 | 53.2 | 2.09 |
| 13.0 | 0.063 | 0.006 | 0.001 | 0.022 | 0.004 | 0.001 | 0.000 | 0.001 | 149 | 5.86 |
| 13.2 | 0.182 | 0.016 | 0.002 | 0.068 | 0.010 | 0.002 | 0.000 | 0.003 | 259 | 10.3 |
| 13.4 | 0.182 | 0.017 | 0.003 | 0.076 | 0.010 | 0.002 | 0.000 | 0.003 | 312 | 12.6 |
| 13.6 | 0.152 | 0.016 | 0.002 | 0.085 | 0.007 | 0.001 | 0.000 | 0.001 | 302 | 12.5 |
| 13.8 | 0.135 | 0.014 | 0.002 | 0.089 | 0.006 | 0.001 | 0.000 | 0.001 | 248 | 10.4 |
| 14.0 | 0.065 | 0.007 | 0.001 | 0.049 | 0.003 | 0.000 | 0.000 | 0.001 | 155 | 6.64 |
| 14.2 | 0.013 | 0.001 | 0.000 | 0.010 | 0.001 | 0.000 | 0.000 | 0.000 | 66.5 | 2.87 |
| 14.4 | 0.001 | 0.000 | 0.000 | 0.000 | 0.000 | 0.000 | 0.000 | 0.000 | 18 | 0.78 |
| 15.0 | 0.001 | 0.000 | 0.000 | 0.000 | 0.000 | 0.000 | 0.000 | 0.000 | 25.6 | 0.871 |
| 15.2 | 0.030 | 0.003 | 0.000 | 0.000 | 0.000 | 0.000 | 0.000 | 0.000 | 96.1 | 3.29 |
| 15.4 | 0.169 | 0.015 | 0.002 | 0.004 | 0.002 | 0.000 | 0.000 | 0.000 | 222 | 7.65 |
| 15.6 | 0.297 | 0.026 | 0.004 | 0.016 | 0.004 | 0.001 | 0.000 | 0.000 | 339 | 11.8 |
| 15.8 | 0.308 | 0.025 | 0.004 | 0.029 | 0.003 | 0.000 | 0.000 | 0.000 | 369 | 13.1 |
| 16.0 | 0.238 | 0.018 | 0.003 | 0.028 | 0.002 | 0.000 | 0.000 | 0.000 | 294 | 10.5 |
| 16.2 | 0.089 | 0.006 | 0.001 | 0.011 | 0.001 | 0.000 | 0.000 | 0.000 | 164 | 5.89 |
| 16.4 | 0.010 | 0.001 | 0.000 | 0.001 | 0.000 | 0.000 | 0.000 | 0.000 | 59.4 | 2.14 |
| 26.2 | 0.000 | 0.000 | 0.000 | 0.000 | 0.000 | 0.000 | 0.002 | 0.000 | 110 | 6.8 |
| 26.4 | 0.000 | 0.000 | 0.000 | 0.000 | 0.000 | 0.000 | 0.080 | 0.000 | 420 | 26.1 |
| 26.6 | 0.000 | 0.000 | 0.000 | 0.000 | 0.000 | 0.000 | 0.655 | 0.000 | 868 | 53.9 |
| 26.8 | 0.000 | 0.000 | 0.000 | 0.000 | 0.000 | 0.000 | 0.902 | 0.000 | 970 | 60.2 |
| 27.0 | 0.000 | 0.000 | 0.000 | 0.000 | 0.000 | 0.000 | 0.210 | 0.000 | 585 | 36.3 |
| 27.2 | 0.000 | 0.000 | 0.000 | 0.000 | 0.000 | 0.000 | 0.008 | 0.000 | 191 | 11.8 |

The peaks at 1.5 keV are below. A peak's place in LAK is the energy that has the same share of the electrons above it.

| Phase | Binding energy (eV) | In LAK (eV) | Height (b/eV per atom) | Made of |
| --- | --- | --- | --- | --- |
| RbAsS3 | 1.3 ± <0.1 | 1.3 | 228 | S p 69%, As p 18% |
| RbAsS3 | 5.2 ± <0.1 | 5.2 | 167 | S p 54%, As p 27%, S s 10% |
| RbAsS3 | 8.9 ± <0.1 | 8.9 | 230 | S s 45%, As s 41% |
| RbAsS3 | 10.3 ± <0.1 | 10.3 | 2300 | Rb p 98% |
| RbAsS3 | 11.5 ± 0.1 | 11.6 | 376 | S s 86% |
| RbAsS3 | 13.5 ± 0.1 | 13.6 | 313 | S s 64%, As s 31% |
| RbAsS3 | 15.8 ± 0.1 | 15.9 | 369 | S s 89% |
| RbAsS3 | 26.7 ± <0.1 | 26.7 | 991 | Rb s 100% |

### As2S3, a competing phase

In r²SCAN, on a 6×3×3 mesh, the highest filled level is at 2.3643 eV. The settings and the last cycles are below, and then, as a sample of VASP's projections, those of the highest filled band at the first k-point. The atoms are 12 S, 8 As, in that order.

```
ENCUT = 500
ISMEAR = 0
SIGMA = 0.03
METAGGA = R2SCAN
LORBIT = 1
RWIGS = 1.1 1.19

       N       E                     dE             d eps       ncg     rms          rms(c)
DAV:   5    -0.217170502915E+03    0.61454E-04   -0.11025E-03  5848   0.110E-01    0.840E-02
DAV:   6    -0.217170500043E+03    0.28724E-05   -0.10870E-04  4480   0.489E-02
   1 F= -.21717050E+03 E0= -.21717050E+03  d E =-.103473E-34

band    96 # energy    2.18245035 # occ.  2.00000000
ion      s     py     pz     px    dxy    dyz    dz2    dxz  x2-y2    tot
    1  0.000  0.060  0.002  0.005  0.000  0.000  0.000  0.000  0.000  0.067
    2  0.000  0.060  0.002  0.005  0.000  0.000  0.000  0.000  0.000  0.067
    3  0.000  0.060  0.002  0.005  0.000  0.000  0.000  0.000  0.000  0.067
    4  0.000  0.060  0.002  0.005  0.000  0.000  0.000  0.000  0.000  0.067
    5  0.000  0.008  0.001  0.001  0.000  0.000  0.000  0.000  0.000  0.010
    6  0.000  0.008  0.001  0.001  0.000  0.000  0.000  0.000  0.000  0.010
    7  0.000  0.008  0.001  0.001  0.000  0.000  0.000  0.000  0.000  0.010
    8  0.000  0.008  0.001  0.001  0.000  0.000  0.000  0.000  0.000  0.010
    9  0.002  0.031  0.000  0.001  0.000  0.000  0.000  0.000  0.000  0.034
   10  0.002  0.031  0.000  0.001  0.000  0.000  0.000  0.000  0.000  0.034
   11  0.002  0.031  0.000  0.001  0.000  0.000  0.000  0.000  0.000  0.034
   12  0.002  0.031  0.000  0.001  0.000  0.000  0.000  0.000  0.000  0.034
   13  0.007  0.014  0.005  0.005  0.000  0.000  0.000  0.001  0.000  0.031
   14  0.007  0.014  0.005  0.005  0.000  0.000  0.000  0.001  0.000  0.031
   15  0.007  0.014  0.005  0.005  0.000  0.000  0.000  0.001  0.000  0.031
   16  0.007  0.014  0.005  0.005  0.000  0.000  0.000  0.001  0.000  0.031
   17  0.000  0.005  0.000  0.000  0.000  0.000  0.000  0.000  0.000  0.006
   18  0.000  0.005  0.000  0.000  0.000  0.000  0.000  0.000  0.000  0.006
   19  0.000  0.005  0.000  0.000  0.000  0.000  0.000  0.000  0.000  0.006
   20  0.000  0.005  0.000  0.000  0.000  0.000  0.000  0.000  0.000  0.006
tot    0.034  0.476  0.031  0.047  0.002  0.002  0.002  0.004  0.000  0.597
```

In LAK, on a 6×3×3 mesh, the highest filled level is at 2.4386 eV. The settings and the last cycles are below, and then, as a sample of VASP's projections, those of the highest filled band at the first k-point. The atoms are 12 S, 8 As, in that order.

```
ENCUT = 500
ISMEAR = 0
SIGMA = 0.03
METAGGA = LAK
LORBIT = 1
RWIGS = 1.1 1.19

       N       E                     dE             d eps       ncg     rms          rms(c)
DAV:   8     0.759567590799E+02   -0.61832E-04   -0.26132E-05  3224   0.342E-02    0.122E-02
DAV:   9     0.759567537929E+02   -0.52869E-05   -0.15445E-05  2904   0.196E-02
   1 F= 0.75956754E+02 E0= 0.75956754E+02  d E =-.708715E-32

band    96 # energy    2.26774222 # occ.  2.00000000
ion      s     py     pz     px    dxy    dyz    dz2    dxz  x2-y2    tot
    1  0.000  0.059  0.002  0.004  0.000  0.000  0.000  0.000  0.000  0.065
    2  0.000  0.059  0.002  0.004  0.000  0.000  0.000  0.000  0.000  0.065
    3  0.000  0.059  0.002  0.004  0.000  0.000  0.000  0.000  0.000  0.065
    4  0.000  0.059  0.002  0.004  0.000  0.000  0.000  0.000  0.000  0.065
    5  0.000  0.008  0.001  0.001  0.000  0.000  0.000  0.000  0.000  0.010
    6  0.000  0.008  0.001  0.001  0.000  0.000  0.000  0.000  0.000  0.010
    7  0.000  0.008  0.001  0.001  0.000  0.000  0.000  0.000  0.000  0.010
    8  0.000  0.008  0.001  0.001  0.000  0.000  0.000  0.000  0.000  0.010
    9  0.002  0.031  0.000  0.001  0.000  0.000  0.000  0.000  0.000  0.034
   10  0.002  0.031  0.000  0.001  0.000  0.000  0.000  0.000  0.000  0.034
   11  0.002  0.031  0.000  0.001  0.000  0.000  0.000  0.000  0.000  0.034
   12  0.002  0.031  0.000  0.001  0.000  0.000  0.000  0.000  0.000  0.034
   13  0.008  0.015  0.005  0.005  0.000  0.000  0.000  0.001  0.000  0.033
   14  0.008  0.015  0.005  0.005  0.000  0.000  0.000  0.001  0.000  0.033
   15  0.008  0.015  0.005  0.005  0.000  0.000  0.000  0.001  0.000  0.033
   16  0.008  0.015  0.005  0.005  0.000  0.000  0.000  0.001  0.000  0.033
   17  0.000  0.005  0.000  0.000  0.000  0.000  0.000  0.000  0.000  0.006
   18  0.000  0.005  0.000  0.000  0.000  0.000  0.000  0.000  0.000  0.006
   19  0.000  0.005  0.000  0.000  0.000  0.000  0.000  0.000  0.000  0.006
   20  0.000  0.005  0.000  0.000  0.000  0.000  0.000  0.000  0.000  0.006
tot    0.038  0.470  0.032  0.048  0.002  0.002  0.002  0.004  0.000  0.597
```

The filled states of r²SCAN, per eV and atom, summed from VASP's projections with a Gaussian of standard deviation 0.15 eV, and the two spectra in barns per eV and atom, are below. Rows with next to no filled states are left out.

| Binding energy (eV) | S s | S p | S d | As s | As p | As d | At 1.5 keV | At 6 keV |
| --- | --- | --- | --- | --- | --- | --- | --- | --- |
| -0.2 | 0.000 | 0.007 | 0.000 | 0.001 | 0.001 | 0.000 | 22.9 | 0.466 |
| 0.0 | 0.001 | 0.061 | 0.000 | 0.005 | 0.009 | 0.001 | 73.8 | 1.5 |
| 0.2 | 0.002 | 0.228 | 0.001 | 0.017 | 0.038 | 0.004 | 161 | 3.22 |
| 0.4 | 0.004 | 0.411 | 0.002 | 0.028 | 0.065 | 0.008 | 252 | 4.96 |
| 0.6 | 0.005 | 0.510 | 0.003 | 0.031 | 0.074 | 0.010 | 311 | 6.02 |
| 0.8 | 0.006 | 0.555 | 0.004 | 0.032 | 0.076 | 0.012 | 323 | 6.2 |
| 1.0 | 0.006 | 0.449 | 0.004 | 0.027 | 0.066 | 0.010 | 293 | 5.67 |
| 1.2 | 0.007 | 0.335 | 0.003 | 0.021 | 0.060 | 0.008 | 249 | 4.93 |
| 1.4 | 0.007 | 0.266 | 0.003 | 0.017 | 0.058 | 0.006 | 222 | 4.54 |
| 1.6 | 0.008 | 0.254 | 0.003 | 0.018 | 0.075 | 0.005 | 218 | 4.62 |
| 1.8 | 0.009 | 0.249 | 0.003 | 0.019 | 0.087 | 0.006 | 218 | 4.76 |
| 2.0 | 0.009 | 0.219 | 0.003 | 0.018 | 0.082 | 0.005 | 209 | 4.65 |
| 2.2 | 0.008 | 0.196 | 0.003 | 0.017 | 0.076 | 0.005 | 194 | 4.37 |
| 2.4 | 0.007 | 0.172 | 0.003 | 0.015 | 0.073 | 0.004 | 180 | 4.04 |
| 2.6 | 0.007 | 0.163 | 0.003 | 0.012 | 0.073 | 0.004 | 167 | 3.69 |
| 2.8 | 0.007 | 0.154 | 0.003 | 0.008 | 0.068 | 0.004 | 154 | 3.31 |
| 3.0 | 0.007 | 0.130 | 0.003 | 0.005 | 0.058 | 0.004 | 149 | 3.11 |
| 3.2 | 0.010 | 0.153 | 0.003 | 0.004 | 0.068 | 0.005 | 163 | 3.37 |
| 3.4 | 0.014 | 0.182 | 0.004 | 0.005 | 0.085 | 0.005 | 194 | 4.04 |
| 3.6 | 0.019 | 0.224 | 0.005 | 0.006 | 0.111 | 0.006 | 227 | 4.78 |
| 3.8 | 0.022 | 0.226 | 0.005 | 0.006 | 0.115 | 0.006 | 248 | 5.28 |
| 4.0 | 0.025 | 0.226 | 0.005 | 0.007 | 0.119 | 0.005 | 257 | 5.53 |
| 4.2 | 0.022 | 0.224 | 0.005 | 0.008 | 0.124 | 0.005 | 256 | 5.56 |
| 4.4 | 0.019 | 0.219 | 0.005 | 0.010 | 0.123 | 0.005 | 240 | 5.23 |
| 4.6 | 0.012 | 0.167 | 0.004 | 0.007 | 0.096 | 0.004 | 214 | 4.65 |
| 4.8 | 0.009 | 0.159 | 0.004 | 0.006 | 0.096 | 0.004 | 200 | 4.29 |
| 5.0 | 0.009 | 0.174 | 0.004 | 0.006 | 0.109 | 0.004 | 197 | 4.18 |
| 5.2 | 0.009 | 0.178 | 0.004 | 0.005 | 0.114 | 0.004 | 173 | 3.64 |
| 5.4 | 0.005 | 0.092 | 0.002 | 0.002 | 0.059 | 0.002 | 112 | 2.35 |
| 5.6 | 0.001 | 0.014 | 0.000 | 0.000 | 0.009 | 0.000 | 47.1 | 0.989 |
| 5.8 | 0.000 | 0.001 | 0.000 | 0.000 | 0.000 | 0.000 | 12.1 | 0.253 |
| 7.2 | 0.001 | 0.000 | 0.000 | 0.001 | 0.000 | 0.000 | 14.7 | 0.664 |
| 7.4 | 0.010 | 0.002 | 0.000 | 0.012 | 0.001 | 0.000 | 48.6 | 2.2 |
| 7.6 | 0.036 | 0.008 | 0.000 | 0.041 | 0.002 | 0.000 | 108 | 4.88 |
| 7.8 | 0.069 | 0.017 | 0.001 | 0.079 | 0.004 | 0.000 | 170 | 7.7 |
| 8.0 | 0.082 | 0.022 | 0.001 | 0.097 | 0.005 | 0.001 | 199 | 9 |
| 8.2 | 0.062 | 0.018 | 0.001 | 0.076 | 0.004 | 0.001 | 188 | 8.53 |
| 8.4 | 0.051 | 0.014 | 0.001 | 0.063 | 0.004 | 0.001 | 174 | 7.87 |
| 8.6 | 0.060 | 0.018 | 0.001 | 0.076 | 0.006 | 0.001 | 173 | 7.83 |
| 8.8 | 0.059 | 0.018 | 0.001 | 0.077 | 0.006 | 0.001 | 167 | 7.6 |
| 9.0 | 0.047 | 0.014 | 0.001 | 0.061 | 0.005 | 0.001 | 152 | 6.9 |
| 9.2 | 0.040 | 0.011 | 0.001 | 0.052 | 0.004 | 0.001 | 150 | 6.84 |
| 9.4 | 0.049 | 0.015 | 0.001 | 0.070 | 0.005 | 0.001 | 184 | 8.48 |
| 9.6 | 0.079 | 0.026 | 0.003 | 0.122 | 0.008 | 0.001 | 234 | 10.9 |
| 9.8 | 0.086 | 0.030 | 0.003 | 0.140 | 0.009 | 0.002 | 243 | 11.4 |
| 10.0 | 0.050 | 0.018 | 0.002 | 0.086 | 0.005 | 0.001 | 198 | 9.32 |
| 10.2 | 0.029 | 0.013 | 0.001 | 0.062 | 0.004 | 0.001 | 152 | 7.27 |
| 10.4 | 0.029 | 0.015 | 0.002 | 0.074 | 0.004 | 0.001 | 136 | 6.59 |
| 10.6 | 0.029 | 0.016 | 0.002 | 0.081 | 0.004 | 0.001 | 122 | 6 |
| 10.8 | 0.014 | 0.010 | 0.001 | 0.049 | 0.002 | 0.000 | 92.5 | 4.63 |
| 11.0 | 0.005 | 0.007 | 0.001 | 0.037 | 0.001 | 0.000 | 60.6 | 3.11 |
| 11.2 | 0.002 | 0.005 | 0.001 | 0.025 | 0.001 | 0.000 | 35.6 | 1.87 |
| 11.4 | 0.000 | 0.001 | 0.000 | 0.008 | 0.000 | 0.000 | 16.7 | 0.893 |
| 11.6 | 0.000 | 0.000 | 0.000 | 0.001 | 0.000 | 0.000 | 5.44 | 0.293 |
| 12.2 | 0.007 | 0.000 | 0.000 | 0.000 | 0.000 | 0.000 | 87.8 | 2.97 |
| 12.4 | 0.124 | 0.002 | 0.000 | 0.001 | 0.009 | 0.002 | 274 | 9.26 |
| 12.6 | 0.508 | 0.007 | 0.000 | 0.004 | 0.035 | 0.008 | 492 | 16.7 |
| 12.8 | 0.530 | 0.007 | 0.001 | 0.008 | 0.037 | 0.008 | 524 | 17.9 |
| 13.0 | 0.187 | 0.004 | 0.000 | 0.012 | 0.013 | 0.003 | 368 | 12.8 |
| 13.2 | 0.107 | 0.005 | 0.000 | 0.025 | 0.008 | 0.001 | 228 | 8.31 |
| 13.4 | 0.099 | 0.005 | 0.001 | 0.029 | 0.007 | 0.001 | 182 | 7 |
| 13.6 | 0.089 | 0.005 | 0.001 | 0.032 | 0.006 | 0.001 | 198 | 7.84 |
| 13.8 | 0.140 | 0.008 | 0.001 | 0.059 | 0.009 | 0.001 | 245 | 9.86 |
| 14.0 | 0.180 | 0.011 | 0.001 | 0.079 | 0.012 | 0.002 | 263 | 10.7 |
| 14.2 | 0.106 | 0.007 | 0.001 | 0.051 | 0.006 | 0.001 | 222 | 9.09 |
| 14.4 | 0.066 | 0.004 | 0.000 | 0.035 | 0.004 | 0.000 | 187 | 7.74 |
| 14.6 | 0.098 | 0.006 | 0.001 | 0.056 | 0.005 | 0.000 | 204 | 8.55 |
| 14.8 | 0.127 | 0.008 | 0.001 | 0.073 | 0.006 | 0.000 | 247 | 10.4 |
| 15.0 | 0.144 | 0.009 | 0.001 | 0.084 | 0.007 | 0.000 | 276 | 11.6 |
| 15.2 | 0.145 | 0.009 | 0.001 | 0.087 | 0.007 | 0.000 | 268 | 11.4 |
| 15.4 | 0.114 | 0.006 | 0.000 | 0.070 | 0.005 | 0.000 | 219 | 9.3 |
| 15.6 | 0.069 | 0.004 | 0.000 | 0.043 | 0.003 | 0.000 | 141 | 6.02 |
| 15.8 | 0.019 | 0.001 | 0.000 | 0.012 | 0.001 | 0.000 | 66.2 | 2.83 |
| 16.0 | 0.002 | 0.000 | 0.000 | 0.001 | 0.000 | 0.000 | 20.7 | 0.884 |

The peaks at 1.5 keV are below. A peak's place in LAK is the energy that has the same share of the electrons above it.

| Phase | Binding energy (eV) | In LAK (eV) | Height (b/eV per atom) | Made of |
| --- | --- | --- | --- | --- |
| As2S3 | 0.7 ± <0.1 | 0.7 | 323 | S p 63%, As p 24%, As s 11% |
| As2S3 | 4.1 ± <0.1 | 4.1 | 258 | As p 50%, S p 36%, S s 11% |
| As2S3 | 8.0 ± 0.1 | 7.9 | 199 | As s 51%, S s 43% |
| As2S3 | 9.7 ± <0.1 | 9.7 | 247 | As s 57%, S s 36% |
| As2S3 | 12.7 ± 0.2 | 12.9 | 540 | S s 93% |
| As2S3 | 14.0 ± 0.1 | 14.1 | 263 | S s 66%, As s 29% |
| As2S3 | 15.1 ± 0.1 | 15.2 | 277 | S s 61%, As s 36% |

### K3AsS4, a competing phase

In r²SCAN, on a 3×3×3 mesh, the highest filled level is at 1.8610 eV. The settings and the last cycles are below, and then, as a sample of VASP's projections, those of the highest filled band at the first k-point. The atoms are 16 S, 12 K, 4 As, in that order.

```
ENCUT = 500
ISMEAR = 0
SIGMA = 0.03
METAGGA = R2SCAN
LORBIT = 1
RWIGS = 1.1 1.45 1.19

       N       E                     dE             d eps       ncg     rms          rms(c)
DAV:   6    -0.322028795568E+03   -0.14560E-04   -0.37496E-04  2752   0.768E-02    0.407E-02
DAV:   7    -0.322028785200E+03    0.10368E-04   -0.54784E-05  1912   0.523E-02
   1 F= -.32202879E+03 E0= -.32202879E+03  d E =-.807551E-11

band   132 # energy    1.86097934 # occ.  2.00000000
ion      s     py     pz     px    dxy    dyz    dz2    dxz  x2-y2    tot
    1  0.000  0.043  0.000  0.000  0.000  0.000  0.000  0.000  0.000  0.043
    2  0.000  0.043  0.000  0.000  0.000  0.000  0.000  0.000  0.000  0.043
    3  0.000  0.043  0.000  0.000  0.000  0.000  0.000  0.000  0.000  0.043
    4  0.000  0.043  0.000  0.000  0.000  0.000  0.000  0.000  0.000  0.043
    5  0.000  0.000  0.028  0.007  0.000  0.000  0.000  0.000  0.000  0.036
    6  0.000  0.000  0.028  0.007  0.000  0.000  0.000  0.000  0.000  0.036
    7  0.000  0.000  0.028  0.007  0.000  0.000  0.000  0.000  0.000  0.036
    8  0.000  0.000  0.028  0.007  0.000  0.000  0.000  0.000  0.000  0.036
    9  0.000  0.019  0.000  0.000  0.000  0.000  0.000  0.000  0.000  0.019
   10  0.000  0.019  0.000  0.000  0.000  0.000  0.000  0.000  0.000  0.019
   11  0.000  0.019  0.000  0.000  0.000  0.000  0.000  0.000  0.000  0.019
   12  0.000  0.019  0.000  0.000  0.000  0.000  0.000  0.000  0.000  0.019
   13  0.000  0.000  0.028  0.007  0.000  0.000  0.000  0.000  0.000  0.036
   14  0.000  0.000  0.028  0.007  0.000  0.000  0.000  0.000  0.000  0.036
   15  0.000  0.000  0.028  0.007  0.000  0.000  0.000  0.000  0.000  0.036
   16  0.000  0.000  0.028  0.007  0.000  0.000  0.000  0.000  0.000  0.036
   17  0.000  0.000  0.000  0.000  0.000  0.000  0.001  0.000  0.000  0.001
   18  0.000  0.000  0.000  0.000  0.000  0.000  0.001  0.000  0.000  0.001
   19  0.000  0.000  0.000  0.000  0.000  0.000  0.001  0.000  0.000  0.001
   20  0.000  0.000  0.000  0.000  0.000  0.000  0.001  0.000  0.000  0.001
   21  0.000  0.000  0.000  0.000  0.000  0.000  0.001  0.000  0.000  0.001
   22  0.000  0.000  0.000  0.000  0.000  0.000  0.001  0.000  0.000  0.001
   23  0.000  0.000  0.000  0.000  0.000  0.000  0.001  0.000  0.000  0.001
   24  0.000  0.000  0.000  0.000  0.000  0.000  0.001  0.000  0.000  0.001
   25  0.000  0.000  0.000  0.000  0.000  0.000  0.000  0.000  0.000  0.000
   26  0.000  0.000  0.000  0.000  0.000  0.000  0.000  0.000  0.000  0.000
   27  0.000  0.000  0.000  0.000  0.000  0.000  0.000  0.000  0.000  0.000
   28  0.000  0.000  0.000  0.000  0.000  0.000  0.000  0.000  0.000  0.000
   29  0.000  0.000  0.000  0.000  0.000  0.000  0.000  0.000  0.000  0.000
   30  0.000  0.000  0.000  0.000  0.000  0.000  0.000  0.000  0.000  0.000
   31  0.000  0.000  0.000  0.000  0.000  0.000  0.000  0.000  0.000  0.000
   32  0.000  0.000  0.000  0.000  0.000  0.000  0.000  0.000  0.000  0.000
tot    0.000  0.251  0.227  0.061  0.001  0.001  0.006  0.000  0.000  0.548
```

In LAK, on a 3×3×3 mesh, the highest filled level is at 1.8229 eV. The settings and the last cycles are below, and then, as a sample of VASP's projections, those of the highest filled band at the first k-point. The atoms are 16 S, 12 K, 4 As, in that order.

```
ENCUT = 500
ISMEAR = 0
SIGMA = 0.03
METAGGA = LAK
LORBIT = 1
RWIGS = 1.1 1.45 1.19

       N       E                     dE             d eps       ncg     rms          rms(c)
DAV:   7    -0.179687495394E+02   -0.89819E-04   -0.98967E-05  2312   0.531E-02    0.466E-02
DAV:   8    -0.179687453922E+02    0.41472E-05   -0.25621E-05  1784   0.363E-02
   1 F= -.17968745E+02 E0= -.17968745E+02  d E =-.168325E-20

band   132 # energy    1.82288601 # occ.  2.00000000
ion      s     py     pz     px    dxy    dyz    dz2    dxz  x2-y2    tot
    1  0.000  0.043  0.000  0.000  0.000  0.000  0.000  0.000  0.000  0.043
    2  0.000  0.043  0.000  0.000  0.000  0.000  0.000  0.000  0.000  0.043
    3  0.000  0.043  0.000  0.000  0.000  0.000  0.000  0.000  0.000  0.043
    4  0.000  0.043  0.000  0.000  0.000  0.000  0.000  0.000  0.000  0.043
    5  0.000  0.000  0.028  0.007  0.000  0.000  0.000  0.000  0.000  0.036
    6  0.000  0.000  0.028  0.007  0.000  0.000  0.000  0.000  0.000  0.036
    7  0.000  0.000  0.028  0.007  0.000  0.000  0.000  0.000  0.000  0.036
    8  0.000  0.000  0.028  0.007  0.000  0.000  0.000  0.000  0.000  0.036
    9  0.000  0.018  0.000  0.000  0.000  0.000  0.000  0.000  0.000  0.018
   10  0.000  0.018  0.000  0.000  0.000  0.000  0.000  0.000  0.000  0.018
   11  0.000  0.018  0.000  0.000  0.000  0.000  0.000  0.000  0.000  0.018
   12  0.000  0.018  0.000  0.000  0.000  0.000  0.000  0.000  0.000  0.018
   13  0.000  0.000  0.028  0.007  0.000  0.000  0.000  0.000  0.000  0.036
   14  0.000  0.000  0.028  0.007  0.000  0.000  0.000  0.000  0.000  0.036
   15  0.000  0.000  0.028  0.007  0.000  0.000  0.000  0.000  0.000  0.036
   16  0.000  0.000  0.028  0.007  0.000  0.000  0.000  0.000  0.000  0.036
   17  0.000  0.000  0.000  0.000  0.000  0.000  0.001  0.000  0.000  0.001
   18  0.000  0.000  0.000  0.000  0.000  0.000  0.001  0.000  0.000  0.001
   19  0.000  0.000  0.000  0.000  0.000  0.000  0.001  0.000  0.000  0.001
   20  0.000  0.000  0.000  0.000  0.000  0.000  0.001  0.000  0.000  0.001
   21  0.000  0.000  0.000  0.000  0.000  0.000  0.001  0.000  0.000  0.001
   22  0.000  0.000  0.000  0.000  0.000  0.000  0.001  0.000  0.000  0.001
   23  0.000  0.000  0.000  0.000  0.000  0.000  0.001  0.000  0.000  0.001
   24  0.000  0.000  0.000  0.000  0.000  0.000  0.001  0.000  0.000  0.001
   25  0.000  0.000  0.000  0.000  0.000  0.000  0.000  0.000  0.000  0.000
   26  0.000  0.000  0.000  0.000  0.000  0.000  0.000  0.000  0.000  0.000
   27  0.000  0.000  0.000  0.000  0.000  0.000  0.000  0.000  0.000  0.000
   28  0.000  0.000  0.000  0.000  0.000  0.000  0.000  0.000  0.000  0.000
   29  0.000  0.000  0.000  0.000  0.000  0.000  0.000  0.000  0.000  0.000
   30  0.000  0.000  0.000  0.000  0.000  0.000  0.000  0.000  0.000  0.000
   31  0.000  0.000  0.000  0.000  0.000  0.000  0.000  0.000  0.000  0.000
   32  0.000  0.000  0.000  0.000  0.000  0.000  0.000  0.000  0.000  0.000
tot    0.000  0.250  0.227  0.061  0.001  0.001  0.006  0.000  0.000  0.546
```

The filled states of r²SCAN, per eV and atom, summed from VASP's projections with a Gaussian of standard deviation 0.15 eV, and the two spectra in barns per eV and atom, are below. Rows with next to no filled states are left out.

| Binding energy (eV) | S s | S p | S d | K s | K p | K d | As s | As p | As d | At 1.5 keV | At 6 keV |
| --- | --- | --- | --- | --- | --- | --- | --- | --- | --- | --- | --- |
| -0.2 | 0.000 | 0.017 | 0.000 | 0.000 | 0.000 | 0.000 | 0.000 | 0.000 | 0.000 | 35.7 | 0.361 |
| 0.0 | 0.000 | 0.173 | 0.000 | 0.000 | 0.001 | 0.003 | 0.000 | 0.001 | 0.001 | 104 | 1.06 |
| 0.2 | 0.001 | 0.535 | 0.000 | 0.001 | 0.005 | 0.010 | 0.000 | 0.002 | 0.002 | 194 | 1.99 |
| 0.4 | 0.002 | 0.688 | 0.000 | 0.001 | 0.008 | 0.013 | 0.001 | 0.003 | 0.004 | 248 | 2.56 |
| 0.6 | 0.002 | 0.551 | 0.001 | 0.001 | 0.008 | 0.010 | 0.001 | 0.004 | 0.007 | 247 | 2.57 |
| 0.8 | 0.001 | 0.487 | 0.001 | 0.001 | 0.009 | 0.008 | 0.000 | 0.005 | 0.014 | 233 | 2.45 |
| 1.0 | 0.002 | 0.527 | 0.001 | 0.002 | 0.011 | 0.008 | 0.000 | 0.005 | 0.018 | 229 | 2.45 |
| 1.2 | 0.003 | 0.507 | 0.001 | 0.003 | 0.013 | 0.007 | 0.000 | 0.004 | 0.017 | 225 | 2.46 |
| 1.4 | 0.003 | 0.462 | 0.001 | 0.006 | 0.012 | 0.005 | 0.000 | 0.003 | 0.016 | 210 | 2.38 |
| 1.6 | 0.003 | 0.438 | 0.001 | 0.010 | 0.009 | 0.004 | 0.000 | 0.003 | 0.015 | 175 | 2.06 |
| 1.8 | 0.002 | 0.244 | 0.000 | 0.007 | 0.005 | 0.002 | 0.000 | 0.001 | 0.008 | 113 | 1.36 |
| 2.0 | 0.000 | 0.044 | 0.000 | 0.001 | 0.001 | 0.000 | 0.000 | 0.000 | 0.001 | 49.4 | 0.602 |
| 2.2 | 0.000 | 0.002 | 0.000 | 0.000 | 0.000 | 0.000 | 0.000 | 0.000 | 0.000 | 13.4 | 0.165 |
| 3.4 | 0.001 | 0.004 | 0.000 | 0.000 | 0.000 | 0.000 | 0.000 | 0.003 | 0.000 | 46.5 | 0.993 |
| 3.6 | 0.012 | 0.070 | 0.002 | 0.000 | 0.001 | 0.001 | 0.000 | 0.041 | 0.000 | 149 | 3.16 |
| 3.8 | 0.043 | 0.273 | 0.007 | 0.001 | 0.004 | 0.002 | 0.000 | 0.160 | 0.001 | 291 | 6.15 |
| 4.0 | 0.054 | 0.384 | 0.010 | 0.001 | 0.007 | 0.003 | 0.000 | 0.223 | 0.001 | 368 | 7.72 |
| 4.2 | 0.037 | 0.307 | 0.007 | 0.001 | 0.007 | 0.002 | 0.000 | 0.175 | 0.001 | 311 | 6.47 |
| 4.4 | 0.013 | 0.115 | 0.003 | 0.001 | 0.003 | 0.001 | 0.000 | 0.064 | 0.000 | 175 | 3.61 |
| 4.6 | 0.001 | 0.012 | 0.000 | 0.000 | 0.000 | 0.000 | 0.000 | 0.007 | 0.000 | 62.8 | 1.29 |
| 4.8 | 0.000 | 0.000 | 0.000 | 0.000 | 0.000 | 0.000 | 0.000 | 0.000 | 0.000 | 13.8 | 0.281 |
| 7.4 | 0.005 | 0.001 | 0.000 | 0.000 | 0.000 | 0.000 | 0.003 | 0.000 | 0.000 | 63.7 | 2.63 |
| 7.6 | 0.067 | 0.017 | 0.001 | 0.000 | 0.002 | 0.000 | 0.041 | 0.000 | 0.000 | 172 | 7.1 |
| 7.8 | 0.185 | 0.048 | 0.003 | 0.000 | 0.005 | 0.000 | 0.113 | 0.000 | 0.000 | 268 | 11.1 |
| 8.0 | 0.145 | 0.039 | 0.003 | 0.001 | 0.004 | 0.000 | 0.090 | 0.000 | 0.000 | 246 | 10.2 |
| 8.2 | 0.040 | 0.011 | 0.001 | 0.000 | 0.001 | 0.000 | 0.025 | 0.000 | 0.000 | 135 | 5.57 |
| 8.4 | 0.004 | 0.001 | 0.000 | 0.000 | 0.000 | 0.000 | 0.002 | 0.000 | 0.000 | 44.6 | 1.85 |
| 11.2 | 0.008 | 0.000 | 0.000 | 0.000 | 0.002 | 0.000 | 0.000 | 0.001 | 0.000 | 137 | 4.23 |
| 11.4 | 0.159 | 0.002 | 0.000 | 0.000 | 0.040 | 0.000 | 0.000 | 0.013 | 0.002 | 447 | 13.8 |
| 11.6 | 0.737 | 0.011 | 0.001 | 0.000 | 0.159 | 0.000 | 0.000 | 0.059 | 0.009 | 832 | 25.9 |
| 11.8 | 0.879 | 0.013 | 0.001 | 0.000 | 0.162 | 0.000 | 0.000 | 0.070 | 0.010 | 888 | 27.7 |
| 12.0 | 0.260 | 0.004 | 0.000 | 0.000 | 0.044 | 0.000 | 0.000 | 0.021 | 0.003 | 568 | 17.2 |
| 12.2 | 0.017 | 0.000 | 0.000 | 0.000 | 0.014 | 0.000 | 0.000 | 0.001 | 0.000 | 383 | 8.27 |
| 12.4 | 0.003 | 0.000 | 0.000 | 0.000 | 0.350 | 0.000 | 0.001 | 0.000 | 0.000 | 755 | 10.1 |
| 12.6 | 0.033 | 0.002 | 0.000 | 0.000 | 2.186 | 0.000 | 0.006 | 0.002 | 0.000 | 1490 | 18.9 |
| 12.8 | 0.082 | 0.003 | 0.000 | 0.000 | 3.010 | 0.000 | 0.007 | 0.006 | 0.000 | 1850 | 23.5 |
| 13.0 | 0.053 | 0.001 | 0.000 | 0.000 | 1.419 | 0.000 | 0.003 | 0.004 | 0.000 | 1610 | 20.6 |
| 13.2 | 0.036 | 0.001 | 0.000 | 0.000 | 1.644 | 0.000 | 0.003 | 0.002 | 0.000 | 1260 | 15.9 |
| 13.4 | 0.028 | 0.001 | 0.000 | 0.000 | 1.188 | 0.000 | 0.002 | 0.001 | 0.000 | 853 | 10.8 |
| 13.6 | 0.005 | 0.000 | 0.000 | 0.000 | 0.173 | 0.000 | 0.000 | 0.000 | 0.000 | 392 | 4.93 |
| 13.8 | 0.000 | 0.000 | 0.000 | 0.000 | 0.005 | 0.000 | 0.000 | 0.000 | 0.000 | 105 | 1.32 |
| 14.6 | 0.012 | 0.001 | 0.000 | 0.000 | 0.001 | 0.000 | 0.012 | 0.000 | 0.000 | 114 | 5.12 |
| 14.8 | 0.111 | 0.014 | 0.003 | 0.000 | 0.008 | 0.000 | 0.119 | 0.000 | 0.000 | 250 | 11.3 |
| 15.0 | 0.184 | 0.023 | 0.004 | 0.000 | 0.014 | 0.000 | 0.196 | 0.000 | 0.000 | 298 | 13.4 |
| 15.2 | 0.052 | 0.007 | 0.001 | 0.000 | 0.004 | 0.000 | 0.055 | 0.000 | 0.000 | 192 | 8.64 |
| 15.4 | 0.003 | 0.000 | 0.000 | 0.000 | 0.000 | 0.000 | 0.003 | 0.000 | 0.000 | 66.8 | 3.01 |
| 29.4 | 0.000 | 0.000 | 0.000 | 0.001 | 0.000 | 0.000 | 0.000 | 0.000 | 0.000 | 123 | 4.88 |
| 29.6 | 0.000 | 0.000 | 0.000 | 0.067 | 0.000 | 0.000 | 0.000 | 0.000 | 0.000 | 512 | 20.4 |
| 29.8 | 0.000 | 0.000 | 0.000 | 0.695 | 0.000 | 0.000 | 0.000 | 0.000 | 0.000 | 1170 | 46.4 |
| 30.0 | 0.000 | 0.000 | 0.000 | 1.222 | 0.000 | 0.000 | 0.000 | 0.000 | 0.000 | 1510 | 59.9 |
| 30.2 | 0.000 | 0.000 | 0.000 | 0.458 | 0.000 | 0.000 | 0.000 | 0.000 | 0.000 | 1280 | 51.1 |
| 30.4 | 0.000 | 0.000 | 0.000 | 0.542 | 0.000 | 0.000 | 0.000 | 0.000 | 0.000 | 987 | 39.2 |
| 30.6 | 0.000 | 0.000 | 0.000 | 0.481 | 0.000 | 0.000 | 0.000 | 0.000 | 0.000 | 705 | 28 |
| 30.8 | 0.000 | 0.000 | 0.000 | 0.075 | 0.000 | 0.000 | 0.000 | 0.000 | 0.000 | 343 | 13.7 |
| 31.0 | 0.000 | 0.000 | 0.000 | 0.002 | 0.000 | 0.000 | 0.000 | 0.000 | 0.000 | 95.7 | 3.81 |

The peaks at 1.5 keV are below. A peak's place in LAK is the energy that has the same share of the electrons above it.

| Phase | Binding energy (eV) | In LAK (eV) | Height (b/eV per atom) | Made of |
| --- | --- | --- | --- | --- |
| K3AsS4 | 0.5 ± <0.1 | 0.5 | 252 | S p 95% |
| K3AsS4 | 4.0 ± <0.1 | 4.0 | 368 | As p 51%, S p 33%, S s 14% |
| K3AsS4 | 7.9 ± <0.1 | 7.9 | 274 | S s 58%, As s 36% |
| K3AsS4 | 11.7 ± 0.1 | 11.8 | 921 | S s 83%, K p 11% |
| K3AsS4 | 12.8 ± 0.1 | 12.9 | 1850 | K p 96% |
| K3AsS4 | 15.0 ± 0.1 | 15.1 | 298 | As s 49%, S s 47% |
| K3AsS4 | 30.0 ± 0.4 | 30.4 | 1510 | K s 100% |

### S, a competing phase

In r²SCAN, on a 4×4×3 mesh, the highest filled level is at 2.4832 eV. The settings and the last cycles are below, and then, as a sample of VASP's projections, those of the highest filled band at the first k-point. The atoms are 32 S, in that order.

```
ENCUT = 500
ISMEAR = 0
SIGMA = 0.03
METAGGA = R2SCAN
LORBIT = 1
RWIGS = 1.1

       N       E                     dE             d eps       ncg     rms          rms(c)
DAV:   5    -0.255742417383E+03   -0.44133E-04   -0.12016E-03  5884   0.855E-02    0.113E-01
DAV:   6    -0.255742419913E+03   -0.25301E-05   -0.11681E-04  4292   0.305E-02
   1 F= -.25574242E+03 E0= -.25574242E+03  d E =-.410674E-15

band    96 # energy    2.48322835 # occ.  2.00000000
ion      s     py     pz     px    dxy    dyz    dz2    dxz  x2-y2    tot
    1  0.001  0.005  0.001  0.013  0.000  0.000  0.000  0.000  0.000  0.020
    2  0.001  0.005  0.001  0.013  0.000  0.000  0.000  0.000  0.000  0.020
    3  0.001  0.005  0.001  0.013  0.000  0.000  0.000  0.000  0.000  0.020
    4  0.001  0.005  0.001  0.013  0.000  0.000  0.000  0.000  0.000  0.020
    5  0.001  0.005  0.001  0.013  0.000  0.000  0.000  0.000  0.000  0.020
    6  0.001  0.005  0.001  0.013  0.000  0.000  0.000  0.000  0.000  0.020
    7  0.001  0.005  0.001  0.013  0.000  0.000  0.000  0.000  0.000  0.020
    8  0.001  0.005  0.001  0.013  0.000  0.000  0.000  0.000  0.000  0.020
    9  0.001  0.004  0.000  0.012  0.000  0.000  0.001  0.000  0.000  0.017
   10  0.001  0.004  0.000  0.012  0.000  0.000  0.001  0.000  0.000  0.017
   11  0.001  0.004  0.000  0.012  0.000  0.000  0.001  0.000  0.000  0.017
   12  0.001  0.004  0.000  0.012  0.000  0.000  0.001  0.000  0.000  0.017
   13  0.001  0.004  0.000  0.012  0.000  0.000  0.001  0.000  0.000  0.017
   14  0.001  0.004  0.000  0.012  0.000  0.000  0.001  0.000  0.000  0.017
   15  0.001  0.004  0.000  0.012  0.000  0.000  0.001  0.000  0.000  0.017
   16  0.001  0.004  0.000  0.012  0.000  0.000  0.001  0.000  0.000  0.017
   17  0.000  0.006  0.000  0.013  0.000  0.000  0.001  0.000  0.000  0.020
   18  0.000  0.006  0.000  0.013  0.000  0.000  0.001  0.000  0.000  0.020
   19  0.000  0.006  0.000  0.013  0.000  0.000  0.001  0.000  0.000  0.020
   20  0.000  0.006  0.000  0.013  0.000  0.000  0.001  0.000  0.000  0.020
   21  0.000  0.006  0.000  0.013  0.000  0.000  0.001  0.000  0.000  0.020
   22  0.000  0.006  0.000  0.013  0.000  0.000  0.001  0.000  0.000  0.020
   23  0.000  0.006  0.000  0.013  0.000  0.000  0.001  0.000  0.000  0.020
   24  0.000  0.006  0.000  0.013  0.000  0.000  0.001  0.000  0.000  0.020
   25  0.001  0.006  0.000  0.014  0.000  0.000  0.000  0.000  0.000  0.023
   26  0.001  0.006  0.000  0.014  0.000  0.000  0.000  0.000  0.000  0.023
   27  0.001  0.006  0.000  0.014  0.000  0.000  0.000  0.000  0.000  0.023
   28  0.001  0.006  0.000  0.014  0.000  0.000  0.000  0.000  0.000  0.023
   29  0.001  0.006  0.000  0.014  0.000  0.000  0.000  0.000  0.000  0.023
   30  0.001  0.006  0.000  0.014  0.000  0.000  0.000  0.000  0.000  0.023
   31  0.001  0.006  0.000  0.014  0.000  0.000  0.000  0.000  0.000  0.023
   32  0.001  0.006  0.000  0.014  0.000  0.000  0.000  0.000  0.000  0.023
tot    0.023  0.171  0.011  0.410  0.005  0.005  0.011  0.004  0.001  0.641
```

In LAK, on a 4×4×3 mesh, the highest filled level is at 2.4249 eV. The settings and the last cycles are below, and then, as a sample of VASP's projections, those of the highest filled band at the first k-point. The atoms are 32 S, in that order.

```
ENCUT = 500
ISMEAR = 0
SIGMA = 0.03
METAGGA = LAK
LORBIT = 1
RWIGS = 1.1

       N       E                     dE             d eps       ncg     rms          rms(c)
DAV:   7    -0.670877090649E+02   -0.61658E-04   -0.16005E-04  4556   0.361E-02    0.196E-02
DAV:   8    -0.670877020322E+02    0.70327E-05   -0.13996E-05  2836   0.123E-02
   1 F= -.67087702E+02 E0= -.67087702E+02  d E =-.315602E-12

band    96 # energy    2.42491269 # occ.  2.00000000
ion      s     py     pz     px    dxy    dyz    dz2    dxz  x2-y2    tot
    1  0.001  0.005  0.001  0.013  0.000  0.000  0.000  0.000  0.000  0.020
    2  0.001  0.005  0.001  0.013  0.000  0.000  0.000  0.000  0.000  0.020
    3  0.001  0.005  0.001  0.013  0.000  0.000  0.000  0.000  0.000  0.020
    4  0.001  0.005  0.001  0.013  0.000  0.000  0.000  0.000  0.000  0.020
    5  0.001  0.005  0.001  0.013  0.000  0.000  0.000  0.000  0.000  0.020
    6  0.001  0.005  0.001  0.013  0.000  0.000  0.000  0.000  0.000  0.020
    7  0.001  0.005  0.001  0.013  0.000  0.000  0.000  0.000  0.000  0.020
    8  0.001  0.005  0.001  0.013  0.000  0.000  0.000  0.000  0.000  0.020
    9  0.001  0.004  0.000  0.011  0.000  0.000  0.001  0.000  0.000  0.017
   10  0.001  0.004  0.000  0.011  0.000  0.000  0.001  0.000  0.000  0.017
   11  0.001  0.004  0.000  0.011  0.000  0.000  0.001  0.000  0.000  0.017
   12  0.001  0.004  0.000  0.011  0.000  0.000  0.001  0.000  0.000  0.017
   13  0.001  0.004  0.000  0.011  0.000  0.000  0.001  0.000  0.000  0.017
   14  0.001  0.004  0.000  0.011  0.000  0.000  0.001  0.000  0.000  0.017
   15  0.001  0.004  0.000  0.011  0.000  0.000  0.001  0.000  0.000  0.017
   16  0.001  0.004  0.000  0.011  0.000  0.000  0.001  0.000  0.000  0.017
   17  0.000  0.006  0.000  0.013  0.000  0.000  0.001  0.000  0.000  0.020
   18  0.000  0.006  0.000  0.013  0.000  0.000  0.001  0.000  0.000  0.020
   19  0.000  0.006  0.000  0.013  0.000  0.000  0.001  0.000  0.000  0.020
   20  0.000  0.006  0.000  0.013  0.000  0.000  0.001  0.000  0.000  0.020
   21  0.000  0.006  0.000  0.013  0.000  0.000  0.001  0.000  0.000  0.020
   22  0.000  0.006  0.000  0.013  0.000  0.000  0.001  0.000  0.000  0.020
   23  0.000  0.006  0.000  0.013  0.000  0.000  0.001  0.000  0.000  0.020
   24  0.000  0.006  0.000  0.013  0.000  0.000  0.001  0.000  0.000  0.020
   25  0.001  0.006  0.000  0.014  0.000  0.000  0.000  0.000  0.000  0.022
   26  0.001  0.006  0.000  0.014  0.000  0.000  0.000  0.000  0.000  0.022
   27  0.001  0.006  0.000  0.014  0.000  0.000  0.000  0.000  0.000  0.022
   28  0.001  0.006  0.000  0.014  0.000  0.000  0.000  0.000  0.000  0.022
   29  0.001  0.006  0.000  0.014  0.000  0.000  0.000  0.000  0.000  0.022
   30  0.001  0.006  0.000  0.014  0.000  0.000  0.000  0.000  0.000  0.022
   31  0.001  0.006  0.000  0.014  0.000  0.000  0.000  0.000  0.000  0.022
   32  0.001  0.006  0.000  0.014  0.000  0.000  0.000  0.000  0.000  0.022
tot    0.023  0.170  0.011  0.409  0.005  0.005  0.011  0.004  0.001  0.639
```

The filled states of r²SCAN, per eV and atom, summed from VASP's projections with a Gaussian of standard deviation 0.15 eV, and the two spectra in barns per eV and atom, are below. Rows with next to no filled states are left out.

| Binding energy (eV) | S s | S p | S d | At 1.5 keV | At 6 keV |
| --- | --- | --- | --- | --- | --- |
| -0.2 | 0.000 | 0.006 | 0.000 | 10.6 | 0.127 |
| 0.0 | 0.002 | 0.050 | 0.002 | 29.6 | 0.354 |
| 0.2 | 0.005 | 0.134 | 0.006 | 58.7 | 0.703 |
| 0.4 | 0.006 | 0.165 | 0.008 | 105 | 1.26 |
| 0.6 | 0.012 | 0.350 | 0.017 | 187 | 2.23 |
| 0.8 | 0.024 | 0.723 | 0.035 | 285 | 3.39 |
| 1.0 | 0.028 | 0.851 | 0.040 | 341 | 4.04 |
| 1.2 | 0.025 | 0.764 | 0.034 | 335 | 3.97 |
| 1.4 | 0.022 | 0.659 | 0.026 | 293 | 3.5 |
| 1.6 | 0.020 | 0.544 | 0.021 | 233 | 2.8 |
| 1.8 | 0.013 | 0.351 | 0.013 | 155 | 1.87 |
| 2.0 | 0.004 | 0.110 | 0.004 | 77.1 | 0.935 |
| 2.2 | 0.000 | 0.014 | 0.001 | 30.8 | 0.384 |
| 2.4 | 0.002 | 0.021 | 0.002 | 24.1 | 0.34 |
| 2.6 | 0.007 | 0.079 | 0.006 | 42.4 | 0.645 |
| 2.8 | 0.013 | 0.131 | 0.009 | 67.5 | 1.08 |
| 3.0 | 0.023 | 0.170 | 0.012 | 85.8 | 1.41 |
| 3.2 | 0.021 | 0.146 | 0.009 | 98.9 | 1.61 |
| 3.4 | 0.018 | 0.185 | 0.006 | 130 | 2.06 |
| 3.6 | 0.037 | 0.374 | 0.009 | 187 | 2.92 |
| 3.8 | 0.053 | 0.469 | 0.011 | 237 | 3.75 |
| 4.0 | 0.057 | 0.482 | 0.011 | 257 | 4.11 |
| 4.2 | 0.056 | 0.487 | 0.011 | 242 | 3.85 |
| 4.4 | 0.039 | 0.368 | 0.008 | 193 | 3.04 |
| 4.6 | 0.020 | 0.210 | 0.005 | 139 | 2.11 |
| 4.8 | 0.015 | 0.191 | 0.005 | 106 | 1.56 |
| 5.0 | 0.014 | 0.192 | 0.005 | 91.7 | 1.34 |
| 5.2 | 0.011 | 0.130 | 0.003 | 90.7 | 1.42 |
| 5.4 | 0.025 | 0.167 | 0.004 | 113 | 1.93 |
| 5.6 | 0.045 | 0.263 | 0.006 | 150 | 2.64 |
| 5.8 | 0.049 | 0.313 | 0.007 | 172 | 3 |
| 6.0 | 0.045 | 0.313 | 0.007 | 164 | 2.77 |
| 6.2 | 0.026 | 0.211 | 0.005 | 142 | 2.15 |
| 6.4 | 0.006 | 0.272 | 0.013 | 131 | 1.63 |
| 6.6 | 0.002 | 0.399 | 0.022 | 115 | 1.24 |
| 6.8 | 0.001 | 0.135 | 0.007 | 70.8 | 0.718 |
| 7.0 | 0.000 | 0.009 | 0.001 | 25.6 | 0.256 |
| 8.2 | 0.002 | 0.000 | 0.000 | 27 | 0.903 |
| 8.4 | 0.038 | 0.004 | 0.000 | 89 | 2.97 |
| 8.6 | 0.166 | 0.018 | 0.001 | 177 | 5.92 |
| 8.8 | 0.215 | 0.024 | 0.001 | 231 | 7.71 |
| 9.0 | 0.189 | 0.024 | 0.001 | 217 | 7.22 |
| 9.2 | 0.126 | 0.017 | 0.000 | 151 | 5.03 |
| 9.4 | 0.035 | 0.005 | 0.000 | 73.9 | 2.46 |
| 9.6 | 0.003 | 0.000 | 0.000 | 23.4 | 0.776 |
| 10.4 | 0.001 | 0.000 | 0.000 | 47.1 | 1.51 |
| 10.6 | 0.041 | 0.012 | 0.001 | 192 | 6.17 |
| 10.8 | 0.349 | 0.098 | 0.011 | 440 | 14.1 |
| 11.0 | 0.663 | 0.185 | 0.020 | 567 | 18.2 |
| 11.2 | 0.297 | 0.082 | 0.009 | 413 | 13.3 |
| 11.4 | 0.031 | 0.009 | 0.001 | 170 | 5.47 |
| 11.6 | 0.001 | 0.000 | 0.000 | 39.6 | 1.27 |
| 13.6 | 0.016 | 0.003 | 0.000 | 143 | 4.68 |
| 13.8 | 0.236 | 0.044 | 0.006 | 389 | 12.8 |
| 14.0 | 0.710 | 0.132 | 0.018 | 590 | 19.4 |
| 14.2 | 0.454 | 0.084 | 0.012 | 498 | 16.3 |
| 14.4 | 0.061 | 0.011 | 0.002 | 234 | 7.67 |
| 14.6 | 0.002 | 0.000 | 0.000 | 60.9 | 2 |
| 15.8 | 0.007 | 0.001 | 0.000 | 109 | 3.64 |
| 16.0 | 0.159 | 0.016 | 0.003 | 338 | 11.3 |
| 16.2 | 0.676 | 0.067 | 0.011 | 585 | 19.6 |
| 16.4 | 0.605 | 0.060 | 0.009 | 567 | 19 |
| 16.6 | 0.121 | 0.012 | 0.002 | 337 | 11.3 |
| 16.8 | 0.044 | 0.003 | 0.000 | 221 | 7.41 |
| 17.0 | 0.267 | 0.020 | 0.003 | 282 | 9.5 |
| 17.2 | 0.371 | 0.027 | 0.004 | 305 | 10.3 |
| 17.4 | 0.111 | 0.008 | 0.001 | 192 | 6.47 |
| 17.6 | 0.008 | 0.001 | 0.000 | 67.8 | 2.28 |

The peaks at 1.5 keV are below. A peak's place in LAK is the energy that has the same share of the electrons above it.

| Phase | Binding energy (eV) | In LAK (eV) | Height (b/eV per atom) | Made of |
| --- | --- | --- | --- | --- |
| S | 1.1 ± <0.1 | 1.1 | 344 | S p 91% |
| S | 4.0 ± <0.1 | 4.0 | 257 | S p 74%, S s 26% |
| S | 5.8 ± <0.1 | 5.8 | 172 | S p 68%, S s 32% |
| S | 8.9 ± <0.1 | 8.9 | 232 | S s 96% |
| S | 11.0 ± 0.1 | 11.1 | 567 | S s 92% |
| S | 14.0 ± 0.1 | 14.1 | 590 | S s 94% |
| S | 16.3 ± 0.1 | 16.4 | 618 | S s 97% |
| S | 17.1 ± 0.1 | 17.2 | 311 | S s 98% |

### HgS, a competing phase

In r²SCAN, on a 8×8×3 mesh, the highest filled level is at 3.6920 eV. The settings and the last cycles are below, and then, as a sample of VASP's projections, those of the highest filled band at the first k-point. The atoms are 3 S, 3 Hg, in that order.

```
ENCUT = 500
ISMEAR = 0
SIGMA = 0.03
METAGGA = R2SCAN
LORBIT = 1
RWIGS = 1.1 1.32

       N       E                     dE             d eps       ncg     rms          rms(c)
DAV:   6    -0.173240802122E+03    0.17419E-04   -0.81558E-05  3200   0.890E-02    0.381E-02
DAV:   7    -0.173240801716E+03    0.40536E-06   -0.95340E-06  1874   0.227E-02
   1 F= -.17324080E+03 E0= -.17324080E+03  d E =-.536107E-25

band    39 # energy    3.65453223 # occ.  2.00000000
ion      s     py     pz     px    dxy    dyz    dz2    dxz  x2-y2  fy3x2   fxyz   fyz2    fz3   fxz2   fzx2    fx3    tot
    1  0.000  0.016  0.018  0.193  0.000  0.000  0.000  0.000  0.000  0.000  0.000  0.000  0.000  0.000  0.000  0.000  0.227
    2  0.000  0.197  0.018  0.012  0.000  0.000  0.000  0.000  0.000  0.000  0.000  0.000  0.000  0.000  0.000  0.000  0.227
    3  0.000  0.036  0.000  0.012  0.000  0.000  0.000  0.000  0.000  0.000  0.000  0.000  0.000  0.000  0.000  0.000  0.049
    4  0.003  0.000  0.001  0.000  0.003  0.001  0.005  0.008  0.017  0.000  0.000  0.000  0.000  0.000  0.000  0.000  0.037
    5  0.003  0.000  0.001  0.000  0.019  0.008  0.005  0.001  0.000  0.000  0.000  0.000  0.000  0.000  0.000  0.000  0.037
    6  0.011  0.000  0.000  0.000  0.001  0.008  0.020  0.023  0.000  0.000  0.000  0.000  0.000  0.000  0.001  0.000  0.066
tot    0.018  0.249  0.037  0.217  0.023  0.016  0.031  0.032  0.017  0.000  0.001  0.000  0.000  0.000  0.002  0.000  0.642
```

In LAK, on a 8×8×3 mesh, the highest filled level is at 3.7833 eV. The settings and the last cycles are below, and then, as a sample of VASP's projections, those of the highest filled band at the first k-point. The atoms are 3 S, 3 Hg, in that order.

```
ENCUT = 500
ISMEAR = 0
SIGMA = 0.03
METAGGA = LAK
LORBIT = 1
RWIGS = 1.1 1.32

       N       E                     dE             d eps       ncg     rms          rms(c)
DAV:   6     0.167144734813E+03    0.16227E-04   -0.19786E-04  3600   0.167E-01    0.549E-02
DAV:   7     0.167144730683E+03   -0.41293E-05   -0.44715E-05  2610   0.450E-02
   1 F= 0.16714473E+03 E0= 0.16714473E+03  d E =-.237269E-77

band    39 # energy    3.74378615 # occ.  2.00000000
ion      s     py     pz     px    dxy    dyz    dz2    dxz  x2-y2  fy3x2   fxyz   fyz2    fz3   fxz2   fzx2    fx3    tot
    1  0.000  0.016  0.018  0.192  0.000  0.000  0.000  0.000  0.000  0.000  0.000  0.000  0.000  0.000  0.000  0.000  0.226
    2  0.000  0.192  0.018  0.013  0.000  0.000  0.000  0.000  0.000  0.000  0.000  0.000  0.000  0.000  0.000  0.000  0.223
    3  0.000  0.038  0.000  0.012  0.000  0.000  0.000  0.000  0.000  0.000  0.000  0.000  0.000  0.000  0.000  0.000  0.050
    4  0.003  0.000  0.001  0.000  0.003  0.001  0.005  0.008  0.017  0.000  0.000  0.000  0.000  0.000  0.000  0.000  0.037
    5  0.003  0.000  0.001  0.000  0.019  0.008  0.005  0.001  0.000  0.000  0.000  0.000  0.000  0.000  0.000  0.000  0.038
    6  0.012  0.000  0.000  0.000  0.001  0.008  0.020  0.023  0.000  0.000  0.000  0.000  0.000  0.000  0.001  0.000  0.067
tot    0.019  0.246  0.037  0.216  0.023  0.017  0.031  0.032  0.017  0.000  0.001  0.000  0.000  0.000  0.002  0.000  0.641
```

The filled states of r²SCAN, per eV and atom, summed from VASP's projections with a Gaussian of standard deviation 0.15 eV, and the two spectra in barns per eV and atom, are below. Rows with next to no filled states are left out.

| Binding energy (eV) | S s | S p | S d | Hg s | Hg p | Hg d | At 1.5 keV | At 6 keV |
| --- | --- | --- | --- | --- | --- | --- | --- | --- |
| -0.2 | 0.000 | 0.014 | 0.000 | 0.001 | 0.000 | 0.004 | 46.6 | 1.44 |
| 0.0 | 0.000 | 0.079 | 0.000 | 0.005 | 0.001 | 0.019 | 125 | 3.89 |
| 0.2 | 0.001 | 0.184 | 0.000 | 0.012 | 0.004 | 0.043 | 246 | 7.78 |
| 0.4 | 0.002 | 0.323 | 0.001 | 0.024 | 0.011 | 0.077 | 376 | 12 |
| 0.6 | 0.004 | 0.405 | 0.002 | 0.030 | 0.017 | 0.095 | 450 | 14.5 |
| 0.8 | 0.004 | 0.360 | 0.002 | 0.021 | 0.018 | 0.081 | 450 | 14.5 |
| 1.0 | 0.006 | 0.324 | 0.002 | 0.016 | 0.021 | 0.072 | 419 | 13.5 |
| 1.2 | 0.007 | 0.308 | 0.002 | 0.018 | 0.024 | 0.067 | 398 | 13 |
| 1.4 | 0.008 | 0.314 | 0.002 | 0.020 | 0.028 | 0.059 | 392 | 13 |
| 1.6 | 0.008 | 0.350 | 0.002 | 0.021 | 0.036 | 0.061 | 391 | 13.1 |
| 1.8 | 0.007 | 0.329 | 0.002 | 0.020 | 0.038 | 0.055 | 376 | 12.8 |
| 2.0 | 0.006 | 0.296 | 0.002 | 0.019 | 0.039 | 0.051 | 344 | 11.9 |
| 2.2 | 0.006 | 0.236 | 0.001 | 0.020 | 0.033 | 0.042 | 306 | 10.9 |
| 2.4 | 0.006 | 0.201 | 0.001 | 0.025 | 0.030 | 0.037 | 275 | 10.1 |
| 2.6 | 0.005 | 0.192 | 0.001 | 0.021 | 0.031 | 0.037 | 251 | 9.42 |
| 2.8 | 0.007 | 0.150 | 0.001 | 0.023 | 0.024 | 0.032 | 227 | 8.79 |
| 3.0 | 0.009 | 0.115 | 0.001 | 0.032 | 0.017 | 0.028 | 215 | 8.69 |
| 3.2 | 0.012 | 0.092 | 0.001 | 0.038 | 0.012 | 0.028 | 242 | 10.3 |
| 3.4 | 0.016 | 0.114 | 0.001 | 0.071 | 0.012 | 0.049 | 333 | 14.7 |
| 3.6 | 0.018 | 0.138 | 0.001 | 0.111 | 0.014 | 0.080 | 489 | 21.9 |
| 3.8 | 0.017 | 0.144 | 0.002 | 0.158 | 0.011 | 0.134 | 688 | 30.9 |
| 4.0 | 0.019 | 0.179 | 0.002 | 0.226 | 0.012 | 0.218 | 825 | 36.9 |
| 4.2 | 0.014 | 0.143 | 0.002 | 0.190 | 0.008 | 0.196 | 748 | 33.4 |
| 4.4 | 0.005 | 0.066 | 0.001 | 0.091 | 0.003 | 0.103 | 487 | 21.7 |
| 4.6 | 0.001 | 0.020 | 0.000 | 0.028 | 0.001 | 0.034 | 227 | 10 |
| 4.8 | 0.000 | 0.002 | 0.000 | 0.003 | 0.000 | 0.004 | 76.3 | 3.34 |
| 5.0 | 0.000 | 0.000 | 0.000 | 0.000 | 0.000 | 0.000 | 42.5 | 1.7 |
| 5.2 | 0.001 | 0.000 | 0.000 | 0.000 | 0.000 | 0.008 | 158 | 5.96 |
| 5.4 | 0.006 | 0.003 | 0.000 | 0.001 | 0.000 | 0.073 | 681 | 25.6 |
| 5.6 | 0.020 | 0.010 | 0.001 | 0.002 | 0.001 | 0.325 | 2330 | 87.8 |
| 5.8 | 0.027 | 0.016 | 0.001 | 0.002 | 0.002 | 1.387 | 5810 | 219 |
| 6.0 | 0.021 | 0.022 | 0.003 | 0.003 | 0.003 | 3.937 | 9820 | 370 |
| 6.2 | 0.014 | 0.036 | 0.006 | 0.005 | 0.003 | 4.383 | 11300 | 426 |
| 6.4 | 0.012 | 0.057 | 0.008 | 0.007 | 0.004 | 2.940 | 9900 | 373 |
| 6.6 | 0.016 | 0.096 | 0.009 | 0.008 | 0.005 | 2.408 | 7860 | 296 |
| 6.8 | 0.024 | 0.125 | 0.008 | 0.012 | 0.006 | 2.055 | 5940 | 223 |
| 7.0 | 0.026 | 0.100 | 0.005 | 0.010 | 0.004 | 1.109 | 3880 | 146 |
| 7.2 | 0.016 | 0.058 | 0.003 | 0.008 | 0.002 | 0.427 | 2220 | 83.4 |
| 7.4 | 0.017 | 0.074 | 0.004 | 0.014 | 0.003 | 0.403 | 1460 | 54.6 |
| 7.6 | 0.009 | 0.069 | 0.005 | 0.016 | 0.002 | 0.359 | 1210 | 45.3 |
| 7.8 | 0.003 | 0.075 | 0.005 | 0.021 | 0.001 | 0.376 | 956 | 36 |
| 8.0 | 0.001 | 0.028 | 0.002 | 0.008 | 0.000 | 0.134 | 553 | 20.8 |
| 8.2 | 0.000 | 0.002 | 0.000 | 0.001 | 0.000 | 0.010 | 198 | 7.46 |
| 12.0 | 0.008 | 0.000 | 0.000 | 0.000 | 0.000 | 0.000 | 88.8 | 3.18 |
| 12.2 | 0.129 | 0.001 | 0.000 | 0.001 | 0.005 | 0.003 | 274 | 9.84 |
| 12.4 | 0.448 | 0.003 | 0.000 | 0.003 | 0.017 | 0.015 | 524 | 18.9 |
| 12.6 | 0.520 | 0.004 | 0.000 | 0.009 | 0.017 | 0.030 | 702 | 25.4 |
| 12.8 | 0.468 | 0.005 | 0.000 | 0.016 | 0.011 | 0.047 | 781 | 28.4 |
| 13.0 | 0.497 | 0.006 | 0.001 | 0.025 | 0.007 | 0.070 | 796 | 29.1 |
| 13.2 | 0.457 | 0.006 | 0.001 | 0.029 | 0.004 | 0.069 | 695 | 25.6 |
| 13.4 | 0.249 | 0.003 | 0.000 | 0.019 | 0.002 | 0.035 | 471 | 17.4 |
| 13.6 | 0.104 | 0.001 | 0.000 | 0.010 | 0.000 | 0.013 | 240 | 8.89 |
| 13.8 | 0.024 | 0.000 | 0.000 | 0.002 | 0.000 | 0.003 | 90.6 | 3.38 |
| 14.0 | 0.002 | 0.000 | 0.000 | 0.000 | 0.000 | 0.000 | 24.2 | 0.904 |

The peaks at 1.5 keV are below. A peak's place in LAK is the energy that has the same share of the electrons above it.

| Phase | Binding energy (eV) | In LAK (eV) | Height (b/eV per atom) | Made of |
| --- | --- | --- | --- | --- |
| HgS | 4.0 ± 0.1 | 3.9 | 825 | Hg d 67%, Hg s 22% |
| HgS | 6.2 ± <0.1 | 6.2 | 11300 | Hg d 100% |
| HgS | 12.9 ± 0.1 | 13.0 | 798 | S s 75%, Hg d 21% |

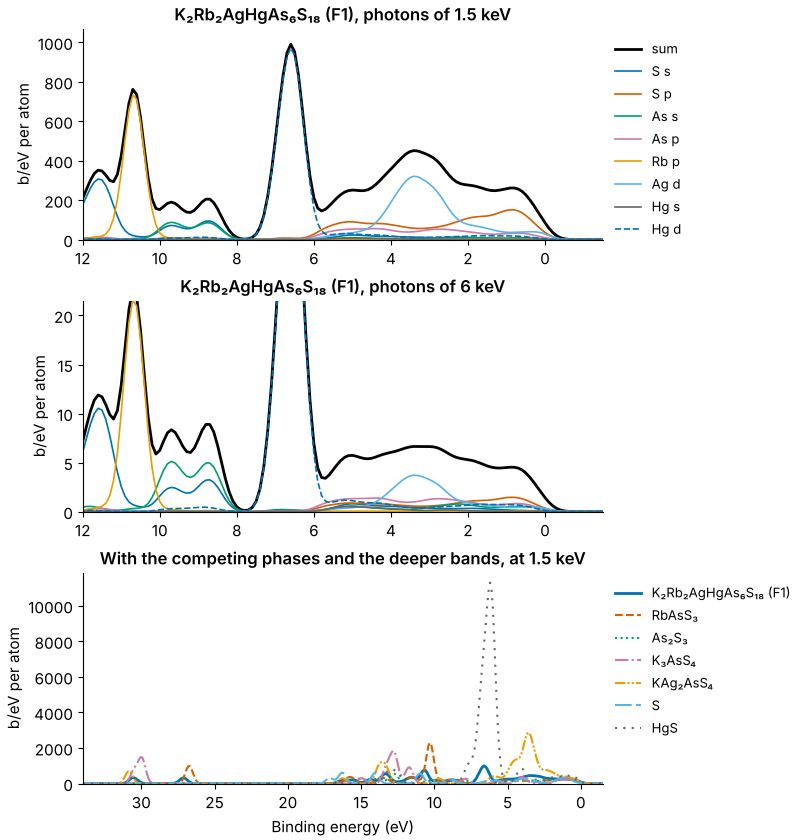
The valence photoemission of K2Rb2AgHgAs6S18 (F1) in r²SCAN without spin–orbit coupling, by orbital at two photon energies, and beside its competing phases. Each crystal's energies are counted from its own valence top, or Fermi level if it has no gap, and lines are drawn 0.6 eV wide. The first two panels are scaled to the upper band, so a deeper peak may run off them.

### Wall times

Each is the whole time from the start to the converged result. Like runs can differ several times over from one machine to another.

```
VASP, r²SCAN, valence states, K2Rb2AgHgAs6S18 (F1-1), 60 atoms, 500 eV, 4×2×2 k-points: 83.4 min on 16 virtual CPU cores (Intel(R) Xeon(R) Processor @ 2.80GHz)
VASP, LAK, valence states, K2Rb2AgHgAs6S18 (F1-1), 60 atoms, 500 eV, 4×2×2 k-points: 58.1 min on 16 virtual CPU cores (AMD EPYC)
VASP, r²SCAN, valence states, RbAsS3, 10 atoms, 500 eV, 6×4×4 k-points: 1.8 min on 16 virtual CPU cores (AMD EPYC)
VASP, LAK, valence states, RbAsS3, 10 atoms, 500 eV, 6×4×4 k-points: 2.9 min on 16 virtual CPU cores (AMD EPYC)
VASP, r²SCAN, valence states, As2S3, 20 atoms, 500 eV, 6×3×3 k-points: 1.8 min on 16 virtual CPU cores (AMD EPYC)
VASP, LAK, valence states, As2S3, 20 atoms, 500 eV, 6×3×3 k-points: 2.0 min on 16 virtual CPU cores (AMD EPYC)
VASP, r²SCAN, valence states, K3AsS4, 32 atoms, 500 eV, 3×3×3 k-points: 11.3 min on 16 virtual CPU cores (AMD EPYC)
VASP, LAK, valence states, K3AsS4, 32 atoms, 500 eV, 3×3×3 k-points: 4.1 min on 16 virtual CPU cores (AMD EPYC)
VASP, r²SCAN, valence states, S, 32 atoms, 500 eV, 4×4×3 k-points: 4.4 min on 16 virtual CPU cores (AMD EPYC)
VASP, LAK, valence states, S, 32 atoms, 500 eV, 4×4×3 k-points: 3.9 min on 16 virtual CPU cores (AMD EPYC)
VASP, r²SCAN, valence states, HgS, 6 atoms, 500 eV, 8×8×3 k-points: 0.52 min on 16 virtual CPU cores (AMD EPYC)
VASP, LAK, valence states, HgS, 6 atoms, 500 eV, 8×8×3 k-points: 0.72 min on 16 virtual CPU cores (AMD EPYC)
```

## Surface energies, cleavage and equilibrium shape of K₂Rb₂AgHgAs₆S₁₈, polymorph F1

### Set-up

The slabs are cut from F1-1, the ordering of polymorph F1 that stands for the most weight at 300 K, 80%. Miller indices refer to the conventional P1 cell with a = 7.162, b = 14.943 and c = 15.328 Å, α = 92.8°, β = 93.2° and γ = 101.4°.

A face's energy γ is what it costs to make a unit of its area, found from a slab with two faces: γ = (E_slab − N e_crystal)/2A, where the slab has N atoms and A is the area of one side. It sets which faces a crystal shows, where it cleaves, and how much small particles or thin films pay for their surface.

The many faces and cuts are ranked first in PET-MAD, an open machine-learned potential trained on r²SCAN, with the D3 dispersion correction added. The faces tried are the lattice's densest planes and those whose planes of atoms lie furthest apart. Each is cut between every two planes of atoms, through a plane whose atoms can be shared between the two sides, and along the path that breaks the weakest bonds, which needn't be flat. Every slab has the crystal's own composition. The lowest cuts are relaxed with their middle held, first in their own symmetry and then after a random shake of 0.1 Å.

### The ranking in PET-MAD

| Face | Spacing of lattice planes (Å) | Widest empty space between planes of atoms (Å) | Faces of its kind, with their opposites |
| --- | --- | --- | --- |
| (001) | 15.28 | 1.11 | 2 |
| (010) | 14.62 | 0.99 | 2 |
| (0 1 −1) | 10.90 | 1.06 | 2 |
| (011) | 10.25 | 1.00 | 2 |
| (100) | 7.00 | 0.37 | 2 |
| (0 1 −2) | 6.95 | 0.58 | 2 |
| (1 −1 0) | 6.88 | 0.71 | 2 |
| (0 2 −1) | 6.76 | 0.32 | 2 |
| (012) | 6.60 | 0.47 | 2 |
| (1 0 −1) | 6.54 | 0.47 | 2 |

For the cuts that were relaxed the program returned the following, with energies in J/m². Each relaxation has at most 90 steps, and a shake is kept only if it gains over 0.02 J/m² and 4%. A result is rejected if an atom moves over 3 Å, atoms come too close, the slab swells by 2.4 Å or its surface energy falls below −0.03 J/m², which may also drop a real reconstruction. Broken bonds are counted for one surface cell, whose area is given. A bond's cutoff is put in the widest gap among that pair's distances in the crystal, between 1.15 and 1.4 times the shortest, which gives 4.40 Å for Rb–S, 3.18 Å for Ag–S, 2.73 Å for As–S, 2.94 Å for Hg–S, 3.78 Å for K–S and 2.62 Å for S–S.

| Face | Atoms | Area (Å²) | Like sides | Broken bonds | Largest move (Å) | As cut | Relaxed | Shaken |
| --- | --- | --- | --- | --- | --- | --- | --- | --- |
| (001) | 60 | 104.9 | no | 5 K–S, 1 Ag–S, 7 Rb–S | 0.72 | 0.269 | 0.219 | 0.219 |
| (1 −1 0) | 120 | 232.9 | no | 11 Rb–S, 8 K–S, 1 Hg–S | 0.85 | 0.263 | 0.229 | 0.229 |
| (100) | 120 | 228.8 | no | 12 Rb–S, 8 K–S, 1 Hg–S | 0.71 | 0.269 | 0.233 | 0.233 |
| (1 −1 0) | 120 | 232.9 | no | 11 Rb–S, 11 K–S, 1 Hg–S | 3.00 | 0.316 | 0.247 | 0.247 |
| (0 1 −1) | 60 | 147.0 | no | 1 As–S, 2 K–S, 1 Hg–S, 4 Rb–S, 1 Ag–S | 2.19 | 0.439 | 0.255 (cut to 40 steps, as more were rejected) | rejected |
| (011) | 60 | 156.3 | no | 9 Rb–S, 6 K–S | 0.50 | 0.283 | 0.264 | 0.264 |
| (010) | 60 | 109.6 | no | 3 K–S, 5 Rb–S | 2.47 | 0.345 | 0.265 | 0.265 |
| (001) | 120 | 209.8 | no | 14 Rb–S, 1 As–S, 1 Ag–S, 10 K–S | 1.51 | 0.365 | 0.280 | 0.280 |
| (1 0 −1) | 120 | 245.2 | no | 1 Hg–S, 10 K–S, 13 Rb–S, 2 Ag–S | 1.84 | 0.364 | 0.288 | 0.288 |
| (001) | 60 | 104.9 | no | 1 Hg–S, 6 Rb–S, 3 K–S, 1 Ag–S | 1.77 | 0.401 | 0.289 | 0.289 |
| (001) | 120 | 209.8 | no | 16 Rb–S, 1 As–S, 1 Ag–S, 10 K–S | 1.64 | 0.402 | 0.289 | 0.289 |
| (0 2 −1) | 120 | 237.1 | no | 5 K–S, 2 Hg–S, 7 Rb–S, 1 Ag–S | 2.40 | 0.372 | 0.296 | 0.296 |
| (0 1 −1) | 60 | 147.0 | no | 2 As–S, 2 K–S, 1 Hg–S, 4 Rb–S, 1 Ag–S | 1.68 | 0.510 | 0.297 | 0.297 |
| (0 1 −1) | 120 | 293.9 | no | 7 Rb–S, 3 As–S, 1 S–S, 4 K–S, 2 Hg–S, 2 Ag–S | 2.06 | 0.491 | 0.299 | 0.299 |
| (0 1 −1) | 60 | 147.0 | no | 3 Rb–S, 1 As–S, 1 S–S, 2 K–S, 1 Hg–S, 1 Ag–S | 1.78 | 0.476 | 0.308 | 0.309 |
| (011) | 60 | 156.3 | no | 10 Rb–S, 2 S–S, 2 K–S | 2.81 | 0.476 | 0.318 (cut to 40 steps, as more were rejected) | rejected |
| (1 0 −1) | 120 | 245.2 | no | 14 Rb–S, 1 As–S, 8 K–S, 4 Hg–S | 1.08 | 0.430 | 0.321 | 0.321 |
| (011) | 60 | 156.3 | no | 10 Rb–S, 2 K–S, 1 S–S, 2 As–S | 2.14 | 0.570 | 0.322 | 0.322 |
| (1 0 −1) | 120 | 245.2 | no | 2 As–S, 1 Ag–S, 10 Rb–S, 8 K–S, 3 Hg–S | 1.18 | 0.446 | 0.340 | 0.340 |
| (012) | 120 | 242.6 | no | 8 K–S, 3 As–S, 13 Rb–S, 2 S–S | 2.18 | 0.589 | 0.341 | 0.332 |
| (100) | 120 | 228.8 | no | 13 Rb–S, 4 As–S, 5 K–S, 1 Ag–S, 1 Hg–S | 0.98 | 0.461 | 0.357 | 0.355 |
| (0 1 −1) | 60 | 147.0 | no | 2 K–S, 2 Hg–S, 6 Rb–S, 1 Ag–S | 2.33 | 0.453 | 0.362 | 0.362 |
| (010) | 60 | 109.6 | no | 1 Hg–S, 10 Rb–S, 1 K–S | 1.54 | 0.493 | 0.368 | 0.368 |
| (011) | 60 | 156.3 | no | 6 K–S, 7 Rb–S, 1 Ag–S, 2 As–S, 1 Hg–S | 2.02 | 0.575 | 0.384 | 0.376 |
| (0 1 −2) | 120 | 230.6 | no | 16 Rb–S, 10 K–S, 2 Hg–S, 1 Ag–S | 2.62 | 0.493 | 0.385 (cut to 40 steps, as more were rejected) | rejected |
| (0 2 −1) | 120 | 237.1 | no | 3 As–S, 7 K–S, 9 Rb–S, 3 Hg–S, 2 Ag–S | 2.20 | 0.595 | 0.393 | 0.392 |
| (010) | 60 | 109.6 | no | 2 As–S, 2 Rb–S, 6 K–S, 1 S–S | 1.66 | 0.702 | 0.395 | 0.395 |
| (010) | 60 | 109.6 | no | 1 As–S, 10 Rb–S, 1 K–S | 1.03 | 0.498 | 0.396 | 0.395 |
| (0 1 −2) | 120 | 230.6 | no | 9 Rb–S, 4 As–S, 5 K–S, 1 S–S, 2 Ag–S, 1 Hg–S | 1.28 | 0.640 | 0.412 | 0.412 |
| (0 2 −1) | 120 | 237.1 | no | 2 As–S, 1 Hg–S, 3 K–S, 10 Rb–S, 2 Ag–S | 2.22 | 0.513 | 0.413 (cut to 40 steps, as more were rejected) | 0.408 |
| (010) | 60 | 109.6 | no | 10 Rb–S, 1 Hg–S, 1 K–S | 2.31 | 0.554 | 0.439 | 0.415 |
| (011) | 120 | 312.7 | no | 21 Rb–S, 5 K–S, 1 S–S, 5 As–S | 2.69 | 0.586 | 0.419 | 0.418 |
| (0 1 −2) | 120 | 230.6 | no | 4 As–S, 10 Rb–S, 6 K–S, 2 Ag–S, 1 Hg–S | 2.29 | 0.632 | 0.422 | 0.415 |
| (012) | 120 | 242.6 | no | 3 As–S, 2 S–S, 12 Rb–S, 1 Ag–S, 3 K–S, 1 Hg–S | 2.02 | 0.630 | 0.446 (cut to 40 steps, as more were rejected) | rejected |
| (010) | 60 | 109.6 | no | 3 As–S, 9 Rb–S | 1.78 | 0.678 | 0.489 | 0.489 |

A face's best cut is its lowest, though a tie within 5% goes to one with like sides, and then to the one with fewest atoms. The whole ranking took 7 minutes on a machine with 16 CPU cores.

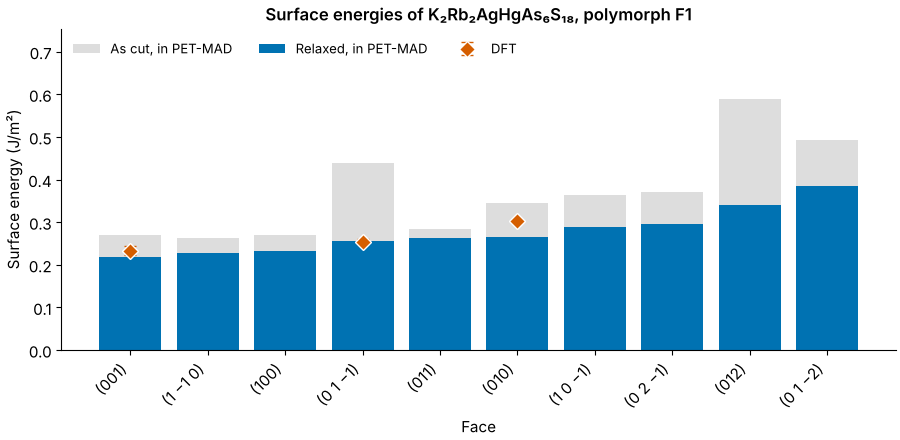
The energy of each face's best cut, before and after relaxing in PET-MAD, and in DFT for the faces that were run there, with their numerical errors where those are larger than the markers.

### The equilibrium shape

By Wulff's construction, the shape of least surface energy for its volume has each face at a distance from the centre in proportion to its γ. A face whose plane lies outside the others' doesn't appear. Where a slab's sides differ, both get their mean energy.

| Face | γ (J/m²) | Share of the area |
| --- | --- | --- |
| (001) | 0.219 | 24% |
| (1 −1 0) | 0.229 | 20% |
| (100) | 0.233 | 18% |
| (0 1 −1) | 0.255 | 13% |
| (011) | 0.264 | 10% |
| (010) | 0.265 | 13% |
| (1 0 −1) | 0.288 | 2% |
| (0 2 −1) | 0.296 | none |
| (012) | 0.341 | none |
| (0 1 −2) | 0.385 | none |

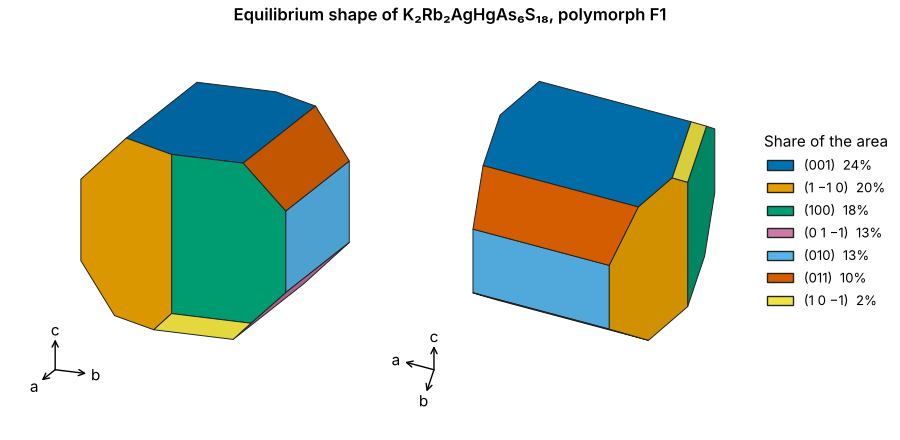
The equilibrium shape by Wulff's construction from PET-MAD's surface energies, seen from two directions. Faces that symmetry makes equal share a colour with their opposites, and the arrows are the cell's edges.

The mean over the area is Σ share × γ = 0.240 J/m², and the faces' spread about it is 8% of that. With the distances in units of γ, the shape has an area of 1.064 and a volume of 0.08522, so its shape factor A/V^(2/3) is 5.49, against (36π)^(1/3) = 4.84 for a sphere. The crystal has 26.71 Å³ an atom, so a particle whose volume is that of a cube of side L has a surface energy per atom of 15.00 meV/Å² × 5.49 × 26.71 Å³/L, which is 44 meV for 5 nm, 11 meV for 20 nm and 2 meV for 100 nm.

### Slabs in DFT

The faces (001), (0 1 −1) and (010) are calculated in r²SCAN+rVV10, in VASP with a 600 eV cutoff. Each run starts from PET-MAD's slab. After each DFT point, the next geometry is the least of PET-MAD's energy with its slope corrected to DFT's forces, within 0.2 Å.

#### The (001) face

The slab has 60 atoms in 1 repeat of the crystal, and as cut is 14.8 Å thick between its outermost atoms, with 15.9 Å of vacuum. Its surface cell is 7.162 by 14.943 Å at 101.4°, with an area of 104.90 Å², and its k-mesh is 3×2×1. The cut breaks 5 K–S bonds, 1 Ag–S bond and 7 Rb–S bonds in each surface cell. For speed the projectors are applied in real space, here and in the crystal's run. Its two sides differ, so a dipole correction is applied, and the energy is the mean of the two. The 20 atoms nearest the middle are held.

The crystal itself is calculated first, in a cell with the same surface vectors and a 3×2×2 mesh, so that errors of the mesh cancel. VASP printed:

```
  FREE ENERGIE OF THE ION-ELECTRON SYSTEM (eV)
  ---------------------------------------------------
  free  energy   TOTEN  =      -710.95561583 eV

  energy  without entropy=     -710.95561583  energy(sigma->0) =     -710.95561583

 POSITION                                       TOTAL-FORCE (eV/Angst)
 -----------------------------------------------------------------------------------
      0.95040     13.99258      8.95187        -0.005581     -0.017355      0.017828
      2.08329      0.54947      0.55770        -0.012881      0.002544      0.006816
      2.77695      1.44291     11.09628         0.023441     -0.023055     -0.034650
     -0.44289     11.17390     11.96334         0.021783     -0.000197     -0.023975
      1.73738     13.68618      2.72555         0.000257     -0.010913     -0.003019
     -2.05518     13.16767      7.00327        -0.000377     -0.000836      0.016570
     -0.25688     10.48138      6.17406         0.017855     -0.010122      0.005629
     -0.04327     11.63527      4.45509        -0.015001      0.003087     -0.004043
     -0.28513     11.82666     13.90816        -0.018447      0.022335      0.015808
      2.87248      0.79242      5.46352         0.007578     -0.007107      0.031063
      3.08390      2.20521     12.98629        -0.013025      0.009909      0.029415
      2.93614      1.73665      3.63643        -0.003126      0.037130     -0.020524
      0.72564      3.42809      7.98511         0.003556     -0.003395     -0.005637
      5.04991      4.20035     14.71836        -0.005719      0.002915      0.000119
     -0.63646      5.90986      9.89945         0.020887     -0.025025     -0.019692
     -0.89593      1.15232     10.77589         0.013731     -0.013789     -0.028919
      1.31198      4.04875      1.94772         0.002949     -0.011792     -0.011745
      3.80056      5.05162      6.16330        -0.006760      0.003485     -0.016458
     -0.60103      1.13036      5.59409         0.035385     -0.006839     -0.001343
     -0.59039      2.24289      3.86037        -0.027921     -0.003175     -0.028146
     -0.61814      1.81930     12.71007        -0.019261      0.028199      0.031036
     -0.56010      6.39389      4.77275         0.020335     -0.011968     -0.020756
     -0.30445      6.69211     11.77534        -0.012064      0.011197      0.022333
      0.41408      8.53859      1.53862        -0.002972      0.020068     -0.009215
     -2.36266     10.13512      9.56156         0.002387     -0.003438     -0.006504
      1.75197      8.10245     13.84338        -0.003437     -0.003813     -0.002649
      3.20347     11.77277     11.96315         0.015162     -0.028011     -0.018035
      2.86056      5.37426      9.71425         0.006764     -0.006528     -0.020382
     -1.74204     10.95210      1.09348         0.012067     -0.001026     -0.005122
      1.34272      7.84570      7.49691         0.001303     -0.000654     -0.008373
      3.45596      7.15096      3.72112         0.006649     -0.017201      0.011112
      4.08815      7.90958      1.92308        -0.005060      0.005350     -0.004428
      3.14395      6.13441     11.60687        -0.019639      0.029175      0.018748
      3.17732     10.18097      6.09499         0.015767     -0.014771      0.016409
      3.39353     12.38925     13.92003        -0.016461     -0.007569      0.011525
      3.46702     11.17827      4.32015        -0.026818      0.031366     -0.008995
     -1.91372     13.35512     10.06382        -0.001001      0.003528     -0.002412
      4.99598      7.76072      7.34621        -0.002023     -0.000069      0.000709
      2.30371     11.01118      1.04800        -0.000582      0.000061      0.003110
     -2.21981      7.55706     14.25559         0.000957     -0.002345     -0.002368
     -1.79805     13.59521     13.78321         0.007768      0.004058     -0.002410
     -1.97016     14.15747      5.05540        -0.006542      0.017411     -0.006636
      1.89894     12.86023      4.73306         0.004789     -0.009491     -0.006948
      4.40998     -0.19615     11.06845        -0.000508      0.025730     -0.007100
      4.95028      3.55415     12.67170        -0.000804     -0.010696      0.004840
      4.72151      5.24010      4.16683        -0.007558      0.009240      0.010368
      1.39606      3.36928      4.06128         0.011579     -0.021745      0.005997
      0.90337      4.20379     10.03349        -0.000911      0.013108     -0.001931
      1.66576      7.93156     11.70849        -0.006281     -0.013132      0.015104
      1.32205      8.92840      5.55928         0.001523      0.022171      0.018831
     -1.39444      9.40193      2.63070        -0.006017     -0.016924     -0.004762
     -2.44072     10.00434     11.71224        -0.000110      0.010519      0.010442
      5.74958      1.59946      0.55676         0.002357      0.000070      0.003901
      4.42302      2.59566      8.13422         0.001052      0.002190     -0.001434
      1.41402      4.79108     14.41098        -0.000393     -0.006082     -0.003168
      1.36226     10.61652      9.17909        -0.000168     -0.000831     -0.004720
      2.83156     13.58187      7.56057         0.003566      0.001057      0.006861
     -0.51910     12.96484      1.80815        -0.005347      0.011309      0.002458
      1.14998      5.44650      6.53380        -0.000734     -0.001299     -0.001039
      0.70712      6.34337      2.41598        -0.007919     -0.016020      0.030507
 -----------------------------------------------------------------------------------
    total drift:                               -0.000295      0.031425      0.027402
```

Its 60 atoms have −710.9556 eV, or −11.84926 eV each, and its largest force is 0.048 eV/Å. Those leftover forces are taken off the slab's, and the work that they do is added back to its energy, so that only the face moves the atoms.

The slab's point 1:

```
       N       E                     dE             d eps       ncg     rms          rms(c)
DAV:   1    -0.707971915000E+03   -0.70797E+03   -0.13854E+01  3032   0.110E+01    0.150E+01
DAV:   2    -0.707972357748E+03   -0.44275E-03   -0.12937E+00  4448   0.346E+00    0.211E+01
DAV:   3    -0.708196794954E+03   -0.22444E+00   -0.29821E-01  4536   0.227E+00    0.530E+01
DAV:   4    -0.707825257054E+03    0.37154E+00   -0.59125E-01  3944   0.411E+00    0.164E+01
DAV:   5    -0.707870418722E+03   -0.45162E-01   -0.85702E-01  4256   0.171E+00    0.142E+01
DAV:   6    -0.707873367160E+03   -0.29484E-02   -0.80886E-02  4320   0.722E-01    0.134E+01
DAV:   7    -0.707871971864E+03    0.13953E-02   -0.76908E-03  5400   0.237E-01    0.141E+01
DAV:   8    -0.707875168147E+03   -0.31963E-02   -0.13122E-03  4880   0.140E-01    0.147E+01
DAV:   9    -0.707852011789E+03    0.23156E-01   -0.90108E-02  3776   0.153E+00    0.771E+00
DAV:  10    -0.707855188149E+03   -0.31764E-02   -0.44463E-02  4104   0.393E-01    0.609E+00
DAV:  11    -0.707853809879E+03    0.13783E-02   -0.19924E-03  4432   0.153E-01    0.610E+00
DAV:  12    -0.707853175039E+03    0.63484E-03   -0.10885E-03  3832   0.108E-01    0.570E+00
DAV:  13    -0.707853700161E+03   -0.52512E-03   -0.53172E-03  3400   0.173E-01    0.367E+00
DAV:  14    -0.707855003950E+03   -0.13038E-02   -0.33440E-03  4432   0.143E-01    0.183E+00
DAV:  15    -0.707855334258E+03   -0.33031E-03   -0.51319E-04  3920   0.695E-02    0.163E+00
DAV:  16    -0.707856638414E+03   -0.13042E-02   -0.84157E-04  3224   0.956E-02    0.427E-01
DAV:  17    -0.707856794008E+03   -0.15559E-03   -0.26948E-04  3664   0.790E-02    0.469E-01
DAV:  18    -0.707857027545E+03   -0.23354E-03   -0.24794E-04  3312   0.801E-02    0.504E-01
DAV:  19    -0.707857563434E+03   -0.53589E-03   -0.16858E-04  2784   0.520E-02    0.219E-01
DAV:  20    -0.707857962446E+03   -0.39901E-03   -0.14162E-04  3112   0.342E-02    0.157E-01
DAV:  21    -0.707858122719E+03   -0.16027E-03   -0.41742E-05  2424   0.215E-02    0.180E-01
DAV:  22    -0.707858692171E+03   -0.56945E-03   -0.18521E-04  2640   0.402E-02    0.178E-01
DAV:  23    -0.707858856121E+03   -0.16395E-03   -0.66073E-05  2776   0.213E-02    0.156E-01
DAV:  24    -0.707859062458E+03   -0.20634E-03   -0.52953E-05  2424   0.363E-02    0.191E-01
DAV:  25    -0.707859297989E+03   -0.23553E-03   -0.16513E-04  2944   0.466E-02    0.233E-01
DAV:  26    -0.707859345675E+03   -0.47686E-04   -0.33434E-05  2424   0.202E-02    0.166E-01
DAV:  27    -0.707859407227E+03   -0.61552E-04   -0.33260E-05  2224   0.170E-02    0.796E-02
DAV:  28    -0.707859425158E+03   -0.17930E-04   -0.15382E-05  2240   0.320E-02
   1 F= -.70785943E+03 E0= -.70785943E+03  d E =-.444117E-33

  FREE ENERGIE OF THE ION-ELECTRON SYSTEM (eV)
  ---------------------------------------------------
  free  energy   TOTEN  =      -707.85942516 eV

  energy  without entropy=     -707.85942516  energy(sigma->0) =     -707.85942516

 dipolmoment           0.000000      0.000000     -1.193183 electrons x Angstroem

 POSITION                                       TOTAL-FORCE (eV/Angst)
 -----------------------------------------------------------------------------------
     -1.79173     10.92520      7.79663         0.023444     -0.011606      0.072707
      0.27413      8.38264      8.03288         0.039676     -0.060070      0.012924
      4.10169      7.79964      8.72381        -0.076845     -0.016731      0.078542
      1.53962      4.08906      8.91214         0.008096     -0.008085     -0.072360
      1.65272     13.64120      9.55387         0.069631     -0.012253      0.148705
      2.94352      1.79118     10.60418        -0.035102      0.062486     -0.044841
      3.48658      7.23241     10.60218         0.054442     -0.055667     -0.037356
      6.56372      2.21063     10.67455        -0.058233     -0.050136     -0.058460
      3.48392     11.19063     11.23745        -0.002140      0.010524     -0.012137
     -0.03126     11.62990     11.37037        -0.097776     -0.035333     -0.078245
     -0.51967      6.41368     11.62475        -0.017482     -0.032721      0.078859
      2.87064      0.78042     12.38936        -0.021267     -0.034912      0.076966
      6.54560      1.16782     12.45533         0.066229      0.042592      0.023084
      3.17732     10.18097     12.99699        -0.033052      0.050371      0.075912
      3.80056      5.05162     13.06530         0.021740      0.089002      0.076431
     -0.25688     10.48138     13.07606        -0.010847     -0.168028      0.260868
     -2.05518     13.16767     13.90527        -0.065846      0.009116      0.179273
      1.34272      7.84570     14.39891         0.024755      0.046068      0.143323
      0.72564      3.42809     14.88710        -0.027928     -0.051826      0.230162
      0.95040     13.99258     15.85387        -0.005891     -0.007961      0.235528
      4.79980     10.13512     16.46356         0.051903     -0.005798      0.199432
      2.86056      5.37426     16.61625        -0.038857      0.085845      0.218531
     -0.63646      5.90986     16.80144         0.058500      0.017087      0.131905
      6.26653      1.15232     17.67788         0.001188      0.055591     -0.058899
      2.77695      1.44291     17.99828         0.038527     -0.022224     -0.135495
      3.11710      6.03490     18.56232        -0.016273      0.019637      0.046264
     -0.35333      6.59314     18.72795        -0.024271      0.021716      0.027212
      3.22617     11.74239     18.90688         0.017794     -0.011348      0.050547
     -0.40295     11.15911     18.90282         0.002786      0.046651      0.059229
      6.53638      1.82351     19.61133        -0.023238      0.056345      0.058665
      3.10266      2.20990     19.87581        -0.031200      0.029416      0.053255
      1.66491      7.84432     20.96688        -0.017907      0.051407     -0.003736
     -0.23945     11.81040     20.85474        -0.054565      0.008177     -0.063423
      3.49107     12.31168     20.86971         0.028459      0.011182     -0.064539
      5.00528      4.18852     21.64719         0.011517     -0.031719      0.024583
     -1.66599     14.51343     22.56852        -0.025867     -0.024558      0.096053
      2.35275     10.68132      8.27146        -0.005353     -0.038886     -0.072923
      4.99598      7.76072     14.24821         0.015467     -0.033792     -0.159730
     -1.91372     13.35512     16.96582        -0.001932     -0.036521     -0.076323
      4.91738      7.54434     21.13781        -0.000908     -0.021955     -0.071631
     -1.36203      9.29619      9.27351         0.033344      0.074188     -0.021142
      1.34264      3.39043     10.98380         0.057358     -0.069780      0.077860
      4.71803      5.29323     11.06066         0.002511      0.080303     -0.021871
      1.87428     12.88141     11.60097         0.008399      0.043755     -0.068351
     -1.98471     14.18757     11.96564         0.006337      0.052926     -0.107796
      1.31512      8.92284     12.46166        -0.015306      0.048484     -0.087155
      0.90337      4.20379     16.93548         0.017131     -0.083484     -0.306226
      1.44507     14.44948     17.97045        -0.036012     -0.039734     -0.225309
      1.62689      7.82057     18.80852        -0.015843     -0.031438     -0.037996
      4.74975      9.99996     18.61225         0.002575      0.007680     -0.100048
      4.94516      3.57422     19.56753         0.017244     -0.034861     -0.001975
     -1.73419     13.60943     20.63999        -0.042416     -0.070031      0.021086
      4.42302      2.59566     15.03622         0.000772      0.024689     -0.166824
      1.36226     10.61652     16.08108         0.005440     -0.056482     -0.070446
      1.23556      4.52379     21.25548         0.022640      0.000897     -0.087638
      4.73837      0.23554     22.16757         0.013609      0.037620     -0.002896
     -0.34755     12.52462      8.79535         0.006665     -0.016170      0.048088
      2.83156     13.58187     14.46256         0.050259     -0.002688     -0.059959
      0.75449      6.33713      9.14814         0.030988      0.039472     -0.058382
      1.14998      5.44650     13.43580        -0.007072      0.053571     -0.371883
 -----------------------------------------------------------------------------------
    total drift:                               -0.035295     -0.012409      0.029603
```

The slab's point 2, which is its lowest:

```
       N       E                     dE             d eps       ncg     rms          rms(c)
DAV:   1    -0.698320888609E+03   -0.69832E+03   -0.49804E+02  3752   0.808E+01    0.159E+01
DAV:   2    -0.707335017099E+03   -0.90141E+01   -0.91703E+01  3640   0.241E+01    0.439E+00
DAV:   3    -0.707926291088E+03   -0.59127E+00   -0.58100E+00  4880   0.593E+00    0.394E+00
DAV:   4    -0.707926853355E+03   -0.56227E-03   -0.21954E-01  4576   0.148E+00    0.327E+00
DAV:   5    -0.707911883078E+03    0.14970E-01   -0.28815E-02  4672   0.539E-01    0.267E+00
DAV:   6    -0.707898070422E+03    0.13813E-01   -0.61290E-02  4216   0.861E-01    0.120E+00
DAV:   7    -0.707905153193E+03   -0.70828E-02   -0.50498E-02  4424   0.616E-01    0.565E-01
DAV:   8    -0.707903670004E+03    0.14832E-02   -0.11949E-02  4024   0.343E-01    0.544E-01
DAV:   9    -0.707902859057E+03    0.81095E-03   -0.24801E-03  5000   0.146E-01    0.582E-01
DAV:  10    -0.707902648465E+03    0.21059E-03   -0.52022E-04  3944   0.779E-02    0.378E-01
DAV:  11    -0.707902436881E+03    0.21158E-03   -0.20544E-03  3768   0.180E-01    0.205E-01
DAV:  12    -0.707902513815E+03   -0.76934E-04   -0.51139E-04  3688   0.643E-02    0.958E-02
DAV:  13    -0.707902602001E+03   -0.88186E-04   -0.10276E-04  2856   0.482E-02    0.109E-01
DAV:  14    -0.707902696588E+03   -0.94587E-04   -0.55866E-05  2496   0.346E-02    0.663E-02
DAV:  15    -0.707902801019E+03   -0.10443E-03   -0.52766E-05  2720   0.234E-02    0.394E-02
DAV:  16    -0.707902884708E+03   -0.83689E-04   -0.19505E-05  2088   0.175E-02    0.117E-02
DAV:  17    -0.707902947953E+03   -0.63245E-04   -0.15116E-05  1944   0.168E-02    0.466E-02
DAV:  18    -0.707903089217E+03   -0.14126E-03   -0.42496E-05  2176   0.170E-02    0.469E-02
DAV:  19    -0.707903168361E+03   -0.79144E-04   -0.19221E-05  2304   0.151E-02    0.748E-03
DAV:  20    -0.707903226622E+03   -0.58260E-04   -0.12544E-05  1984   0.122E-02    0.377E-02
DAV:  21    -0.707903341206E+03   -0.11458E-03   -0.39647E-05  2120   0.151E-02    0.464E-02
DAV:  22    -0.707903393008E+03   -0.51801E-04   -0.17241E-05  2288   0.152E-02    0.104E-02
DAV:  23    -0.707903411357E+03   -0.18350E-04   -0.86335E-06  2072   0.109E-02    0.145E-02
DAV:  24    -0.707903427833E+03   -0.16476E-04   -0.57620E-06  1872   0.103E-02
   1 F= -.70790343E+03 E0= -.70790343E+03  d E =-.418909E-39

  FREE ENERGIE OF THE ION-ELECTRON SYSTEM (eV)
  ---------------------------------------------------
  free  energy   TOTEN  =      -707.90342783 eV

  energy  without entropy=     -707.90342783  energy(sigma->0) =     -707.90342783

 dipolmoment           0.000000      0.000000     -1.029545 electrons x Angstroem

 POSITION                                       TOTAL-FORCE (eV/Angst)
 -----------------------------------------------------------------------------------
     -1.73574     10.95651      7.86022         0.019623     -0.009916      0.008944
      0.30547      8.38698      8.05115        -0.013953      0.020213     -0.002602
      4.11663      7.84793      8.76481         0.010429      0.006592     -0.005089
      1.55797      4.07134      8.89709         0.009629     -0.013322     -0.011655
      1.72758     13.66575      9.59774        -0.002429     -0.000711     -0.006207
      2.94686      1.77767     10.60103        -0.005630      0.033268     -0.014987
      3.50665      7.23667     10.62480         0.003749     -0.003660      0.020180
      6.57016      2.19864     10.65957        -0.023319     -0.011413     -0.013391
      3.48643     11.18445     11.23500        -0.033894      0.036709     -0.002781
     -0.03035     11.63475     11.37135         0.005349      0.006086      0.013440
     -0.50903      6.41000     11.64046         0.027107     -0.016048     -0.028587
      2.86938      0.76943     12.39223         0.000732     -0.007020      0.018009
      6.56052      1.18899     12.46051         0.040136     -0.001339     -0.023215
      3.17732     10.18097     12.99699        -0.035828     -0.017048      0.086671
      3.80056      5.05162     13.06530         0.021119      0.080913      0.039459
     -0.25688     10.48138     13.07606        -0.015624     -0.168867      0.234592
     -2.05518     13.16767     13.90527        -0.054368      0.035194      0.119785
      1.34272      7.84570     14.39891         0.026469      0.092663      0.076096
      0.72564      3.42809     14.88710        -0.024332     -0.049853      0.256274
      0.95040     13.99258     15.85387        -0.002453      0.000163      0.232796
      4.79980     10.13512     16.46356         0.042184      0.022805      0.073421
      2.86056      5.37426     16.61625        -0.027260      0.070488      0.189855
     -0.63646      5.90986     16.80144         0.018894     -0.009395      0.038427
      6.26653      1.15232     17.67788         0.011719      0.045068     -0.036811
      2.77695      1.44291     17.99828         0.027357     -0.026552     -0.105450
      3.11276      6.05419     18.55491        -0.021833      0.040156      0.026552
     -0.35377      6.62480     18.71096        -0.011108      0.019479      0.029356
      3.21387     11.75777     18.90680         0.013729     -0.025431     -0.023432
     -0.42390     11.17885     18.91190         0.021030     -0.003702     -0.026878
      6.53524      1.81700     19.61628        -0.017987      0.025176      0.031366
      3.09153      2.19503     19.88581        -0.010512      0.011286      0.025938
      1.65416      7.93773     20.91398        -0.002841     -0.002680     -0.010884
     -0.27195     11.77697     20.87420        -0.022652      0.014462      0.020947
      3.46054     12.31067     20.87249        -0.023944     -0.019293      0.016590
      5.02874      4.16234     21.65964        -0.007460     -0.004474     -0.009513
     -1.70300     14.41305     22.67684        -0.016817     -0.022967      0.003247
      2.38893     10.68536      8.18876         0.004767      0.006880     -0.002170
      4.99598      7.76072     14.24821         0.013517     -0.033668     -0.157466
     -1.91372     13.35512     16.96582        -0.008761     -0.028689     -0.060533
      4.88950      7.53734     21.07174         0.001125     -0.003461     -0.001636
     -1.31169      9.31476      9.31802        -0.018779     -0.013669     -0.012427
      1.35062      3.37676     10.97885         0.019854     -0.023320     -0.001936
      4.73660      5.29972     11.06403         0.000534      0.003914      0.012271
      1.89334     12.87168     11.62714         0.003473     -0.010857     -0.004748
     -1.98909     14.19206     11.96141        -0.002622      0.017279      0.012253
      1.31415      8.92387     12.45396         0.007223      0.024504      0.020770
      0.90337      4.20379     16.93548         0.019227     -0.084833     -0.289830
      1.44507     14.44948     17.97045        -0.037467     -0.053647     -0.206166
      1.62432      7.85140     18.75946        -0.001606     -0.003357      0.005406
      4.73976     10.01141     18.60423        -0.004821      0.010336      0.025985
      4.94354      3.55309     19.58059         0.003027     -0.004875      0.015633
     -1.75496     13.58777     20.71008         0.021626      0.010424      0.000042
      4.42302      2.59566     15.03622        -0.002081      0.024020     -0.161898
      1.36226     10.61652     16.08108        -0.003035     -0.045961     -0.060125
      1.24102      4.58516     21.13738        -0.001836      0.008642     -0.013780
      4.74427      0.27035     22.21280        -0.002720      0.004166      0.006123
     -0.27597     12.55958      8.83371         0.018713      0.015302      0.017860
      2.83156     13.58187     14.46256         0.041385     -0.006283     -0.066354
      0.80744      6.32453      9.09909        -0.002261     -0.009999      0.030202
      1.14998      5.44650     13.43580         0.006504      0.050117     -0.347936
 -----------------------------------------------------------------------------------
    total drift:                                0.014499      0.019839      0.015904
```

The whole job in r²SCAN+rVV10, with the crystal's run, took 164 minutes on a machine with 16 CPU cores. For each point the relaxation's driver returned the following. Its force is the largest on a free atom, after the crystal's are taken off.

| Point | Energy (eV) | Work added back (eV) | Largest force (eV/Å) | Surface energy (J/m²) | Expected further fall (J/m²) | Electronic cycles |
| --- | --- | --- | --- | --- | --- | --- |
| 1 | −707.8594 | 0.0017 | 0.166 | 0.2366 | 0.0033 | 28 |
| 2 | −707.9034 | 0.0005 | 0.027 | 0.2331 | 0.0002 | 24 |

At the lowest point, γ = (E_slab + W − N e_crystal)/2A = (−707.9034 + (0.0005) − 60 × (−11.84926))/(2 × 104.90) = 0.01455 eV/Å², or 0.233 J/m². PET-MAD gave 0.219. The largest force on a held atom is 0.35 eV/Å. The relaxation ends here, since the forces on free atoms are under 0.04 eV/Å.

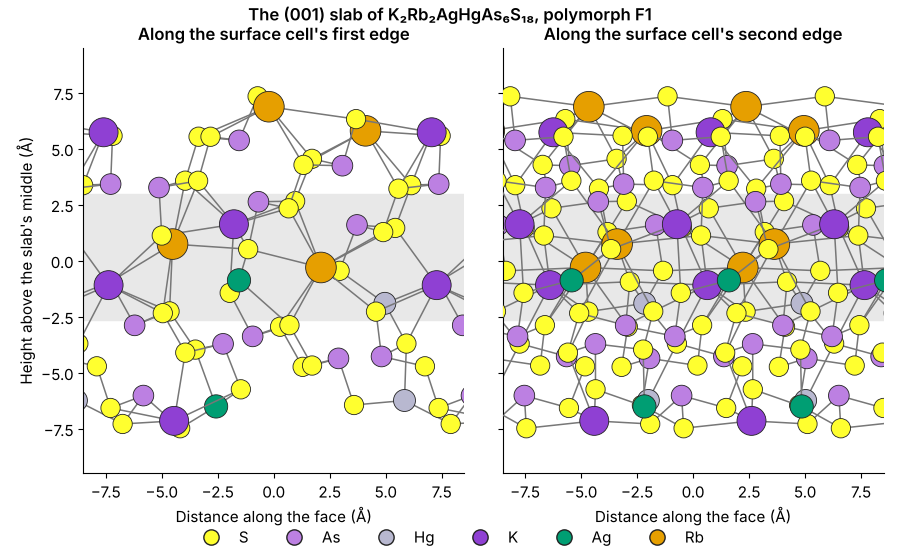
The (001) slab at its lowest point in DFT, seen edge on from two directions, with vacuum above and below. The grey band spans the atoms that were held where the crystal has them.

To test the thickness, the same cut is relaxed in PET-MAD with more repeats and a deeper skin of free atoms, in the cut's own symmetry. It returned:

| Atoms | Thickness (Å) | Energy (eV) | Crystal's energy per atom (eV) | γ (J/m²) |
| --- | --- | --- | --- | --- |
| 60 | 14.78 | −266.8996 | −4.496182 | 0.2193 |
| 120 | 30.06 | −536.7873 | −4.496182 | 0.2104 |
| 180 | 45.34 | −806.5862 | −4.496182 | 0.2082 |

To test the mesh, the first point is run again on 4×3×1, with the crystal on 4×3×2. The crystal's energy and then the slab's:

```
  FREE ENERGIE OF THE ION-ELECTRON SYSTEM (eV)
  ---------------------------------------------------
  free  energy   TOTEN  =      -710.95620488 eV

  energy  without entropy=     -710.95620488  energy(sigma->0) =     -710.95620488

  FREE ENERGIE OF THE ION-ELECTRON SYSTEM (eV)
  ---------------------------------------------------
  free  energy   TOTEN  =      -707.85973660 eV

  energy  without entropy=     -707.85973660  energy(sigma->0) =     -707.85973660
```

With 0.0013 eV of work added back, they give 0.2366 J/m² against 0.2366, a change of 0.0000.

Once relaxed it has S and Rb outermost on top and S and K below. The atom that moved most is Rb 56, by 0.66 Å. The atoms are numbered in the order of VASP's output. In the table x and y lie in the face and z is the height above the slab's middle, all in Å. The move is from the atom's place in the crystal, and a positive outward move is away from the middle. Neighbours are counted out to the bonds' cutoffs.

| Atom | x | y | z | Move | Outward | Neighbours in the crystal, as cut and relaxed |
| --- | --- | --- | --- | --- | --- | --- |
| S 1 | −1.736 | 10.957 | −7.482 | 0.135 | +0.135 | 4, 3, 3 |
| S 2 | 0.305 | 8.387 | −7.291 | 0.432 | +0.389 | 5, 3, 3 |
| S 3 | 4.117 | 7.848 | −6.578 | 0.091 | +0.060 | 5, 3, 3 |
| S 4 | 1.558 | 4.071 | −6.445 | 0.252 | −0.047 | 4, 2, 2 |
| S 5 | 1.728 | 13.666 | −5.745 | 0.037 | +0.030 | 4, 3, 3 |
| S 6 | 2.947 | 1.778 | −4.741 | 0.076 | −0.063 | 3, 2, 2 |
| S 7 | 3.507 | 7.237 | −4.718 | 0.100 | −0.002 | 2, 2, 2 |
| S 8 | 6.570 | 2.199 | −4.683 | 0.112 | +0.103 | 3, 2, 2 |
| S 9 | 3.486 | 11.184 | −4.107 | 0.024 | −0.013 | 3, 3, 3 |
| S 10 | −0.030 | 11.635 | −3.971 | 0.019 | −0.014 | 3, 3, 3 |
| S 11 | −0.509 | 6.410 | −3.702 | 0.064 | +0.034 | 4, 4, 4 |
| S 12 | 2.869 | 0.769 | −2.950 | 0.035 | −0.027 | 3, 3, 3 |
| S 13 | 6.561 | 1.189 | −2.882 | 0.069 | +0.036 | 4, 4, 4 |
| S 14 | 3.177 | 10.181 | −2.345 | held |  | 4, 4, 4 |
| S 15 | 3.801 | 5.052 | −2.277 | held |  | 4, 4, 4 |
| S 16 | −0.257 | 10.481 | −2.266 | held |  | 4, 4, 4 |
| S 17 | −2.055 | 13.168 | −1.437 | held |  | 3, 3, 3 |
| S 18 | 1.343 | 7.846 | −0.943 | held |  | 5, 5, 5 |
| S 19 | 0.726 | 3.428 | −0.455 | held |  | 4, 4, 4 |
| S 20 | 0.950 | 13.993 | 0.511 | held |  | 5, 5, 5 |
| S 21 | 4.800 | 10.135 | 1.121 | held |  | 5, 5, 5 |
| S 22 | 2.861 | 5.374 | 1.274 | held |  | 3, 3, 3 |
| S 23 | −0.636 | 5.910 | 1.459 | held |  | 4, 4, 4 |
| S 24 | 6.267 | 1.152 | 2.335 | held |  | 4, 4, 4 |
| S 25 | 2.777 | 1.443 | 2.656 | held |  | 4, 4, 4 |
| S 26 | 3.113 | 6.054 | 3.213 | 0.098 | +0.046 | 4, 4, 4 |
| S 27 | −0.354 | 6.625 | 3.369 | 0.090 | +0.034 | 4, 4, 4 |
| S 28 | 3.214 | 11.758 | 3.564 | 0.045 | +0.042 | 4, 4, 4 |
| S 29 | −0.424 | 11.179 | 3.569 | 0.051 | +0.047 | 4, 4, 4 |
| S 30 | 6.535 | 1.817 | 4.274 | 0.010 | +0.004 | 4, 4, 4 |
| S 31 | 3.092 | 2.195 | 4.543 | 0.013 | −0.002 | 4, 4, 4 |
| S 32 | 1.654 | 7.938 | 5.572 | 0.255 | +0.169 | 4, 3, 3 |
| S 33 | −0.272 | 11.777 | 5.532 | 0.082 | +0.064 | 3, 2, 3 |
| S 34 | 3.461 | 12.311 | 5.530 | 0.115 | +0.050 | 3, 3, 3 |
| S 35 | 5.029 | 4.162 | 6.317 | 0.059 | +0.039 | 5, 5, 5 |
| S 36 | −1.703 | 14.413 | 7.334 | 0.177 | −0.058 | 4, 3, 3 |
| K 37 | 2.389 | 10.685 | −7.154 | 0.413 | −0.239 | 7, 5, 5 |
| K 38 | 4.996 | 7.761 | −1.094 | held |  | 8, 8, 8 |
| K 39 | −1.914 | 13.355 | 1.623 | held |  | 7, 7, 7 |
| K 40 | 4.889 | 7.537 | 5.729 | 0.103 | −0.086 | 7, 4, 4 |
| As 41 | −1.312 | 9.315 | −6.024 | 0.246 | +0.215 | 3, 3, 3 |
| As 42 | 1.351 | 3.377 | −4.364 | 0.049 | −0.016 | 3, 3, 3 |
| As 43 | 4.737 | 5.300 | −4.278 | 0.062 | +0.005 | 3, 3, 3 |
| As 44 | 1.893 | 12.872 | −3.715 | 0.015 | +0.008 | 3, 3, 3 |
| As 45 | −1.989 | 14.192 | −3.381 | 0.040 | −0.004 | 3, 3, 3 |
| As 46 | 1.314 | 8.924 | −2.888 | 0.012 | +0.007 | 3, 3, 3 |
| As 47 | 0.903 | 4.204 | 1.593 | held |  | 3, 3, 3 |
| As 48 | 1.445 | 14.449 | 2.628 | held |  | 3, 3, 3 |
| As 49 | 1.624 | 7.851 | 3.417 | 0.174 | +0.149 | 3, 3, 3 |
| As 50 | 4.740 | 10.011 | 3.262 | 0.022 | −0.010 | 3, 3, 3 |
| As 51 | 4.944 | 3.553 | 4.238 | 0.010 | +0.007 | 3, 3, 3 |
| As 52 | −1.755 | 13.588 | 5.368 | 0.050 | +0.025 | 3, 3, 3 |
| Rb 53 | 4.423 | 2.596 | −0.306 | held |  | 10, 10, 10 |
| Rb 54 | 1.362 | 10.617 | 0.739 | held |  | 8, 8, 8 |
| Rb 55 | 1.241 | 4.585 | 5.795 | 0.321 | −0.176 | 10, 7, 7 |
| Rb 56 | 4.744 | 0.270 | 6.870 | 0.664 | −0.521 | 10, 6, 7 |
| Ag 57 | −0.276 | 12.560 | −6.509 | 0.488 | −0.124 | 4, 3, 3 |
| Ag 58 | 2.832 | 13.582 | −0.880 | held |  | 3, 3, 3 |
| Hg 59 | 0.807 | 6.325 | −6.243 | 0.242 | +0.219 | 3, 3, 3 |
| Hg 60 | 1.150 | 5.447 | −1.907 | held |  | 4, 4, 4 |

These are the cut slab's bonds that have an atom within 2 Å of the outermost ones, with the same pairs of atoms after relaxing.

| Bond | Count | Mean and range as cut (Å) | Relaxed (Å) |
| --- | --- | --- | --- |
| Rb–S | 13 | 3.666 (3.38 to 3.98) | 3.557 (3.27 to 3.94) |
| Ag–S | 3 | 2.667 (2.46 to 3.00) | 2.500 (2.38 to 2.71) |
| As–S | 10 | 2.234 (2.14 to 2.36) | 2.236 (2.13 to 2.35) |
| Hg–S | 3 | 2.492 (2.38 to 2.68) | 2.538 (2.37 to 2.86) |
| K–S | 9 | 3.338 (3.12 to 3.68) | 3.275 (3.07 to 3.43) |
| S–S | 3 | 2.056 (2.05 to 2.06) | 2.055 (2.05 to 2.06) |

The surface stress f is the face's pull on the crystal along it. VASP printed these stresses for the slab's lowest point and then for the crystal, where a negative one is tension. x and y are those of the coordinates above, in which the surface cell's edges are (7.162, 0.000) and (−2.965, 14.646) Å.

```
  Direction    XX          YY          ZZ          XY          YZ          ZX
  in kB      -0.66395    -0.47495    -0.71955     0.05039    -0.03966    -0.25476

  Direction    XX          YY          ZZ          XY          YZ          ZX
  in kB      -1.37884    -0.49915    -0.14752    -0.04925     0.06445    -0.11316
```

With the slab's cell of 3218.8 Å³, and the 1602.3 Å³ that its atoms fill in the crystal, f = −0.01 (σ_slab V_slab − σ_crystal V_crystal)/2A in N/m. So f_xx = −0.01 × (−0.664 × 3218.8 − (−1.379) × 1602.3)/(2 × 104.90) = 0.00 N/m, and likewise f_yy = 0.03 and f_xy = −0.01. Its principal values are −0.01 and 0.04 N/m. A positive value means that the face would shrink, and each is the mean of the slab's two sides.

At point 1, one step from the lowest, the slab's stress was:

```
  Direction    XX          YY          ZZ          XY          YZ          ZX
  in kB      -0.59117    -0.58127    -0.97090     0.11679     0.09930    -0.45935
```

That step changes a principal value by at most 0.02 N/m.

At the starting geometry the slab's stress and the crystal's on the finer mesh were:

```
  Direction    XX          YY          ZZ          XY          YZ          ZX
  in kB      -0.58646    -0.56985    -0.95861     0.10905     0.10109    -0.46176

  Direction    XX          YY          ZZ          XY          YZ          ZX
  in kB      -1.40803    -0.51064    -0.14180    -0.06071     0.06547    -0.11655
```

There f_xx, f_yy and f_xy are −0.01, 0.05 and −0.02 N/m on the usual mesh, and −0.02, 0.05 and −0.02 on the finer. The largest change of a principal value is 0.00 N/m.

The error bar of this face's principal stresses, in N/m, is 0.020 for the last step and 0.003 for the mesh, which combine as √(0.020² + 0.003²) = 0.020. It leaves out the thickness and the held atoms.

By Tersoff and Hamann's rule, an STM's current follows the density of the states between the Fermi level and the bias, at the tip. The tip is set to follow the density that those states have on average 2.5 Å above the outermost atom, or 8 times their largest near 5 Å if that is more. From VASP's partial densities the program returned:

| States | Window on the slab's zero (eV) | Levels in it | Density followed (e/Å³) | Lowest and highest tip (Å) | Corrugation (Å) |
| --- | --- | --- | --- | --- | --- |
| filled | −1.58 to −1.07 | 20 | 9.63e−07 | −1.21 and 2.00 | at least 3.21 |
| empty | 0.15 to 0.66 | 13 | 2.19e−05 | 0.86 and 3.04 | 2.18 |

The tip is kept between −2.0 and 5 Å. An image that rests on few levels depends on the k-mesh. A crystal with a gap would have to be doped, or be a thin film on a conductor, to be imaged.

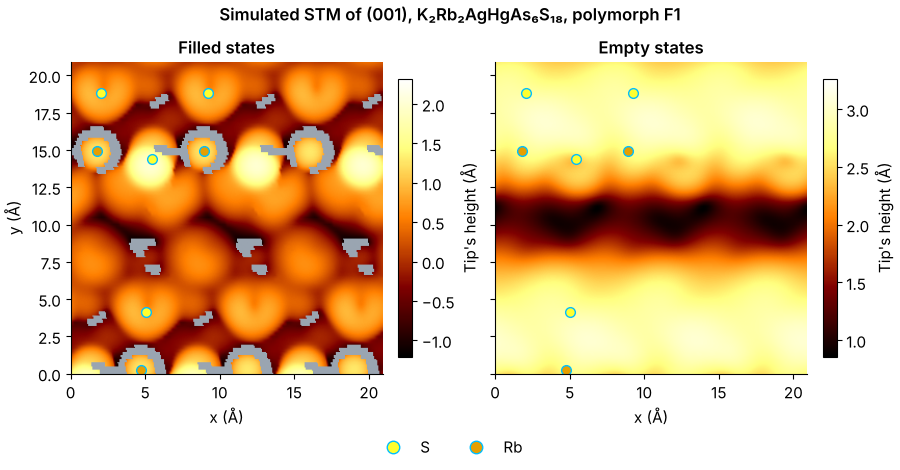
The (001) slab's upper side in a simulated constant-current STM, from its filled and empty states within 0.5 eV of the gap. Heights are from the outermost atom, and the atoms within 1.2 Å of that are marked in the left half. In the grey areas the tip came within 1.5 Å of an atom, or within 0.15 Å of its lowest allowed height, before it reached that current, and gaps of under about 1 Å between such areas are grey too.

#### The (0 1 −1) face

The slab has 60 atoms in 1 repeat of the crystal, and as cut is 11.2 Å thick between its outermost atoms, with 15.9 Å of vacuum. Its surface cell is 7.162 by 20.789 Å at 99.3°, with an area of 146.96 Å², and its k-mesh is 3×1×1. The cut breaks 1 As–S bond, 2 K–S bonds, 1 Hg–S bond, 4 Rb–S bonds and 1 Ag–S bond in each surface cell. For speed the projectors are applied in real space, here and in the crystal's run. Its two sides differ, so a dipole correction is applied, and the energy is the mean of the two. The 23 atoms nearest the middle are held.

The crystal itself is calculated first, in a cell with the same surface vectors and a 3×1×2 mesh, so that errors of the mesh cancel. VASP printed:

```
  FREE ENERGIE OF THE ION-ELECTRON SYSTEM (eV)
  ---------------------------------------------------
  free  energy   TOTEN  =      -710.95547175 eV

  energy  without entropy=     -710.95547175  energy(sigma->0) =     -710.95547175

 POSITION                                       TOTAL-FORCE (eV/Angst)
 -----------------------------------------------------------------------------------
     -1.53834     12.74917      2.13297        -0.004853     -0.001910     -0.026219
      7.13527     -2.32302      8.63271        -0.011913     -0.004905     -0.004908
      4.48577      9.75334      2.26156         0.021599      0.038572      0.005786
      8.42840      2.61078      8.92698         0.021226      0.017461      0.017389
      2.59179     -2.92944      6.06199         0.001423      0.008170     -0.006047
      2.61855     14.75059      2.81988         0.000503     -0.011373     -0.012171
      4.41685     17.16145      1.37368         0.019063      0.002411     -0.012570
      7.97360     -2.84768      3.38041        -0.016510      0.000309      0.005047
      8.58616      0.72712      8.11444        -0.018729     -0.028040      0.004229
      4.58131     14.38101      5.53812         0.009445     -0.016989     -0.026317
      4.79273      7.83735      1.56717        -0.013687     -0.029286     -0.011667
      7.98811     -5.40765      7.46095        -0.006263     -0.009883      0.040244
      2.43446     10.74404      5.81668         0.004930      0.007027      0.002769
      6.75873      5.21579      1.89602        -0.004111     -0.003225      0.003722
      1.07236      7.66190      6.38611         0.023025      0.031772     -0.004529
      0.81289     10.18588      2.25915         0.014188      0.029149      0.008642
      6.36395     -5.69419     10.30971         0.003150      0.016110     -0.000111
      5.50938     11.01632      8.24170        -0.006600      0.009477      0.012817
      1.10779     14.05817      5.70253         0.034410      0.005884     -0.004598
      4.46159     -5.91236      7.68831        -0.027548      0.021359      0.015945
      1.09069      8.30064      1.46430        -0.018396     -0.043102     -0.000457
      1.14872     11.15534     10.16939         0.021080      0.023623      0.005467
      1.40437      5.74309      5.71599        -0.011353     -0.023585     -0.006612
      1.26849      1.39106      3.02229        -0.002409     -0.007562      0.021976
      6.50863      5.09236      9.75724         0.004246      0.005018      0.002629
      3.46079      3.26188      5.38517        -0.003551      0.004242     -0.001492
      4.91229      2.21108      9.37294         0.016123      0.033049     -0.007921
      4.56938      8.15737      6.11103         0.006764      0.018047      0.009063
      6.27484      0.11103      5.11626         0.012405      0.002839      0.002303
      3.05154      8.15798      9.43136         0.001316      0.005740      0.006835
      4.31037      0.69276      0.53207         0.007944      0.003848     -0.019462
      4.94256      1.52482      2.29732        -0.005281     -0.000950      0.006611
      4.85278      6.24087      5.41329        -0.020130     -0.035158      0.009641
      0.68859     17.42089      1.20283         0.015149     -0.001825     -0.023073
      5.10235      0.34266      8.52534        -0.015508     -0.004574     -0.014036
      4.32143     -2.44210      3.13029        -0.024856     -0.014013      0.027914
      2.76001     12.34698      0.91599        -0.001795     -0.001053      0.004922
      6.70481      8.32692      9.46872        -0.002084     -0.000669      0.000387
      3.15812      0.10544      5.19060        -0.000896     -0.001883     -0.002280
      6.65148      3.31915      4.70392         0.000663      0.003855      0.000322
      7.07324     -0.36067      9.51448         0.011655      0.000723      0.000484
      2.70357     15.53984      4.85728        -0.006439     -0.003491      0.018930
     -0.58980     16.64593      4.10674        -0.010341      0.019011      0.000904
     -1.04367     10.86841      1.05994        -0.004907     -0.011217      0.022197
     -0.50336      7.17090      2.78144         0.000124      0.008917     -0.014540
      9.77348     -8.14166      9.71499        -0.007745     -0.014379      0.000119
      6.44803     -6.81399      8.39271         0.005175      0.003756     -0.016995
      2.61219      8.70120      5.02652         0.000057     -0.007101      0.009422
      3.37458      4.96531      6.68334        -0.002759      0.001995     -0.008089
     -1.16669     18.65601      0.62802         0.002949     -0.022695      0.003178
      6.62244      0.00163      2.93586         0.000441      0.017152     -0.012185
      6.43057      3.57859      8.22395        -0.001522     -0.018608      0.000318
      3.63908     -3.02336      9.41502         0.002771     -0.002115     -0.002464
      6.13185     11.18881      5.09742         0.001634     -0.000447      0.001149
      3.12284      5.05022      2.54102        -0.000114      0.005587     -0.001366
      3.07109      5.05569     10.37099         0.000771      0.003099      0.003533
      0.34282     14.05915      2.75615         0.003418     -0.005781     -0.009201
      7.49778     -1.76486      6.13749        -0.007909     -0.008394      0.008343
      2.85881     10.47685      8.28830        -0.001843      0.000755     -0.001524
      1.56153      2.20358      0.80225        -0.007594     -0.014744     -0.032403
 -----------------------------------------------------------------------------------
    total drift:                               -0.016267     -0.026727      0.005805
```

Its 60 atoms have −710.9555 eV, or −11.84926 eV each, and its largest force is 0.047 eV/Å. Those leftover forces are taken off the slab's, and the work that they do is added back to its energy, so that only the face moves the atoms.

The slab's point 1:

```
       N       E                     dE             d eps       ncg     rms          rms(c)
DAV:   1    -0.706182919883E+03   -0.70618E+03   -0.15637E-05   864   0.249E-02    0.245E-01
DAV:   2    -0.706182909774E+03    0.10110E-04   -0.16284E-05   904   0.249E-02    0.114E-01
DAV:   3    -0.706182902334E+03    0.74393E-05   -0.14621E-05   952   0.205E-02    0.652E-02
DAV:   4    -0.706182909107E+03   -0.67726E-05   -0.62513E-05  1240   0.186E-02    0.663E-02
DAV:   5    -0.706182910586E+03   -0.14790E-05   -0.74494E-06   832   0.197E-02
   1 F= -.70618291E+03 E0= -.70618291E+03  d E =-.173271E-22

  FREE ENERGIE OF THE ION-ELECTRON SYSTEM (eV)
  ---------------------------------------------------
  free  energy   TOTEN  =      -706.18291059 eV

  energy  without entropy=     -706.18291059  energy(sigma->0) =     -706.18291059

 dipolmoment           0.000000      0.000000     -0.731553 electrons x Angstroem

 POSITION                                       TOTAL-FORCE (eV/Angst)
 -----------------------------------------------------------------------------------
      4.55955     10.12023      8.10891        -0.042991      0.066363      0.009442
      4.50221      0.39008      8.01672        -0.006068      0.206336      0.214263
      1.07870      9.70583      8.44672         0.000829      0.076034     -0.005496
      3.15129      7.04947      8.92907        -0.054314     -0.047154     -0.004576
      4.37229     12.02761      8.86324         0.012829     -0.045606      0.112762
      0.82506     11.61725      9.18655         0.023283     -0.014827      0.078714
     -1.11667     17.80508      9.20325         0.047722     -0.007274      0.197393
      2.34490     14.59437      9.43150         0.024159      0.063445      0.174162
      0.32695      0.20277      9.61731         0.005876      0.067626      0.084692
      1.74118      3.68764      9.69319         0.072434     -0.087713      0.153153
      4.41506      0.68390     11.23599        -0.008527      0.052570     -0.018920
      0.68859     17.42089     11.94146         0.010393     -0.149696      0.017927
     -2.74562     17.16145     12.11231        -0.020828     -0.076327      0.005033
      1.09069      8.30064     12.20293        -0.029530     -0.089005      0.192001
      4.79273      7.83735     12.30580         0.054122     -0.024247      0.080809
     -0.40374      5.21579     12.63464         0.030266     -0.191961      0.097771
     -1.53834     12.74917     12.87160         0.069151     -0.099630      0.002141
      0.81289     10.18588     12.99778         0.076780     -0.003332      0.140574
      4.48577      9.75334     13.00019         0.056005     -0.007503      0.226790
      4.94256      1.52482     13.03595         0.218023     -0.181233      0.038933
      2.61855     14.75059     13.55850        -0.074277      0.450549      0.127967
      1.26849      1.39106     13.76092         0.066050     -0.023891     -0.260064
      0.97829     18.07632     13.86891        -0.067861     -0.061171      0.120118
     -2.53201     17.67074     14.11904         0.083100     -0.312643     -0.412111
      6.30072      0.16745     15.90015        -0.019683     -0.000533      0.055887
      3.39092      3.46368     16.26348        -0.027005      0.120019      0.001042
      4.88254      6.43014     16.36940         0.015000      0.056349     -0.003114
      4.47560     14.06240     15.96574         0.138678     -0.039334     -0.063176
      1.02293     13.97169     16.28007        -0.164291      0.024666     -0.154595
      1.42504      6.10453     16.41959        -0.049662      0.150737     -0.031831
      2.74320     11.10965     16.06542        -0.015293      0.168230      0.033374
     -0.82508     17.52711     16.85625         0.060275     -0.043872      0.020402
      4.60507      8.34472     17.10421         0.066541     -0.039771     -0.054513
      1.14783      8.03540     17.15280        -0.025883     -0.139749     -0.001896
      4.61459     13.42890     17.90248        -0.012389      0.012932      0.028838
      1.15558     13.28137     18.20556         0.077129     -0.060707      0.052570
      2.43535     18.01339      9.27792         0.013768     -0.005028     -0.045454
      2.76001     12.34698     11.65462        -0.003907     -0.123752     -0.112677
     -0.51099      3.31915     15.44255         0.008745      0.203452      0.022215
      3.24763      0.09883     15.75226         0.018208      0.008419     -0.029396
      2.39148     12.93226      8.04769        -0.041803     -0.081454     -0.248757
      3.03716      9.08389      9.54179         0.037793      0.024727      0.060620
      5.79437      1.57487      9.49546        -0.078283     -0.126540     -0.090318
     -1.16836     18.61909     11.19711         0.002155      0.049328     -0.101069
     -1.04367     10.86841     11.79856        -0.005368     -0.007062     -0.218668
     -0.50336      7.17090     13.52007         0.000592      0.269178     -0.004246
      6.62244      0.00163     13.67449        -0.088319      0.317455      0.092905
     -0.58980     16.64593     14.84537        -0.167321      0.246341      0.043084
      2.70357     15.53984     15.59590         0.091854     -0.373453     -0.016362
      2.80047      8.86793     15.80906         0.060366     -0.084748     -0.011982
      3.27957      5.21161     17.52833        -0.004059     -0.039761     -0.018773
      2.95081     11.88422     18.21566        -0.026754     -0.233532      0.097591
     -0.40640      6.54067      9.40037        -0.007875      0.069671     -0.034318
     -1.09586     14.69590     10.07586         0.001570      0.000413     -0.086929
      3.12284      5.05022     13.27965        -0.019906      0.070350     -0.222277
     -0.83199     11.14717     15.90871        -0.001544     -0.023666     -0.142384
      0.34282     14.05915     13.49477        -0.067609     -0.046566     -0.050156
     -2.75973     18.90211     16.53280        -0.010077      0.010323     -0.041661
      2.65041      1.76930      8.60563         0.084704      0.022496     -0.073408
      1.56153      2.20358     11.54088        -0.386971      0.084735     -0.024049
 -----------------------------------------------------------------------------------
    total drift:                                0.020377     -0.012454      0.010304
```

The slab's point 2, which is its lowest:

```
       N       E                     dE             d eps       ncg     rms          rms(c)
DAV:   1    -0.706284479416E+03   -0.70628E+03   -0.14310E-05   888   0.221E-02    0.196E-01
DAV:   2    -0.706284508881E+03   -0.29464E-04   -0.25325E-05   992   0.300E-02    0.158E-01
DAV:   3    -0.706284737446E+03   -0.22856E-03   -0.30739E-04  1640   0.712E-02    0.257E-02
DAV:   4    -0.706284756294E+03   -0.18848E-04   -0.82126E-05  1416   0.293E-02    0.282E-02
DAV:   5    -0.706284765448E+03   -0.91538E-05   -0.14717E-05  1072   0.189E-02
   1 F= -.70628477E+03 E0= -.70628477E+03  d E =-.650139E-46

  FREE ENERGIE OF THE ION-ELECTRON SYSTEM (eV)
  ---------------------------------------------------
  free  energy   TOTEN  =      -706.28476545 eV

  energy  without entropy=     -706.28476545  energy(sigma->0) =     -706.28476545

 dipolmoment           0.000000      0.000000     -0.597836 electrons x Angstroem

 POSITION                                       TOTAL-FORCE (eV/Angst)
 -----------------------------------------------------------------------------------
      4.52637     10.14240      8.13606        -0.014611      0.007313      0.002835
      4.57235      0.53015      8.02657         0.005321      0.023017      0.008986
      1.05341      9.79083      8.47511        -0.008537      0.009564      0.000218
      3.05528      7.08750      8.92957        -0.013894      0.015494      0.005064
      4.34224     12.03762      8.91119         0.021817      0.010707     -0.008814
      0.81537     11.69601      9.22658         0.002244      0.010484     -0.012151
     -1.07734     17.82840      9.22751         0.009162      0.004204     -0.002089
      2.38975     14.63429      9.48926         0.009963     -0.018991     -0.021726
      0.36333      0.27516      9.73309         0.005523      0.033622      0.014275
      1.82771      3.78556      9.78484        -0.005297     -0.020247      0.002266
      4.39784      0.70985     11.23783         0.015916      0.003578     -0.015370
      0.68859     17.42089     11.94146         0.014445     -0.086367      0.019206
     -2.74562     17.16145     12.11231         0.028102     -0.024491      0.000716
      1.09069      8.30064     12.20293        -0.025311     -0.091818      0.163011
      4.79273      7.83735     12.30580         0.036050     -0.029536      0.069547
     -0.40374      5.21579     12.63464         0.016318     -0.135657      0.075375
     -1.53834     12.74917     12.87160         0.057149     -0.086568     -0.094255
      0.81289     10.18588     12.99778         0.092069     -0.013427      0.077329
      4.48577      9.75334     13.00019         0.054144     -0.001618      0.169354
      4.94256      1.52482     13.03595         0.201202     -0.122698      0.160880
      2.61855     14.75059     13.55850        -0.040665      0.469927      0.144994
      1.26849      1.39106     13.76092         0.004938     -0.032867     -0.192052
      0.97829     18.07632     13.86891        -0.049822     -0.098641      0.152562
     -2.53201     17.67074     14.11904         0.070254     -0.324338     -0.408272
      6.29624      0.16608     15.90532         0.015016      0.003334     -0.013808
      3.37089      3.50424     16.23812        -0.002075     -0.013245     -0.021290
      4.88695      6.45686     16.30146        -0.011889     -0.047899     -0.004360
      4.48001     14.03816     15.98909         0.017155     -0.011239      0.013367
      0.98473     13.97265     16.27759         0.039335      0.012103      0.005898
      1.41642      6.15126     16.35987        -0.024567     -0.021439     -0.009669
      2.73567     11.13152     15.98982        -0.006659     -0.026991     -0.001345
     -0.81107     17.52468     16.85672         0.004523      0.004042     -0.007132
      4.62851      8.38014     16.99951        -0.004176      0.029069      0.007294
      1.15287      8.06507     17.10785         0.029773      0.027654     -0.024173
      4.59179     13.34862     17.90918        -0.004396      0.017316     -0.002729
      1.14259     13.20670     18.17982        -0.012955     -0.008573     -0.002598
      2.46692     18.07030      9.27360         0.003017      0.007935      0.004691
      2.76001     12.34698     11.65462         0.000168     -0.095592     -0.006342
     -0.51099      3.31915     15.44255         0.011817      0.204247      0.026698
      3.26069      0.10496     15.71950         0.001189      0.001245     -0.002383
      2.38992     12.98651      8.06858        -0.003340      0.025716      0.035080
      2.99847      9.11708      9.57104        -0.007682     -0.022860     -0.026256
      5.83015      1.63399      9.57664        -0.004503     -0.017182      0.006749
     -1.15953     18.63573     11.21562         0.009909     -0.040224      0.008906
     -1.04367     10.86841     11.79856        -0.004972      0.039410     -0.183145
     -0.50336      7.17090     13.52007         0.009410      0.213433     -0.010882
      6.62244      0.00163     13.67449        -0.051163      0.298942      0.128173
     -0.58980     16.64593     14.84537        -0.133962      0.242531      0.053591
      2.70357     15.53984     15.59590         0.069516     -0.567670     -0.005316
      2.79687      8.88024     15.73183        -0.003970      0.015493      0.013167
      3.26820      5.26186     17.47733         0.000187      0.028794      0.000967
      2.92054     11.78056     18.16357         0.002548      0.008461     -0.020643
     -0.47851      6.67938      9.37791         0.004519      0.012826      0.007081
     -1.08102     14.69978     10.00606         0.000309      0.013848      0.004090
      3.12284      5.05022     13.27965        -0.025633      0.070367     -0.263982
     -0.84280     11.14564     15.79824        -0.000423      0.000579     -0.000871
      0.34282     14.05915     13.49477        -0.070210     -0.030882     -0.064146
     -2.73665     18.91801     16.51897        -0.003237     -0.016640      0.003905
      2.78932      1.96930      8.61683         0.011274      0.113035     -0.003717
      1.56153      2.20358     11.54088        -0.340331      0.029410      0.043240
 -----------------------------------------------------------------------------------
    total drift:                                0.015692     -0.002815      0.050706
```

The whole job in r²SCAN+rVV10, with the crystal's run, took 87 minutes on a machine with 16 CPU cores. For each point the relaxation's driver returned the following. Its force is the largest on a free atom, after the crystal's are taken off.

| Point | Energy (eV) | Work added back (eV) | Largest force (eV/Å) | Surface energy (J/m²) | Expected further fall (J/m²) | Electronic cycles |
| --- | --- | --- | --- | --- | --- | --- |
| 1 | −706.1829 | −0.0006 | 0.283 | 0.2601 | 0.0051 | 5 |
| 2 | −706.2848 | −0.0014 | 0.114 | 0.2545 | 0.0011 | 5 |

At the lowest point, γ = (E_slab + W − N e_crystal)/2A = (−706.2848 + (−0.0014) − 60 × (−11.84926))/(2 × 146.96) = 0.01589 eV/Å², or 0.255 J/m². PET-MAD gave 0.255. The largest force on a held atom is 0.57 eV/Å. The relaxation ends here, since a further step is expected to gain under 0.004 J/m².

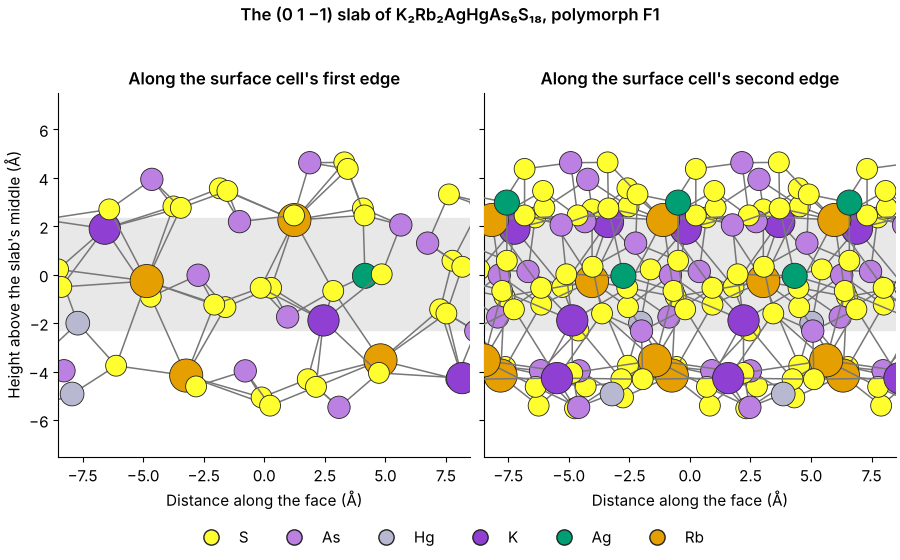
The (0 1 −1) slab at its lowest point in DFT, seen edge on from two directions, with vacuum above and below. The grey band spans the atoms that were held where the crystal has them.

To test the thickness, the same cut is relaxed in PET-MAD with more repeats and a deeper skin of free atoms, in the cut's own symmetry. It returned:

| Atoms | Thickness (Å) | Energy (eV) | Crystal's energy per atom (eV) | γ (J/m²) |
| --- | --- | --- | --- | --- |
| 120 | 22.08 | −535.3384 | −4.496576 | 0.2317 |
| 180 | 32.99 | −805.2445 | −4.496576 | 0.2256 |

Once relaxed it has S and As outermost on top and S, As and Hg below. The atom that moved most is Hg 59, by 2.42 Å. The atoms are numbered in the order of VASP's output. In the table x and y lie in the face and z is the height above the slab's middle, all in Å. The move is from the atom's place in the crystal, and a positive outward move is away from the middle. Neighbours are counted out to the bonds' cutoffs.

| Atom | x | y | z | Move | Outward | Neighbours in the crystal, as cut and relaxed |
| --- | --- | --- | --- | --- | --- | --- |
| S 1 | 4.526 | 10.142 | −5.405 | 0.431 | −0.186 | 3, 2, 3 |
| S 2 | 4.572 | 0.530 | −5.514 | 0.272 | +0.051 | 4, 3, 3 |
| S 3 | 1.053 | 9.791 | −5.066 | 0.380 | −0.114 | 3, 3, 3 |
| S 4 | 3.055 | 7.088 | −4.611 | 0.602 | −0.461 | 4, 3, 3 |
| S 5 | 4.342 | 12.038 | −4.629 | 0.398 | −0.149 | 4, 4, 4 |
| S 6 | 0.815 | 11.696 | −4.314 | 0.311 | −0.018 | 4, 4, 4 |
| S 7 | −1.077 | 17.828 | −4.313 | 0.134 | +0.039 | 5, 5, 4 |
| S 8 | 2.390 | 14.634 | −4.051 | 0.270 | +0.104 | 5, 5, 5 |
| S 9 | 0.363 | 0.275 | −3.808 | 0.314 | +0.272 | 4, 4, 3 |
| S 10 | 1.828 | 3.786 | −3.756 | 0.578 | +0.360 | 4, 3, 4 |
| S 11 | 4.398 | 0.710 | −2.303 | 0.095 | +0.033 | 2, 2, 2 |
| S 12 | 0.689 | 17.421 | −1.599 | held |  | 4, 4, 4 |
| S 13 | −2.746 | 17.161 | −1.428 | held |  | 4, 4, 4 |
| S 14 | 1.091 | 8.301 | −1.338 | held |  | 4, 4, 4 |
| S 15 | 4.793 | 7.837 | −1.235 | held |  | 4, 4, 4 |
| S 16 | −0.404 | 5.216 | −0.906 | held |  | 5, 5, 5 |
| S 17 | −1.538 | 12.749 | −0.669 | held |  | 5, 5, 5 |
| S 18 | 0.813 | 10.186 | −0.543 | held |  | 4, 4, 4 |
| S 19 | 4.486 | 9.753 | −0.540 | held |  | 4, 4, 4 |
| S 20 | 4.943 | 1.525 | −0.505 | held |  | 5, 5, 5 |
| S 21 | 2.619 | 14.751 | 0.018 | held |  | 3, 3, 3 |
| S 22 | 1.268 | 1.391 | 0.220 | held |  | 5, 5, 5 |
| S 23 | 0.978 | 18.076 | 0.328 | held |  | 3, 3, 3 |
| S 24 | −2.532 | 17.671 | 0.578 | held |  | 3, 3, 3 |
| S 25 | 6.296 | 0.166 | 2.365 | 0.078 | +0.050 | 4, 4, 4 |
| S 26 | 3.371 | 3.504 | 2.697 | 0.283 | +0.114 | 4, 4, 4 |
| S 27 | 4.887 | 6.457 | 2.761 | 0.265 | +0.150 | 4, 4, 4 |
| S 28 | 4.480 | 14.038 | 2.448 | 0.459 | −0.288 | 3, 3, 3 |
| S 29 | 0.985 | 13.973 | 2.737 | 0.222 | −0.164 | 4, 4, 4 |
| S 30 | 1.416 | 6.151 | 2.819 | 0.419 | −0.095 | 4, 4, 4 |
| S 31 | 2.736 | 11.132 | 2.449 | 0.749 | −0.565 | 4, 3, 4 |
| S 32 | −0.811 | 17.525 | 3.316 | 0.104 | +0.056 | 4, 3, 3 |
| S 33 | 4.629 | 8.380 | 3.459 | 0.275 | +0.150 | 3, 3, 3 |
| S 34 | 1.153 | 8.065 | 3.567 | 0.411 | −0.017 | 4, 3, 3 |
| S 35 | 4.592 | 13.349 | 4.369 | 1.787 | −0.290 | 3, 2, 3 |
| S 36 | 1.143 | 13.207 | 4.639 | 1.421 | −0.247 | 3, 2, 3 |
| K 37 | 2.467 | 18.070 | −4.267 | 0.062 | +0.031 | 8, 7, 7 |
| K 38 | 2.760 | 12.347 | −1.886 | held |  | 7, 7, 7 |
| K 39 | −0.511 | 3.319 | 1.902 | held |  | 7, 7, 7 |
| K 40 | 3.261 | 0.105 | 2.179 | 0.233 | −0.210 | 7, 6, 6 |
| As 41 | 2.390 | 12.987 | −5.472 | 0.402 | −0.009 | 3, 3, 3 |
| As 42 | 2.998 | 9.117 | −3.970 | 0.393 | −0.221 | 3, 3, 3 |
| As 43 | 5.830 | 1.634 | −3.964 | 0.256 | −0.026 | 3, 3, 3 |
| As 44 | −1.160 | 18.636 | −2.325 | 0.153 | +0.151 | 3, 3, 3 |
| As 45 | −1.044 | 10.868 | −1.742 | held |  | 3, 3, 3 |
| As 46 | −0.503 | 7.171 | −0.021 | held |  | 3, 3, 3 |
| As 47 | 6.622 | 0.002 | 0.134 | held |  | 3, 3, 3 |
| As 48 | −0.590 | 16.646 | 1.305 | held |  | 3, 3, 3 |
| As 49 | 2.704 | 15.540 | 2.055 | held |  | 3, 3, 3 |
| As 50 | 2.797 | 8.880 | 2.191 | 0.259 | −0.033 | 3, 3, 3 |
| As 51 | 3.268 | 5.262 | 3.937 | 0.320 | +0.055 | 3, 3, 3 |
| As 52 | 2.921 | 11.781 | 4.623 | 2.161 | −0.968 | 3, 2, 3 |
| Rb 53 | −0.479 | 6.679 | −4.163 | 0.168 | −0.127 | 10, 7, 8 |
| Rb 54 | −1.081 | 14.700 | −3.535 | 0.246 | +0.200 | 8, 8, 8 |
| Rb 55 | 3.123 | 5.050 | −0.261 | held |  | 10, 10, 10 |
| Rb 56 | −0.843 | 11.146 | 2.258 | 0.196 | −0.038 | 10, 9, 11 |
| Ag 57 | 0.343 | 14.059 | −0.046 | held |  | 3, 3, 3 |
| Ag 58 | −2.737 | 18.918 | 2.978 | 0.478 | −0.357 | 4, 3, 3 |
| Hg 59 | −0.554 | 22.488 | −4.924 | 2.417 | −0.493 | 4, 3, 2 |
| Hg 60 | 1.562 | 2.204 | −2.000 | held |  | 3, 3, 3 |

These are the cut slab's bonds that have an atom within 2 Å of the outermost ones, with the same pairs of atoms after relaxing.

| Bond | Count | Mean and range as cut (Å) | Relaxed (Å) |
| --- | --- | --- | --- |
| Rb–S | 22 | 3.621 (3.24 to 4.30) | 3.605 (3.22 to 3.94) |
| Ag–S | 4 | 2.761 (2.46 to 3.04) | 2.588 (2.38 to 2.86) |
| As–S | 19 | 2.272 (2.14 to 2.34) | 2.276 (2.13 to 2.42) |
| Hg–S | 5 | 2.605 (2.42 to 2.71) | 3.108 (2.37 to 4.73) |
| K–S | 15 | 3.326 (3.18 to 3.66) | 3.410 (3.17 to 3.70) |
| S–S | 6 | 2.059 (2.06) | 2.059 (2.04 to 2.07) |

No surface stress is taken from this slab, since a held atom is under more than 0.5 eV/Å or has lost a neighbour.

By Tersoff and Hamann's rule, an STM's current follows the density of the states between the Fermi level and the bias, at the tip. The tip is set to follow the density that those states have on average 2.5 Å above the outermost atom, or 8 times their largest near 5 Å if that is more. From VASP's partial densities the program returned:

| States | Window on the slab's zero (eV) | Levels in it | Density followed (e/Å³) | Lowest and highest tip (Å) | Corrugation (Å) |
| --- | --- | --- | --- | --- | --- |
| filled | −2.38 to −1.87 | 8 | 1.16e−06 | −1.40 and 3.30 | at least 4.70 |
| empty | −0.61 to −0.10 | 6 | 1.88e−04 | −1.79 and 3.68 | at least 5.47 |

The tip is kept between −2.0 and 5 Å. An image that rests on few levels depends on the k-mesh. A crystal with a gap would have to be doped, or be a thin film on a conductor, to be imaged.

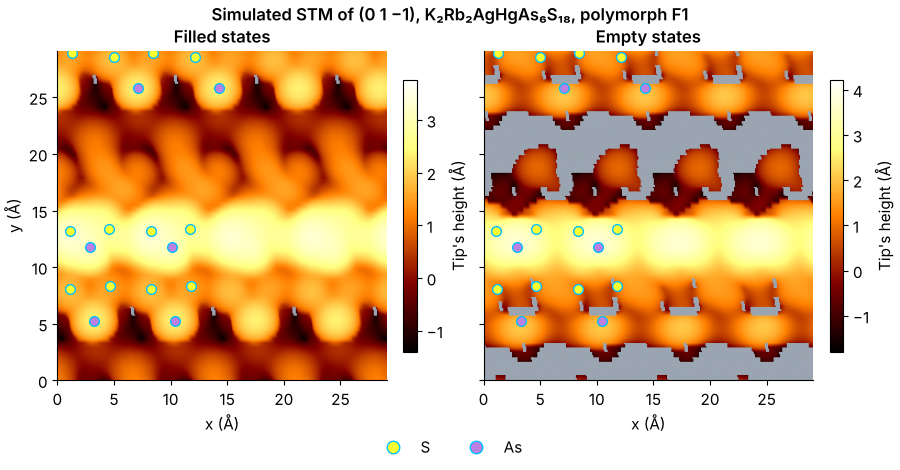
The (0 1 −1) slab's upper side in a simulated constant-current STM, from its filled and empty states within 0.5 eV of the gap. Heights are from the outermost atom, and the atoms within 1.2 Å of that are marked in the left half. In the grey areas the tip came within 1.5 Å of an atom, or within 0.15 Å of its lowest allowed height, before it reached that current, and gaps of under about 1 Å between such areas are grey too.

#### The (010) face

The slab has 60 atoms in 1 repeat of the crystal, and as cut is 16.2 Å thick between its outermost atoms, with 15.9 Å of vacuum. Its surface cell is 7.162 by 15.328 Å at 86.8°, with an area of 109.62 Å², and its k-mesh is 3×2×1. The cut breaks 3 K–S bonds and 5 Rb–S bonds in each surface cell. For speed the projectors are applied in real space, here and in the crystal's run. Its two sides differ, so a dipole correction is applied, and the energy is the mean of the two. The 24 atoms nearest the middle are held.

The crystal itself is calculated first, in a cell with the same surface vectors and a 3×2×2 mesh, so that errors of the mesh cancel. VASP printed:

```
  FREE ENERGIE OF THE ION-ELECTRON SYSTEM (eV)
  ---------------------------------------------------
  free  energy   TOTEN  =      -710.95657677 eV

  energy  without entropy=     -710.95657677  energy(sigma->0) =     -710.95657677

 POSITION                                       TOTAL-FORCE (eV/Angst)
 -----------------------------------------------------------------------------------
      1.80481      3.87953      4.47679        -0.004916     -0.018698     -0.015937
     -0.02720     12.33198      5.15807        -0.012598     -0.006293      0.000479
      0.66645      1.86879      6.70130         0.022208      0.032672     -0.024339
      0.41152      0.69956      1.84967         0.021930      0.023963     -0.001604
      2.59179     10.07500      3.78606         0.000936      0.001659     -0.008351
      5.96170      5.77341      3.53299         0.001050     -0.017806      0.000526
      0.59753      6.43496      0.80058         0.018709     -0.007258     -0.008656
      0.81114      8.22198      1.84600        -0.017342      0.003439      0.002705
      1.42370     14.10321      2.62141        -0.019941     -0.015618      0.023746
      0.76199      7.45056      5.70384         0.009020     -0.032006     -0.004817
      1.82782     15.33392      7.57898        -0.014029     -0.030632      0.012471
      0.82565      9.33253      6.53331        -0.004153      0.023558      0.036290
     -1.38485      5.09674      8.49035         0.004772      0.004480     -0.001605
      3.79382     13.72849      9.67738        -0.004721      0.001169      0.003634
      4.41551      3.33948     11.08572         0.022296      0.019363     -0.023493
      4.15604      2.17061      6.39146         0.013546      0.027527     -0.014958
     -0.79852     11.16094      8.73659         0.003178      0.010154     -0.011652
      1.69007      7.01542      9.99815        -0.006093      0.017004      0.002547
      4.45094      7.34113      6.04921         0.032226     -0.000328     -0.006886
      4.46159      9.14032      7.05243        -0.028791      0.026992     -0.005511
      5.28825     15.58575      7.17674        -0.018505     -0.029427      0.030991
      4.49187      8.48630     11.25189         0.020567      0.020043     -0.011945
      4.74752      1.51554     11.98244        -0.011712     -0.021359      0.013411
     -1.69642     11.84682     13.19255        -0.001138      0.011731      0.020824
      5.65421      3.03253      0.66440         0.004492      0.005602     -0.001308
      0.49589     14.84304     13.51793        -0.004413      0.001918     -0.002702
      4.05788      0.73678      2.44738         0.015323      0.016237     -0.029743
      0.75007      3.49121     10.53969         0.005739      0.018753     -0.006574
      6.27484     11.53493      0.95631         0.011581      0.004509      0.000380
     -0.76777      5.85709     12.86933         0.000801      0.008054     -0.000395
      1.34546      9.58272     11.94250         0.008034     -0.011681     -0.015090
      1.97766     11.42421     12.58851        -0.004234      0.005964      0.005758
      1.03346      1.64921     11.41539        -0.019798     -0.017370      0.032423
      4.03174      6.49530      0.49586         0.015883     -0.017847     -0.014212
      5.10235     14.12615      3.18366        -0.017777     -0.011533     -0.005397
      4.32143      8.32841      1.38152        -0.024441      0.010113      0.030120
      6.10316      2.73029      3.90929        -0.001056      0.003188      0.005133
      2.88549      6.00226     12.77519        -0.001428     -0.000551      0.002695
      3.15812     11.58397      1.01247        -0.000049     -0.002964      0.000641
      3.68657     14.39790     12.99906        -0.000101      0.002114     -0.002374
     -0.08923     14.33726      4.37885         0.006269      0.006826     -0.003732
      6.04672      7.77874      4.40049        -0.002596      0.008002      0.013341
      2.75335      8.02026      3.08579        -0.009388      0.014922     -0.016428
      2.29948      1.79524      5.06366         0.002505      0.005556      0.020662
      3.69420     15.73130      8.90590        -0.003210     -0.003931     -0.009353
      2.61102      9.01973     10.06285        -0.006482     -0.007559      0.006341
     -0.71443      9.00942      8.18908         0.011655     -0.010085     -0.024248
     -1.20713      3.10023      9.39120        -0.002419     -0.001627      0.006960
     -0.44474      1.65888     13.21539        -0.006847     -0.001620     -0.009520
     -0.78844      7.85795     13.83017         0.004666     -0.020173      0.011799
      3.65753     10.81020     14.12175        -0.002456     -0.002600     -0.011103
      5.57616      0.87789      0.66683         0.004512     -0.013980      0.010377
      3.63908     12.39783      6.20599         0.001803     -0.003561      0.000752
      2.31253      4.89645      7.66873         0.001007      0.001341      0.002379
      0.15793     14.07181     10.24798        -0.000382      0.003063     -0.005004
      2.21668      3.44404      1.12123         0.000379      0.005000      0.000171
      3.68597      5.24278      3.98086         0.005588     -0.006758      0.000065
      0.33531     10.94604      3.00939        -0.008585     -0.001313      0.012973
     -0.96051      6.67004     10.41518        -0.002586      0.000125     -0.001862
     -1.40338     10.83543     11.05577        -0.008487     -0.030462     -0.011794
 -----------------------------------------------------------------------------------
    total drift:                               -0.000967     -0.023450     -0.009358
```

Its 60 atoms have −710.9566 eV, or −11.84928 eV each, and its largest force is 0.047 eV/Å. Those leftover forces are taken off the slab's, and the work that they do is added back to its energy, so that only the face moves the atoms.

The slab's point 1:

```
       N       E                     dE             d eps       ncg     rms          rms(c)
DAV:   1    -0.706684578011E+03   -0.70668E+03   -0.22509E-05  1976   0.248E-02    0.321E-01
DAV:   2    -0.706684897908E+03   -0.31990E-03   -0.45139E-03  3680   0.266E-01    0.222E-01
DAV:   3    -0.706683660272E+03    0.12376E-02   -0.18561E-03  3336   0.171E-01    0.151E-01
DAV:   4    -0.706683987648E+03   -0.32738E-03   -0.20705E-03  3352   0.119E-01    0.115E-01
DAV:   5    -0.706683961458E+03    0.26190E-04   -0.91869E-04  3464   0.770E-02    0.594E-02
DAV:   6    -0.706684056683E+03   -0.95225E-04   -0.14955E-04  3192   0.318E-02    0.656E-02
DAV:   7    -0.706684068815E+03   -0.12132E-04   -0.12172E-05  2072   0.154E-02
   1 F= -.70668407E+03 E0= -.70668118E+03  d E =-.577903E-02

  FREE ENERGIE OF THE ION-ELECTRON SYSTEM (eV)
  ---------------------------------------------------
  free  energy   TOTEN  =      -706.68406881 eV

  energy  without entropy=     -706.67828978  energy(sigma->0) =     -706.68117930

 dipolmoment           0.000000      0.000000      1.667267 electrons x Angstroem

 POSITION                                       TOTAL-FORCE (eV/Angst)
 -----------------------------------------------------------------------------------
      5.60251      6.34072      7.30785        -0.001915      0.021094     -0.022885
      1.91944      3.95669      8.95296        -0.000978     -0.007773     -0.019644
      0.45845      7.90214      9.41849         0.077138     -0.072025      0.081024
      4.27198      7.31740     10.34312         0.100843      0.036139     -0.202734
      4.22744      2.11924     10.75436         0.018056     -0.007926     -0.056523
      0.63846      9.58681     10.60246        -0.094201      0.087870     -0.042454
      0.74714      1.88732     11.06177         0.012408     -0.015478     -0.131106
      4.41638      8.97122     11.57310        -0.030290      0.061861     -0.017658
      4.41251      0.23012     11.57228         0.003846     -0.010169     -0.045847
      0.96288      0.06556     11.98909         0.010104     -0.040160      0.018967
      5.79330      5.11727     12.91387        -0.016582      0.024506     -0.171404
      6.36395     11.16094     13.15361         0.051382     -0.399467     -0.715430
      3.79382     13.72849     14.09440        -0.026386      0.023499      0.078610
      1.69007      7.01542     14.41516        -0.050033     -0.012447     -0.257736
      0.75007      3.49121     14.95670        -0.046810     -0.030071     -0.073496
      4.41551      3.33948     15.50273         0.061893      0.062740     -0.175943
      4.49187      8.48630     15.66890         0.021487      0.074365     -0.324326
      1.03346      1.64921     15.83240         0.132298     -0.104204     -0.317997
      1.34546      9.58272     16.35951         0.102918      0.044699     -0.251058
      4.74752      1.51554     16.39945        -0.094434     -0.130113     -0.253388
      1.97766     11.42421     17.00552        -0.127278     -0.008555     -0.184002
      6.39469      5.85709     17.28634         0.002859     -0.034083     -0.326483
      5.46605     11.84682     17.60957         0.199076      0.131890     -0.213355
      7.65835     14.84304     17.93494        -0.044359      0.028083     -0.277160
      1.07660      7.41814     19.50363         0.039915     -0.004150     -0.053948
      2.56004      3.91180     19.35281         0.056548      0.167106     -0.100048
      4.77446      7.29963     19.80427         0.034636     -0.114042     -0.175230
      3.31564     12.45273     19.95054         0.083952     -0.093225     -0.195814
      1.35499      9.20554     20.48116        -0.050619      0.019642     -0.098523
      4.97812      8.99438     21.01594        -0.019329      0.152116     -0.152261
      4.63963      1.66614     20.58865         0.074303      0.058587     -0.002302
      1.16274      1.71169     21.38727         0.097058      0.008099     -0.050644
      5.63618     15.08583     21.38483        -0.042303     -0.017092     -0.103174
      2.14247     15.07584     22.04362        -0.052948     -0.042240     -0.048524
      6.62060     10.79117     22.98553         0.148577     -0.106377     -0.112608
      4.29860     13.21866     23.89401        -0.027316     -0.021142     -0.030102
      6.27167      4.62584      9.89919         0.020399     -0.027506      0.097667
      2.88549      6.00226     17.19220         0.017031      0.034623      0.111440
      3.68657     14.39790     17.41607         0.006436      0.070778      0.221762
      7.38991     12.54286     20.24189        -0.003712      0.020954      0.119802
      5.50025      8.15233      8.54945        -0.122332     -0.011312      0.029191
      2.36861      1.83679      9.41589        -0.029614      0.011477      0.133973
      6.56141      9.02425     12.47380         0.030627      0.160349      0.108471
      2.83979      0.42690     13.32291         0.030746      0.152656      0.034937
      5.95534      3.10023     13.80821         0.034227     -0.152374      0.303646
      2.61102      9.01973     14.47986        -0.108715      0.042929      0.333606
      6.71773      1.65888     17.63240        -0.077272      0.023880      0.625155
      6.37402      7.85795     18.24719        -0.161828      0.020207      0.373733
      3.65753     10.81020     18.53876        -0.101506     -0.124954      0.323021
      2.57154      1.77915     19.56981        -0.106800     -0.152271     -0.053928
      6.94272      8.81625     22.18797         0.068593      0.013825      0.278275
      4.14853     15.22089     23.19400         0.017470      0.057734      0.160135
      3.23315     12.05266     11.40038        -0.003497      0.036637      0.044020
      2.48425      4.74458     12.28619        -0.006754     -0.007924      0.117277
      7.32040     14.07181     14.66499        -0.012032      0.112392      0.280816
      6.52594      4.41938     20.36739        -0.022929     -0.018847      0.119142
      3.68016      5.20662      8.05637        -0.030169     -0.050283     -0.012465
      4.60025     11.71785     21.89348        -0.100778      0.095056      0.076002
      6.20195      6.67004     14.83219         0.059062      0.083169      0.650367
      5.75909     10.83543     15.47278        -0.000168     -0.122751      0.549160
 -----------------------------------------------------------------------------------
    total drift:                                0.015019     -0.018074     -0.022686
```

The slab's point 2, which is its lowest:

```
       N       E                     dE             d eps       ncg     rms          rms(c)
DAV:   1    -0.706781099331E+03   -0.70678E+03   -0.27917E-04  3208   0.598E-02    0.747E-01
DAV:   2    -0.706781157661E+03   -0.58330E-04   -0.89935E-05  2952   0.327E-02    0.518E-01
DAV:   3    -0.706781340368E+03   -0.18271E-03   -0.18728E-04  3224   0.385E-02    0.178E-01
DAV:   4    -0.706781491239E+03   -0.15087E-03   -0.39063E-05  2384   0.280E-02    0.881E-02
DAV:   5    -0.706781675966E+03   -0.18473E-03   -0.43719E-05  2200   0.198E-02    0.202E-02
DAV:   6    -0.706781735216E+03   -0.59250E-04   -0.87117E-06  2144   0.161E-02    0.672E-03
DAV:   7    -0.706781802732E+03   -0.67516E-04   -0.80245E-06  1832   0.110E-02    0.666E-03
DAV:   8    -0.706781973448E+03   -0.17072E-03   -0.28197E-05  1960   0.144E-02    0.838E-03
DAV:   9    -0.706782135747E+03   -0.16230E-03   -0.34352E-05  2520   0.157E-02    0.496E-03
DAV:  10    -0.706782173845E+03   -0.38098E-04   -0.80316E-06  2096   0.112E-02    0.358E-03
DAV:  11    -0.706782292694E+03   -0.11885E-03   -0.23605E-05  1944   0.133E-02    0.494E-03
DAV:  12    -0.706782345922E+03   -0.53228E-04   -0.14837E-05  2256   0.125E-02    0.321E-03
DAV:  13    -0.706782374434E+03   -0.28512E-04   -0.88974E-06  2080   0.100E-02    0.192E-03
DAV:  14    -0.706782411985E+03   -0.37550E-04   -0.10131E-05  2056   0.123E-02    0.335E-03
DAV:  15    -0.706782423309E+03   -0.11325E-04   -0.58953E-06  2112   0.955E-03
   1 F= -.70678242E+03 E0= -.70678212E+03  d E =-.607878E-03

  FREE ENERGIE OF THE ION-ELECTRON SYSTEM (eV)
  ---------------------------------------------------
  free  energy   TOTEN  =      -706.78242331 eV

  energy  without entropy=     -706.78181543  energy(sigma->0) =     -706.78211937

 dipolmoment           0.000000      0.000000      1.639208 electrons x Angstroem

 POSITION                                       TOTAL-FORCE (eV/Angst)
 -----------------------------------------------------------------------------------
      5.61592      6.28851      7.30268        -0.030397     -0.007609     -0.011886
      1.91482      3.94982      8.98034         0.004024     -0.007063     -0.023768
      0.48275      7.88230      9.45447        -0.025118      0.060598      0.015895
      4.27774      7.34539     10.25316         0.059754      0.068059      0.033295
      4.21433      2.10623     10.74243        -0.016957     -0.008403     -0.005444
      0.57922      9.62690     10.56204        -0.011569     -0.023866     -0.031685
      0.71501      1.83536     11.02738         0.030182      0.005341     -0.005679
      4.39721      8.97842     11.52250        -0.043996     -0.026795     -0.038261
      4.41196      0.22292     11.56116         0.007643     -0.019515      0.000440
      0.97200      0.03560     11.98506        -0.016693     -0.031237     -0.000758
      5.79142      5.11794     12.89901        -0.000909      0.015140     -0.027818
      6.36395     11.16094     13.15361         0.012361     -0.270396     -0.752010
      3.79382     13.72849     14.09440        -0.025297      0.068002      0.110712
      1.69007      7.01542     14.41516        -0.073070      0.011165     -0.274974
      0.75007      3.49121     14.95670        -0.075369     -0.039687     -0.032849
      4.41551      3.33948     15.50273         0.064853      0.079126     -0.183083
      4.49187      8.48630     15.66890         0.007145      0.081781     -0.356289
      1.03346      1.64921     15.83240         0.156410     -0.124007     -0.376135
      1.34546      9.58272     16.35951         0.122687      0.065930     -0.264402
      4.74752      1.51554     16.39945        -0.115607     -0.145817     -0.284382
      1.97766     11.42421     17.00552        -0.143406     -0.011263     -0.204756
      6.39469      5.85709     17.28634        -0.000197     -0.095103     -0.346139
      5.46605     11.84682     17.60957         0.238757      0.124098     -0.248472
      7.65835     14.84304     17.93494        -0.048138      0.004749     -0.299075
      1.08726      7.41366     19.48616         0.017193     -0.007915     -0.030134
      2.49947      3.92103     19.26657        -0.000151      0.002060     -0.024683
      4.77805      7.32804     19.78535        -0.000434      0.048746      0.000032
      3.34644     12.46629     19.92216         0.014748     -0.012278      0.006595
      1.39127      9.20880     20.43348        -0.026879     -0.008088      0.055104
      5.04377      9.08309     20.91908         0.004117     -0.016240      0.051446
      4.62925      1.69681     20.48166         0.040650      0.003416     -0.022442
      1.19572      1.74572     21.35788         0.017587     -0.007264     -0.031940
      5.59518     15.13314     21.32044        -0.045536      0.004342      0.008833
      2.15071     15.12557     22.06297        -0.024293      0.004954     -0.006420
      6.71671     10.85317     22.92055        -0.030471      0.016339     -0.008793
      4.34470     13.30921     23.92114         0.001133     -0.028802     -0.017925
      6.27205      4.60638      9.93652         0.000207      0.011874      0.016063
      2.88549      6.00226     17.19220         0.037351      0.106407      0.035087
      3.68657     14.39790     17.41607         0.016995      0.051228      0.190547
      7.42832     12.63830     20.33633         0.007665      0.008991      0.013534
      5.54594      8.13331      8.49750         0.020393     -0.004824     -0.000033
      2.35648      1.82224      9.41144         0.008078      0.020686      0.018331
      6.54403      9.04946     12.45260         0.006864     -0.012417      0.021645
      2.83979      0.42690     13.32291         0.059692      0.121337      0.004946
      5.95534      3.10023     13.80821         0.024885     -0.121758      0.273196
      2.61102      9.01973     14.47986        -0.102038      0.034246      0.347305
      6.71773      1.65888     17.63240        -0.103194      0.077329      0.689810
      6.37402      7.85795     18.24719        -0.074601      0.021463      0.216424
      3.65753     10.81020     18.53876        -0.041575     -0.205430      0.212206
      2.53723      1.78494     19.49666        -0.002450      0.012590      0.028517
      6.98616      8.86694     22.17080        -0.006453      0.052612     -0.066097
      4.16888     15.30187     23.20051         0.021447      0.023819     -0.009297
      3.17449     12.04374     11.44677        -0.006038     -0.009468      0.005308
      2.48812      4.69702     12.36144         0.004243     -0.001114      0.023481
      7.32040     14.07181     14.66499        -0.018741      0.106767      0.302980
      6.52654      4.45899     20.50307        -0.005142      0.009391      0.022737
      3.68236      5.16927      8.05512         0.014537     -0.012238      0.007239
      4.58157     11.80931     21.94316         0.027860      0.001288      0.016043
      6.20195      6.67004     14.83219         0.066402      0.059163      0.641672
      5.75909     10.83543     15.47278        -0.001144     -0.124440      0.616209
 -----------------------------------------------------------------------------------
    total drift:                               -0.008561      0.012363      0.005273
```

The whole job in r²SCAN+rVV10, with the crystal's run, took 99 minutes on a machine with 16 CPU cores. For each point the relaxation's driver returned the following. Its force is the largest on a free atom, after the crystal's are taken off.

| Point | Energy (eV) | Work added back (eV) | Largest force (eV/Å) | Surface energy (J/m²) | Expected further fall (J/m²) | Electronic cycles |
| --- | --- | --- | --- | --- | --- | --- |
| 1 | −706.6812 | −0.0156 | 0.304 | 0.3113 | 0.0066 | 7 |
| 2 | −706.7821 | −0.0172 | 0.087 | 0.3038 | 0.0006 | 15 |

At the lowest point, γ = (E_slab + W − N e_crystal)/2A = (−706.7821 + (−0.0172) − 60 × (−11.84928))/(2 × 109.62) = 0.01896 eV/Å², or 0.304 J/m². PET-MAD gave 0.265. The largest force on a held atom is 0.80 eV/Å. The relaxation ends here, since a further step is expected to gain under 0.004 J/m².

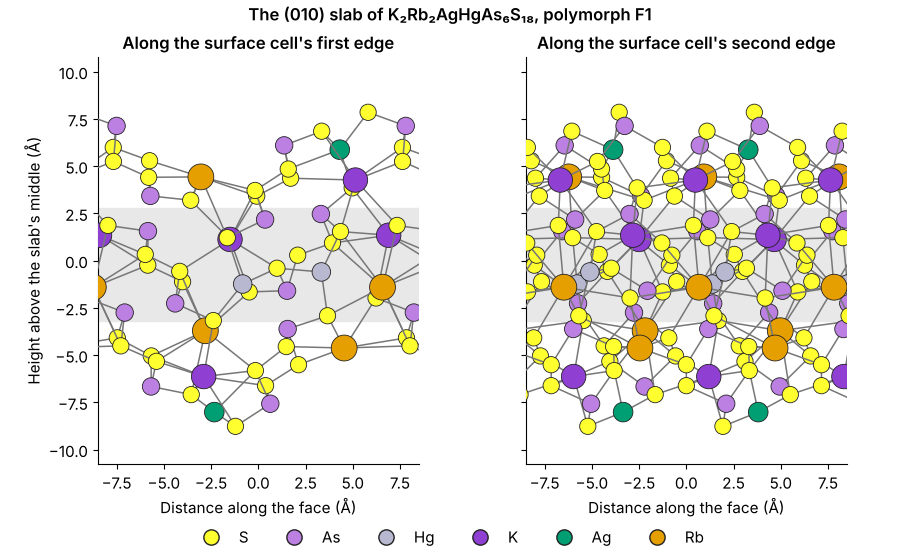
The (010) slab at its lowest point in DFT, seen edge on from two directions, with vacuum above and below. The grey band spans the atoms that were held where the crystal has them.

The crystal has a gap of 1.79 eV, but this slab has only 0.10 eV, from −0.832 to −0.729 eV. The vacuum levels of its two sides differ by 2.71 eV, so it is polar, and charge can cross it by an amount that depends on the thickness. PET-MAD has no long-range field and can't test that, so this γ is rough and has no error bar.

Once relaxed it has S outermost. The atom that moved most is K 37, by 2.48 Å. The atoms are numbered in the order of VASP's output. In the table x and y lie in the face and z is the height above the slab's middle, all in Å. The move is from the atom's place in the crystal, and a positive outward move is away from the middle. Neighbours are counted out to the bonds' cutoffs.

| Atom | x | y | z | Move | Outward | Neighbours in the crystal, as cut and relaxed |
| --- | --- | --- | --- | --- | --- | --- |
| S 1 | 5.616 | 6.289 | −8.769 | 0.897 | +0.647 | 3, 3, 3 |
| S 2 | 1.915 | 3.950 | −7.091 | 0.157 | −0.087 | 5, 4, 4 |
| S 3 | 0.483 | 7.882 | −6.617 | 0.842 | +0.666 | 3, 3, 3 |
| S 4 | 4.278 | 7.345 | −5.818 | 0.275 | +0.213 | 4, 4, 5 |
| S 5 | 4.214 | 2.106 | −5.329 | 0.109 | +0.066 | 4, 4, 4 |
| S 6 | 0.579 | 9.627 | −5.509 | 0.546 | +0.388 | 3, 3, 3 |
| S 7 | 0.715 | 1.835 | −5.044 | 0.108 | +0.091 | 4, 4, 4 |
| S 8 | 4.397 | 8.978 | −4.549 | 0.182 | −0.053 | 3, 3, 3 |
| S 9 | 4.412 | 0.223 | −4.510 | 0.070 | +0.033 | 4, 4, 4 |
| S 10 | 0.972 | 0.036 | −4.086 | 0.013 | +0.011 | 4, 4, 4 |
| S 11 | 5.791 | 5.118 | −3.172 | 0.027 | +0.008 | 4, 4, 5 |
| S 12 | 6.364 | 11.161 | −2.918 | held |  | 4, 4, 4 |
| S 13 | 3.794 | 13.728 | −1.977 | held |  | 5, 5, 5 |
| S 14 | 1.690 | 7.015 | −1.656 | held |  | 4, 4, 4 |
| S 15 | 0.750 | 3.491 | −1.115 | held |  | 3, 3, 3 |
| S 16 | 4.416 | 3.339 | −0.569 | held |  | 4, 4, 4 |
| S 17 | 4.492 | 8.486 | −0.402 | held |  | 4, 4, 4 |
| S 18 | 1.033 | 1.649 | −0.239 | held |  | 4, 4, 4 |
| S 19 | 1.345 | 9.583 | 0.288 | held |  | 2, 2, 2 |
| S 20 | 4.748 | 1.516 | 0.328 | held |  | 4, 4, 4 |
| S 21 | 1.978 | 11.424 | 0.934 | held |  | 5, 5, 4 |
| S 22 | 6.395 | 5.857 | 1.215 | held |  | 5, 5, 5 |
| S 23 | 5.466 | 11.847 | 1.538 | held |  | 5, 5, 5 |
| S 24 | 7.658 | 14.843 | 1.864 | held |  | 4, 4, 4 |
| S 25 | 1.087 | 7.414 | 3.415 | 0.050 | −0.044 | 4, 4, 4 |
| S 26 | 2.499 | 3.921 | 3.195 | 0.473 | −0.432 | 5, 4, 4 |
| S 27 | 4.778 | 7.328 | 3.714 | 0.054 | −0.050 | 4, 4, 4 |
| S 28 | 3.346 | 12.466 | 3.851 | 0.082 | −0.069 | 4, 4, 4 |
| S 29 | 1.391 | 9.209 | 4.362 | 0.046 | +0.017 | 3, 3, 3 |
| S 30 | 5.044 | 9.083 | 4.848 | 0.068 | +0.038 | 3, 3, 3 |
| S 31 | 4.629 | 1.697 | 4.410 | 0.413 | −0.403 | 4, 3, 3 |
| S 32 | 1.196 | 1.746 | 5.287 | 0.192 | −0.124 | 4, 3, 3 |
| S 33 | 5.595 | 15.133 | 5.249 | 0.359 | −0.336 | 3, 3, 3 |
| S 34 | 2.151 | 15.126 | 5.992 | 0.182 | −0.155 | 3, 2, 3 |
| S 35 | 6.717 | 10.853 | 6.849 | 0.177 | +0.100 | 4, 3, 3 |
| S 36 | 4.345 | 13.309 | 7.850 | 0.331 | −0.272 | 4, 2, 2 |
| K 37 | 6.272 | 4.606 | −6.135 | 2.478 | −1.610 | 7, 4, 7 |
| K 38 | 2.885 | 6.002 | 1.121 | held |  | 8, 8, 8 |
| K 39 | 3.687 | 14.398 | 1.345 | held |  | 7, 7, 7 |
| K 40 | 7.428 | 12.638 | 4.265 | 0.333 | +0.289 | 7, 7, 7 |
| As 41 | 5.546 | 8.133 | −7.574 | 0.692 | +0.320 | 3, 3, 3 |
| As 42 | 2.356 | 1.822 | −6.660 | 0.094 | +0.069 | 3, 3, 3 |
| As 43 | 6.544 | 9.049 | −3.619 | 0.185 | +0.153 | 3, 3, 3 |
| As 44 | 2.840 | 0.427 | −2.748 | held |  | 3, 3, 3 |
| As 45 | 5.955 | 3.100 | −2.263 | held |  | 3, 3, 3 |
| As 46 | 2.611 | 9.020 | −1.591 | held |  | 3, 3, 3 |
| As 47 | 6.718 | 1.659 | 1.561 | held |  | 3, 3, 3 |
| As 48 | 6.374 | 7.858 | 2.176 | held |  | 3, 3, 3 |
| As 49 | 3.658 | 10.810 | 2.467 | held |  | 3, 3, 3 |
| As 50 | 2.537 | 1.785 | 3.425 | 0.218 | −0.205 | 3, 3, 3 |
| As 51 | 6.986 | 8.867 | 6.099 | 0.085 | +0.050 | 3, 3, 3 |
| As 52 | 4.169 | 15.302 | 7.129 | 0.229 | −0.213 | 3, 3, 3 |
| Rb 53 | 3.174 | 12.044 | −4.625 | 1.010 | −0.824 | 10, 6, 6 |
| Rb 54 | 2.488 | 4.697 | −3.710 | 0.383 | −0.276 | 10, 10, 9 |
| Rb 55 | 7.320 | 14.072 | −1.406 | held |  | 10, 10, 10 |
| Rb 56 | 6.527 | 4.459 | 4.432 | 0.381 | +0.347 | 8, 7, 7 |
| Ag 57 | 3.682 | 5.169 | −8.016 | 0.351 | +0.343 | 3, 3, 3 |
| Ag 58 | 4.582 | 11.809 | 5.872 | 0.120 | −0.101 | 4, 4, 4 |
| Hg 59 | 6.202 | 6.670 | −1.239 | held |  | 4, 4, 4 |
| Hg 60 | 5.759 | 10.835 | −0.599 | held |  | 3, 3, 3 |

These are the cut slab's bonds that have an atom within 2 Å of the outermost ones, with the same pairs of atoms after relaxing.

| Bond | Count | Mean and range as cut (Å) | Relaxed (Å) |
| --- | --- | --- | --- |
| Rb–S | 1 | 3.388 (3.39) | 3.510 (3.51) |
| Ag–S | 7 | 2.626 (2.38 to 3.04) | 2.612 (2.34 to 3.15) |
| As–S | 10 | 2.268 (2.15 to 2.34) | 2.268 (2.13 to 2.37) |
| K–S | 3 | 3.138 (3.07 to 3.21) | 3.150 (3.04 to 3.22) |
| S–S | 1 | 2.060 (2.06) | 2.052 (2.05) |

No surface stress is taken from this slab, since a held atom is under more than 0.5 eV/Å or has lost a neighbour.

### What the slabs give

| Face | DFT (J/m²) | PET-MAD (J/m²) | Ratio | 2γ in DFT (meV/Å²) |
| --- | --- | --- | --- | --- |
| (001) | 0.233 | 0.219 | 1.06 | 29.1 |
| (0 1 −1) | 0.255 | 0.255 | 1.00 | 31.8 |
| (010) | 0.304 | 0.265 | 1.15 | 37.9 |

The errors of (001) in J/m² are 0.000 for further relaxation, 0.011 for the thickness and 0.000 for the mesh, which combine as √(0.000² + 0.011² + 0.000²) = 0.011. The errors of (0 1 −1) in J/m² are 0.001 for further relaxation, 0.006 for the thickness and 0.000 for the mesh, which combine as √(0.001² + 0.006² + 0.000²) = 0.006. The mesh's was found on (001), and is taken for every face. The error bars cover further relaxation, the thickness and the mesh. They don't cover the functional's own error.

The least work that parts the crystal along (001) is that of making two faces, 2γ = 0.466 J/m². A real crack takes more.

### Other orderings of this polymorph

Each of these is ranked in the same way, and the faces below are calculated in DFT. Its indices refer to its own conventional cell, so they needn't name the same plane.

#### F1-16

It stands for 20% of the weight, and its P1 cell has a = 7.193, b = 14.941 and c = 15.321 Å, α = 92.3°, β = 92.1° and γ = 102.1°. In PET-MAD its faces have (001) 0.211, (1 −1 0) 0.225, (100) 0.228, (0 1 −1) 0.253, (011) 0.262, (010) 0.264, (1 0 −1) 0.289, (0 2 −1) 0.296, (0 1 −2) 0.393 and (012) 0.397 J/m².

##### The (001) face of F1-16

The slab has 60 atoms in 1 repeat of the crystal, and as cut is 14.9 Å thick between its outermost atoms, with 15.9 Å of vacuum. Its surface cell is 7.193 by 14.941 Å at 102.1°, with an area of 105.10 Å², and its k-mesh is 3×2×1. The cut breaks 4 K–S bonds, 7 Rb–S bonds and 1 Ag–S bond in each surface cell. For speed the projectors are applied in real space, here and in the crystal's run. Its two sides differ, so a dipole correction is applied, and the energy is the mean of the two. The 20 atoms nearest the middle are held.

The crystal itself is calculated first, in a cell with the same surface vectors and a 3×2×2 mesh, so that errors of the mesh cancel. VASP printed:

```
  FREE ENERGIE OF THE ION-ELECTRON SYSTEM (eV)
  ---------------------------------------------------
  free  energy   TOTEN  =      -710.85334407 eV

  energy  without entropy=     -710.85334407  energy(sigma->0) =     -710.85334407

 POSITION                                       TOTAL-FORCE (eV/Angst)
 -----------------------------------------------------------------------------------
      1.03925     14.17276      8.92232        -0.002375     -0.005526      0.001225
      2.07989      0.62018      0.54572        -0.009912      0.002154      0.010162
      3.03419      1.64439     11.07917         0.013586     -0.015618     -0.025394
     -0.35309     11.39708     11.96435         0.021827      0.003414     -0.013837
      1.72178     13.77478      2.69922         0.002797     -0.005962     -0.004289
     -1.99664     13.31209      6.97939         0.006397      0.004961      0.015124
     -0.15481     10.57099      6.21081         0.009138      0.002744      0.003671
      0.00139     11.72473      4.48631        -0.014073      0.001636      0.001483
     -0.18948     12.04106     13.91256        -0.012018      0.019978      0.012907
      3.06679      0.99675      5.41199         0.013771      0.004953      0.021941
      3.31601      2.38158     12.98660        -0.019380      0.000054      0.015219
      3.10863      1.89966      3.56201         0.002128      0.019331     -0.013340
      0.95573      3.50537      7.94992         0.010588     -0.008569     -0.002000
      5.33507      4.32096     14.74623        -0.001452      0.000248      0.001939
     -0.40576      5.94641      9.86791         0.015522     -0.011676     -0.014504
     -0.68318      1.35812     10.73749         0.020049      0.000412     -0.011853
      1.44951      4.20270      1.85535         0.008913     -0.004503     -0.011651
      3.99417      4.92858      6.15355        -0.009821      0.011191     -0.010160
     -0.41005      1.27143      5.52422         0.010780     -0.004505      0.009796
     -0.41305      2.35792      3.77414        -0.027517     -0.007365     -0.017469
     -0.41217      2.01706     12.67847        -0.011629      0.018681      0.020760
     -0.39052      6.44149      4.77937         0.002301     -0.012824     -0.008483
     -0.11166      6.72117     11.75242        -0.021988      0.001717      0.006936
      0.45543      8.71836      1.68032         0.001594      0.005713     -0.012030
     -2.28574     10.36289      9.56938        -0.001785      0.000470     -0.002848
      1.82149      8.08980     13.90344        -0.001458     -0.002308      0.002382
      3.32069     11.99316     11.98392         0.007842     -0.019877     -0.008055
      3.09906      5.47873      9.70869         0.020369      0.002543     -0.009929
     -1.77647     11.03423      1.19215         0.001267      0.004005     -0.000822
      1.53820      7.94765      7.48901        -0.002158      0.003394     -0.009310
      3.58123      7.16371      3.84426         0.007630     -0.003760      0.006685
      4.15887      7.98832      2.05670        -0.005904      0.000384     -0.000562
      3.33720      6.21160     11.62282        -0.011688      0.023419      0.013736
      3.27503     10.35828      6.09030         0.019906     -0.006047      0.010211
      3.51674     12.60190     13.94465        -0.019717     -0.012077      0.002596
      3.51406     11.35597      4.30709        -0.020601      0.023418     -0.001452
     -1.82963     13.55995     10.03628        -0.000825      0.001124      0.001676
      4.71962      2.69521      8.13087        -0.001205     -0.002432      0.001638
      1.53756      4.84472     14.22988         0.001622     -0.001187      0.000932
      2.32089     11.12269      0.95910        -0.003152      0.003439     -0.000229
     -1.69943     13.81223     13.79932         0.002703     -0.002817     -0.009199
     -1.90947     14.28080      5.01902        -0.011995      0.009336     -0.013488
      1.91694     12.99731      4.72624         0.011115     -0.010180      0.001346
      4.66337      0.00399     11.04162        -0.000268      0.001073     -0.002726
      5.18012      3.73978     12.68455         0.003480     -0.005810      0.004532
      4.92425      5.28004      4.18009         0.003808      0.000910     -0.000857
      1.55423      3.52165      3.97285        -0.000053     -0.022588     -0.002110
      1.15523      4.26852      9.99603        -0.008995     -0.002950      0.003440
      1.83174      7.99117     11.75584        -0.005610     -0.001297     -0.000215
      1.45471      9.05445      5.56371        -0.000868      0.005114      0.011383
     -1.39751      9.51728      2.75617         0.008865     -0.018856     -0.017255
     -2.35561     10.23262     11.71630         0.010865      0.003832      0.015534
      5.75180      1.66282      0.54966         0.002538      0.002095     -0.000202
      5.10204      7.80708      7.37523         0.001236      0.001772      0.000717
      1.46347     10.74668      9.19669        -0.000128     -0.002003     -0.002025
     -1.97503      7.75335     14.32304         0.000342     -0.000603     -0.003150
      2.92463     13.72308      7.54706         0.003411      0.007167      0.011195
     -0.55206     13.06007      1.85614        -0.005661      0.007860     -0.001417
      1.38872      5.55191      6.51395        -0.012939     -0.004846      0.007506
      0.82127      6.47410      2.35315        -0.001218     -0.002356      0.014190
 -----------------------------------------------------------------------------------
    total drift:                               -0.024515     -0.023973     -0.001872
```

Its 60 atoms have −710.8533 eV, or −11.84756 eV each, and its largest force is 0.033 eV/Å. Those leftover forces are taken off the slab's, and the work that they do is added back to its energy, so that only the face moves the atoms.

The slab's point 1:

```
       N       E                     dE             d eps       ncg     rms          rms(c)
DAV:   1    -0.708014137880E+03   -0.70801E+03   -0.13854E+01  3040   0.110E+01    0.149E+01
DAV:   2    -0.708015347009E+03   -0.12091E-02   -0.12795E+00  4432   0.349E+00    0.219E+01
DAV:   3    -0.708209738202E+03   -0.19439E+00   -0.25702E-01  4456   0.214E+00    0.509E+01
DAV:   4    -0.707875714669E+03    0.33402E+00   -0.55104E-01  3856   0.393E+00    0.140E+01
DAV:   5    -0.707912025983E+03   -0.36311E-01   -0.68288E-01  4280   0.148E+00    0.110E+01
DAV:   6    -0.707912756866E+03   -0.73088E-03   -0.53623E-02  4256   0.667E-01    0.107E+01
DAV:   7    -0.707913493335E+03   -0.73647E-03   -0.65699E-03  5336   0.211E-01    0.115E+01
DAV:   8    -0.707907286070E+03    0.62073E-02   -0.50328E-03  3920   0.459E-01    0.114E+01
DAV:   9    -0.707898859691E+03    0.84264E-02   -0.34078E-02  4144   0.106E+00    0.787E+00
DAV:  10    -0.707899891102E+03   -0.10314E-02   -0.16901E-02  4144   0.284E-01    0.606E+00
DAV:  11    -0.707899314190E+03    0.57691E-03   -0.22996E-03  4376   0.273E-01    0.573E+00
DAV:  12    -0.707900130309E+03   -0.81612E-03   -0.42329E-03  4032   0.295E-01    0.428E+00
DAV:  13    -0.707900398792E+03   -0.26848E-03   -0.88528E-04  3840   0.164E-01    0.425E+00
DAV:  14    -0.707901076172E+03   -0.67738E-03   -0.54513E-04  3360   0.771E-02    0.358E+00
DAV:  15    -0.707902381455E+03   -0.13053E-02   -0.76711E-04  3176   0.114E-01    0.220E+00
DAV:  16    -0.707903074250E+03   -0.69279E-03   -0.47851E-04  3544   0.491E-02    0.139E+00
DAV:  17    -0.707903600282E+03   -0.52603E-03   -0.20053E-04  3120   0.450E-02    0.987E-01
DAV:  18    -0.707903857139E+03   -0.25686E-03   -0.78363E-05  2920   0.254E-02    0.843E-01
DAV:  19    -0.707904265954E+03   -0.40881E-03   -0.80489E-05  2504   0.351E-02    0.740E-01
DAV:  20    -0.707904909830E+03   -0.64388E-03   -0.26258E-04  2600   0.404E-02    0.495E-01
DAV:  21    -0.707904952436E+03   -0.42606E-04   -0.67260E-05  2984   0.215E-02    0.498E-01
DAV:  22    -0.707905114008E+03   -0.16157E-03   -0.35310E-05  2176   0.163E-02    0.469E-01
DAV:  23    -0.707905358163E+03   -0.24416E-03   -0.13508E-04  2592   0.220E-02    0.288E-01
DAV:  24    -0.707905380179E+03   -0.22016E-04   -0.15703E-05  2288   0.128E-02    0.263E-01
DAV:  25    -0.707905415990E+03   -0.35810E-04   -0.11033E-05  2000   0.170E-02    0.226E-01
DAV:  26    -0.707905473937E+03   -0.57947E-04   -0.35482E-05  2112   0.195E-02    0.144E-01
DAV:  27    -0.707905504042E+03   -0.30105E-04   -0.17407E-05  2272   0.226E-02    0.959E-02
DAV:  28    -0.707905528786E+03   -0.24744E-04   -0.21372E-05  2136   0.137E-02    0.668E-02
DAV:  29    -0.707905539656E+03   -0.10871E-04   -0.48967E-06  1912   0.144E-02
   1 F= -.70790554E+03 E0= -.70790554E+03  d E =-.148133E-21

  FREE ENERGIE OF THE ION-ELECTRON SYSTEM (eV)
  ---------------------------------------------------
  free  energy   TOTEN  =      -707.90553966 eV

  energy  without entropy=     -707.90553966  energy(sigma->0) =     -707.90553966

 dipolmoment           0.000000      0.000000     -1.171824 electrons x Angstroem

 POSITION                                       TOTAL-FORCE (eV/Angst)
 -----------------------------------------------------------------------------------
     -1.79517     11.01017      7.95358         0.019108      0.000039      0.081423
      0.27960      8.49958      8.17356         0.028601     -0.069441     -0.002071
      1.72584      4.24749      8.94635         0.004890     -0.002396     -0.061884
      4.13372      7.91329      8.95706        -0.065531     -0.040783      0.082716
      1.66064     13.75876      9.64265         0.053001     -0.030453      0.150755
      3.12973      1.94132     10.63911        -0.030092      0.052634     -0.037156
     -0.41363      2.33317     10.68707        -0.053555     -0.059805     -0.035108
      3.61608      7.26477     10.83907         0.043852     -0.027489     -0.040346
      3.55435     11.37383     11.32153        -0.006587      0.003319     -0.008749
      0.03478     11.71774     11.48791        -0.094366     -0.044449     -0.081201
     -0.36079      6.46810     11.73048        -0.037332     -0.037450      0.094580
      3.07870      0.97291     12.44964        -0.014433     -0.037887      0.063680
      6.77578      1.30489     12.47755         0.035445      0.039500      0.021558
      3.27503     10.35828     13.08120        -0.013945      0.047360      0.082448
      3.99417      4.92858     13.14444         0.022407      0.128270      0.066068
     -0.15481     10.57099     13.20171        -0.027025     -0.131188      0.214342
     -1.99664     13.31209     13.97028        -0.057538     -0.015672      0.205737
      1.53820      7.94765     14.47990         0.028070      0.048034      0.096615
      0.95573      3.50537     14.94082        -0.028667     -0.046124      0.237224
      1.03925     14.17276     15.91322        -0.010116      0.008878      0.210847
      4.90749     10.36289     16.56028         0.040715     -0.029057      0.145335
      3.09906      5.47873     16.69959        -0.013979      0.059004      0.139782
     -0.40576      5.94641     16.85881         0.025095      0.052457      0.117485
      6.51005      1.35812     17.72839         0.005059      0.028871     -0.053050
      3.03419      1.64439     18.07007         0.025453     -0.002926     -0.107538
      3.31717      6.14861     18.64738        -0.010576      0.016161      0.043195
     -0.16397      6.65611     18.78113        -0.031823      0.016325      0.021327
     -0.33277     11.35082     19.00386         0.019779      0.062936      0.071732
      3.32972     11.96057     18.99189         0.009465     -0.003870      0.066910
     -0.42212      2.01112     19.67107        -0.023077      0.047910      0.048071
      3.32412      2.38917     19.96807        -0.029675      0.018668      0.037097
      1.79799      7.88297     21.05193        -0.003765      0.053237      0.015923
     -0.17695     11.98566     20.96398        -0.056605      0.006595     -0.075096
      3.57785     12.52618     20.95995         0.026238      0.003175     -0.081149
      5.32634      4.30686     21.75665         0.024416     -0.024607      0.039779
      1.51801      0.06470     22.69426        -0.010219     -0.001386      0.122508
      2.37369     10.78993      8.40320        -0.013833     -0.041876     -0.064553
      4.71962      2.69521     15.12177        -0.003417      0.013921     -0.149370
     -1.82963     13.55995     17.02717         0.005696     -0.048801     -0.061571
      1.38263      4.67975     21.07427         0.017255     -0.006280     -0.086548
     -1.33732      9.40612      9.44681         0.027917      0.087629     -0.011121
      1.51905      3.52697     11.01150         0.056765     -0.062778      0.058918
      4.90846      5.33680     11.16417         0.037568      0.067046     -0.027716
      1.90938     13.02257     11.69653         0.020218      0.063234     -0.070485
     -1.91183     14.31137     12.02115         0.011820      0.057390     -0.094534
      1.44586      9.05207     12.55565        -0.013292      0.042639     -0.090954
      1.15523      4.26852     16.98693         0.014498     -0.087827     -0.236677
      4.66337      0.00399     18.03251        -0.032003     -0.055346     -0.202481
      4.84250     10.21410     18.70357         0.014770      0.000745     -0.084851
      1.79730      7.90748     18.89125        -0.028737     -0.031267     -0.022706
      5.17946      3.75124     19.67236         0.023058     -0.034129     -0.008799
     -1.66035     13.80076     20.75675        -0.039091     -0.096981     -0.009724
      5.10204      7.80708     14.36613         0.018838     -0.022608     -0.136365
      1.46347     10.74668     16.18759        -0.006173     -0.034381     -0.072908
      5.25128      7.83222     21.41306         0.004935     -0.015425     -0.076982
      4.99194      0.49404     22.30025         0.011745      0.040737     -0.017087
     -0.35147     12.62998      8.92708         0.016128     -0.019906      0.049113
      2.92463     13.72308     14.53795         0.043532      0.001299     -0.061894
      0.83689      6.44764      9.23594         0.030210      0.059919     -0.080296
      1.38872      5.55191     13.50484        -0.011098      0.034658     -0.334199
 -----------------------------------------------------------------------------------
    total drift:                               -0.002898      0.002206      0.017284
```

The slab's point 2, which is its lowest:

```
       N       E                     dE             d eps       ncg     rms          rms(c)
DAV:   1    -0.707943115811E+03   -0.70794E+03   -0.11800E-05  1792   0.204E-02    0.117E-01
DAV:   2    -0.707943137739E+03   -0.21928E-04   -0.98789E-06  1752   0.194E-02    0.887E-02
DAV:   3    -0.707943225597E+03   -0.87858E-04   -0.43181E-05  2336   0.256E-02    0.580E-02
DAV:   4    -0.707943213393E+03    0.12204E-04   -0.95296E-06  2128   0.172E-02    0.336E-02
DAV:   5    -0.707943231372E+03   -0.17979E-04   -0.39229E-06  1792   0.820E-03
   1 F= -.70794323E+03 E0= -.70794323E+03  d E =-.189963E-32

  FREE ENERGIE OF THE ION-ELECTRON SYSTEM (eV)
  ---------------------------------------------------
  free  energy   TOTEN  =      -707.94323137 eV

  energy  without entropy=     -707.94323137  energy(sigma->0) =     -707.94323137

 dipolmoment           0.000000      0.000000     -1.045081 electrons x Angstroem

 POSITION                                       TOTAL-FORCE (eV/Angst)
 -----------------------------------------------------------------------------------
     -1.76897     11.04295      8.01943         0.005636     -0.004756      0.011690
      0.26862      8.49439      8.16549        -0.013757      0.014005      0.000249
      1.73748      4.23455      8.93141         0.011823     -0.007910     -0.005219
      4.12664      7.95239      9.00432         0.008349      0.000034     -0.007941
      1.71947     13.77291      9.67492        -0.000133      0.005599     -0.007089
      3.13415      1.93472     10.63620         0.002287      0.018265     -0.009975
     -0.40567      2.32382     10.67703        -0.021664     -0.010197     -0.005645
      3.62544      7.26248     10.86924         0.002366      0.005852      0.014582
      3.55394     11.36929     11.31901        -0.024865      0.024946      0.001864
      0.03545     11.71905     11.48622         0.003624      0.004674      0.017447
     -0.35039      6.46712     11.74442         0.010934     -0.016946     -0.020988
      3.07931      0.96513     12.45087         0.012374      0.005194      0.013968
      6.78947      1.32520     12.48403         0.015555     -0.000097     -0.007233
      3.27503     10.35828     13.08120        -0.011782     -0.002404      0.093216
      3.99417      4.92858     13.14444         0.030828      0.111996      0.046650
     -0.15481     10.57099     13.20171        -0.035394     -0.133338      0.192254
     -1.99664     13.31209     13.97028        -0.042811      0.011930      0.145665
      1.53820      7.94765     14.47990         0.028381      0.092581      0.035083
      0.95573      3.50537     14.94082        -0.027390     -0.045784      0.257351
      1.03925     14.17276     15.91322        -0.005645      0.015264      0.205252
      4.90749     10.36289     16.56028         0.036861      0.005585      0.036464
      3.09906      5.47873     16.69959        -0.005199      0.049477      0.135494
     -0.40576      5.94641     16.85881        -0.006599      0.032025      0.041912
      6.51005      1.35812     17.72839         0.017083      0.017219     -0.047966
      3.03419      1.64439     18.07007         0.027219      0.005427     -0.063770
      3.31152      6.15881     18.64498        -0.014408      0.032834      0.024150
     -0.17018      6.67580     18.77007        -0.019619      0.010128      0.019480
     -0.34034     11.37996     19.00809         0.021827     -0.001910     -0.015167
      3.32705     11.97415     18.99938         0.010626     -0.017866     -0.013905
     -0.42094      2.00587     19.67433        -0.007986      0.018557      0.024184
      3.31746      2.37624     19.97703        -0.015874      0.003141      0.013448
      1.78915      7.94638     21.02055        -0.002522      0.001917      0.001270
     -0.19576     11.95674     20.97898        -0.011985      0.010777      0.017361
      3.56322     12.52568     20.96832        -0.025439     -0.023610      0.014486
      5.36368      4.27528     21.77346        -0.001409     -0.004379     -0.001757
     -1.62089     14.58580     22.79653        -0.010740     -0.014448      0.010419
      2.38236     10.77231      8.34469        -0.002114      0.002361     -0.005846
      4.71962      2.69521     15.12177        -0.004311      0.015961     -0.145128
     -1.82963     13.55995     17.02717        -0.001158     -0.037996     -0.050957
      1.38521      4.71237     20.97147         0.000860      0.002550     -0.008306
     -1.31079      9.42107      9.48535         0.003889     -0.031658     -0.012956
      1.52774      3.52055     11.00766        -0.004209     -0.030535     -0.014438
      4.92898      5.34470     11.16918        -0.005072     -0.006756      0.001704
      1.92447     13.01739     11.71570         0.012756     -0.016414     -0.000686
     -1.91430     14.31847     12.01857        -0.004535      0.008326     -0.003888
      1.44529      9.05451     12.54892         0.012755      0.004949      0.022554
      1.15523      4.26852     16.98693         0.022771     -0.085587     -0.232119
      4.66337      0.00399     18.03251        -0.032837     -0.066421     -0.184979
      4.84631     10.22881     18.69702         0.003986      0.000329      0.037786
      1.79079      7.92493     18.86240         0.000082      0.005583     -0.015980
      5.18323      3.73353     19.68824        -0.002363     -0.004350      0.001169
     -1.66686     13.78123     20.82429         0.010495      0.018760     -0.013786
      5.10204      7.80708     14.36613         0.017150     -0.021233     -0.130417
      1.46347     10.74668     16.18759        -0.007566     -0.029218     -0.061143
      5.23550      7.81895     21.35038         0.000351     -0.001019     -0.005613
      5.01264      0.53406     22.33428        -0.001756      0.004124     -0.001530
     -0.30049     12.65800      8.96579         0.004487      0.014129      0.007548
      2.92463     13.72308     14.53795         0.036822      0.002287     -0.067893
      0.86772      6.43907      9.17142        -0.004916      0.000246      0.027474
      1.38872      5.55191     13.50484         0.003882      0.037798     -0.309852
 -----------------------------------------------------------------------------------
    total drift:                               -0.004951     -0.008245      0.033445
```

The whole job in r²SCAN+rVV10, with the crystal's run, took 117 minutes on a machine with 16 CPU cores. For each point the relaxation's driver returned the following. Its force is the largest on a free atom, after the crystal's are taken off.

| Point | Energy (eV) | Work added back (eV) | Largest force (eV/Å) | Surface energy (J/m²) | Expected further fall (J/m²) | Electronic cycles |
| --- | --- | --- | --- | --- | --- | --- |
| 1 | −707.9055 | 0.0044 | 0.165 | 0.2250 | 0.0027 | 29 |
| 2 | −707.9432 | 0.0048 | 0.024 | 0.2222 | 0.0001 | 5 |

At the lowest point, γ = (E_slab + W − N e_crystal)/2A = (−707.9432 + (0.0048) − 60 × (−11.84756))/(2 × 105.10) = 0.01387 eV/Å², or 0.222 J/m². PET-MAD gave 0.211. The largest force on a held atom is 0.31 eV/Å. The relaxation ends here, since the forces on free atoms are under 0.04 eV/Å.

To test the thickness, the same cut is relaxed in PET-MAD with more repeats and a deeper skin of free atoms, in the cut's own symmetry. It returned:

| Atoms | Thickness (Å) | Energy (eV) | Crystal's energy per atom (eV) | γ (J/m²) |
| --- | --- | --- | --- | --- |
| 60 | 14.88 | −266.9303 | −4.494933 | 0.2108 |
| 120 | 30.17 | −536.7225 | −4.494933 | 0.2035 |
| 180 | 45.47 | −806.4387 | −4.494933 | 0.2019 |

Once relaxed it has S and Rb outermost on top and S and K below. The atom that moved most is Rb 56, by 0.65 Å. The atoms are numbered in the order of VASP's output. In the table x and y lie in the face and z is the height above the slab's middle, all in Å. The move is from the atom's place in the crystal, and a positive outward move is away from the middle. Neighbours are counted out to the bonds' cutoffs.

| Atom | x | y | z | Move | Outward | Neighbours in the crystal, as cut and relaxed |
| --- | --- | --- | --- | --- | --- | --- |
| S 1 | −1.769 | 11.043 | −7.372 | 0.164 | +0.164 | 4, 3, 3 |
| S 2 | 0.269 | 8.494 | −7.226 | 0.584 | +0.506 | 4, 3, 3 |
| S 3 | 1.737 | 4.235 | −6.460 | 0.302 | −0.085 | 4, 2, 2 |
| S 4 | 4.127 | 7.952 | −6.387 | 0.065 | +0.043 | 4, 3, 3 |
| S 5 | 1.719 | 13.773 | −5.716 | 0.015 | +0.015 | 4, 3, 3 |
| S 6 | 3.134 | 1.935 | −4.755 | 0.094 | −0.083 | 3, 2, 2 |
| S 7 | −0.406 | 2.324 | −4.714 | 0.095 | +0.088 | 3, 2, 2 |
| S 8 | 3.625 | 7.262 | −4.522 | 0.113 | −0.034 | 3, 3, 3 |
| S 9 | 3.554 | 11.369 | −4.072 | 0.047 | −0.021 | 3, 3, 3 |
| S 10 | 0.035 | 11.719 | −3.905 | 0.036 | −0.009 | 3, 3, 3 |
| S 11 | −0.350 | 6.467 | −3.647 | 0.054 | +0.026 | 4, 4, 4 |
| S 12 | 3.079 | 0.965 | −2.940 | 0.059 | −0.048 | 3, 3, 3 |
| S 13 | 6.789 | 1.325 | −2.907 | 0.062 | +0.031 | 4, 4, 4 |
| S 14 | 3.275 | 10.358 | −2.310 | held |  | 4, 4, 4 |
| S 15 | 3.994 | 4.929 | −2.247 | held |  | 4, 4, 4 |
| S 16 | −0.155 | 10.571 | −2.190 | held |  | 4, 4, 4 |
| S 17 | −1.997 | 13.312 | −1.421 | held |  | 3, 3, 3 |
| S 18 | 1.538 | 7.948 | −0.911 | held |  | 5, 5, 5 |
| S 19 | 0.956 | 3.505 | −0.450 | held |  | 4, 4, 4 |
| S 20 | 1.039 | 14.173 | 0.522 | held |  | 5, 5, 5 |
| S 21 | 4.907 | 10.363 | 1.169 | held |  | 5, 5, 5 |
| S 22 | 3.099 | 5.479 | 1.308 | held |  | 4, 4, 4 |
| S 23 | −0.406 | 5.946 | 1.468 | held |  | 3, 3, 3 |
| S 24 | 6.510 | 1.358 | 2.337 | held |  | 4, 4, 4 |
| S 25 | 3.034 | 1.644 | 2.679 | held |  | 4, 4, 4 |
| S 26 | 3.312 | 6.159 | 3.254 | 0.067 | +0.031 | 4, 4, 4 |
| S 27 | −0.170 | 6.676 | 3.379 | 0.079 | +0.027 | 4, 4, 4 |
| S 28 | −0.340 | 11.380 | 3.617 | 0.057 | +0.053 | 4, 4, 4 |
| S 29 | 3.327 | 11.974 | 3.608 | 0.032 | +0.025 | 4, 4, 4 |
| S 30 | −0.421 | 2.006 | 4.283 | 0.015 | +0.005 | 4, 4, 4 |
| S 31 | 3.317 | 2.376 | 4.586 | 0.006 | 0.000 | 4, 4, 4 |
| S 32 | 1.789 | 7.946 | 5.629 | 0.194 | +0.126 | 5, 4, 4 |
| S 33 | −0.196 | 11.957 | 5.588 | 0.113 | +0.076 | 3, 2, 3 |
| S 34 | 3.563 | 12.526 | 5.577 | 0.095 | +0.033 | 4, 3, 3 |
| S 35 | 5.364 | 4.275 | 6.382 | 0.065 | +0.036 | 5, 5, 4 |
| S 36 | −1.621 | 14.586 | 7.405 | 0.103 | −0.032 | 4, 3, 3 |
| K 37 | 2.382 | 10.772 | −7.047 | 0.531 | −0.395 | 8, 5, 5 |
| K 38 | 4.720 | 2.695 | −0.269 | held |  | 9, 9, 9 |
| K 39 | −1.830 | 13.560 | 1.636 | held |  | 7, 7, 7 |
| K 40 | 1.385 | 4.712 | 5.580 | 0.321 | −0.249 | 8, 7, 6 |
| As 41 | −1.311 | 9.421 | −5.906 | 0.292 | +0.262 | 3, 3, 3 |
| As 42 | 1.528 | 3.521 | −4.384 | 0.051 | −0.044 | 3, 3, 3 |
| As 43 | 4.929 | 5.345 | −4.222 | 0.065 | +0.002 | 3, 3, 3 |
| As 44 | 1.924 | 13.017 | −3.676 | 0.021 | +0.001 | 3, 3, 3 |
| As 45 | −1.914 | 14.318 | −3.373 | 0.039 | −0.009 | 3, 3, 3 |
| As 46 | 1.445 | 9.055 | −2.842 | 0.011 | +0.006 | 3, 3, 3 |
| As 47 | 1.155 | 4.269 | 1.596 | held |  | 3, 3, 3 |
| As 48 | 4.663 | 0.004 | 2.641 | held |  | 3, 3, 3 |
| As 49 | 4.846 | 10.229 | 3.306 | 0.014 | −0.010 | 3, 3, 3 |
| As 50 | 1.791 | 7.925 | 3.471 | 0.139 | +0.116 | 3, 3, 3 |
| As 51 | 5.183 | 3.734 | 4.297 | 0.015 | +0.013 | 3, 3, 3 |
| As 52 | −1.667 | 13.781 | 5.433 | 0.056 | +0.034 | 3, 3, 3 |
| Rb 53 | 5.102 | 7.807 | −1.025 | held |  | 10, 10, 10 |
| Rb 54 | 1.463 | 10.747 | 0.796 | held |  | 8, 8, 8 |
| Rb 55 | 5.236 | 7.819 | 5.959 | 0.077 | +0.036 | 8, 5, 5 |
| Rb 56 | 5.013 | 0.534 | 6.943 | 0.652 | −0.498 | 10, 6, 7 |
| Ag 57 | −0.300 | 12.658 | −6.425 | 0.489 | −0.119 | 4, 3, 3 |
| Ag 58 | 2.925 | 13.723 | −0.853 | held |  | 3, 3, 3 |
| Hg 59 | 0.868 | 6.439 | −6.220 | 0.182 | +0.173 | 3, 3, 3 |
| Hg 60 | 1.389 | 5.552 | −1.886 | held |  | 4, 4, 4 |

These are the cut slab's bonds that have an atom within 2 Å of the outermost ones, with the same pairs of atoms after relaxing.

| Bond | Count | Mean and range as cut (Å) | Relaxed (Å) |
| --- | --- | --- | --- |
| Rb–S | 11 | 3.634 (3.34 to 3.83) | 3.576 (3.34 to 3.80) |
| Ag–S | 3 | 2.663 (2.46 to 3.00) | 2.501 (2.38 to 2.71) |
| As–S | 10 | 2.235 (2.15 to 2.35) | 2.236 (2.13 to 2.35) |
| Hg–S | 3 | 2.497 (2.37 to 2.71) | 2.531 (2.37 to 2.85) |
| K–S | 12 | 3.455 (3.11 to 3.87) | 3.352 (3.07 to 4.08) |
| S–S | 3 | 2.057 (2.05 to 2.06) | 2.056 (2.05 to 2.06) |

Over the orderings F1-1 and F1-16, which stand for 100% of the weight at 300 K, the lowest face in DFT averages 0.23 J/m², with a spread of 0.00. The weighted mean is (0.801 × 0.233 + 0.196 × 0.222)/0.997 = 0.231 J/m².

### Result

Of the 3 faces calculated in r²SCAN+rVV10, the lowest is (001) at 0.23 ± 0.01 J/m², with S and Rb outermost on top and S and K below. Its cut breaks 5 K–S bonds, 1 Ag–S bond and 7 Rb–S bonds in each surface cell. Making two such faces takes 2γ = 0.47 J/m², or 29 meV/Å². Next come (0 1 −1) at 0.25 ± 0.01 and (010) at roughly 0.30 J/m². PET-MAD gives 0.22, 0.26 and 0.27 for these. The error bars cover further relaxation, the thickness and the mesh. They don't cover the functional's own error. In PET-MAD the 10 faces run from 0.22 to 0.39 J/m².

By PET-MAD's energies the equilibrium crystal has the most area on (001) (24% of its area), (1 −1 0) (20%) and (100) (18%), with a mean of 0.24 J/m².

### Limits

The faces are clean, in vacuum and at 0 K, and have the crystal's own composition. A rearrangement that one shake missed, a reconstruction in a larger cell, another termination or adsorbed molecules could lower them. The two sides of (001) differ, so its energy is their mean. The two sides of (0 1 −1) differ, so its energy is their mean. The two sides of (010) differ, so its energy is their mean. In PET-MAD an atom moves over 2 Å on (0 2 −1), (012) and (0 1 −2), which may be a reaction. DFT didn't check that, and the ranking depends on it. The (010) slab is polar and has lost the crystal's gap, so its γ may change with the thickness, and a real face would probably reconstruct or take up ions. Spin–orbit coupling is left out, though it is strong in Hg.

On (001) of F1-1, (0 1 −1) of F1-1 and (001) of F1-16 the slab's unlike sides leave an electric field in its middle, so γ in DFT may change with the thickness by more than PET-MAD's test and the ± show. On (0 1 −1) of F1-1 the ± may be too small, as one slab in PET-MAD's test of the thickness ran away and is left out.

Further known sources of error: the slab's atoms that were held still; the cell's limited size.

## Adsorption of small molecules on K₂Rb₂AgHgAs₆S₁₈, polymorph F1

### Set-up

The slabs are cut from F1-1, the ordering of polymorph F1 that stands for the most weight at 300 K, 80%. Its indices are those of the surface energies.

The adsorption energy is E = E_both − E_slab − E_molecule, which is negative where the molecule binds. It bears on how the crystal takes to air, and on its use as a sensor or a catalyst.

The face is (001), on its best cut. It is the upper side of the (001) slab, whose other side differs and isn't searched. It is in a slab of 60 atoms whose surface cell is 7.16 by 14.94 Å at 101.4°, with one molecule in it. The sites are searched in PET-MAD, an open machine-learned potential trained on r²SCAN, with the D3 dispersion correction added. In each try the molecule is turned at random, lowered at a random place until it touches, and relaxed together with 17 of the slab's atoms. Those over 4 Å under the top are held. Water is also started split, as OH and H. A molecule counts as split if its own bonds have changed. After each try the molecule is taken away and the face relaxed again. If that lies over 0.05 eV under the clean face, the molecule has also set off a change of the face, and E_slab is the changed face's energy. A try doesn't count if it gains over 6 eV, if it only swaps an H with the slab, or if the molecule or a piece of it ends over 4.5 Å from the slab.

### The search

PET-MAD returned −266.8761 eV for the clean slab, and the following for the molecules alone.

| Molecule | Energy (eV) | Bonds (Å) |
| --- | --- | --- |
| H₂O | −15.3019 | O–H 0.96, O–H 0.96 |
| CO₂ | −24.7570 | C–O 1.16, C–O 1.16 |
| CO | −16.0395 | O–C 1.13 |
| NH₃ | −20.7768 | N–H 1.01, N–H 1.01, N–H 1.01 |

#### H₂O

The contacts are the shortest distance from each of the molecule's elements to the slab, and name the molecule's atom first. The height is its mean above the face's outermost atom.

| Started | Ended | Energy (eV) | E_slab (eV) | Adsorption energy (eV) | Its bonds (Å) | Closest contacts (Å) | Height (Å) | Face's largest move (Å) | Counts |
| --- | --- | --- | --- | --- | --- | --- | --- | --- | --- |
| whole | whole | −282.8358 | −266.8761 | −0.658 | O–H 0.97, O–H 0.98 | H–S 2.29, O–Rb 2.78 | 0.05 | 0.29 | yes |
| whole | whole | −282.8350 | −266.8761 | −0.657 | O–H 0.97, O–H 0.98 | H–S 2.28, O–Rb 2.75 | 0.02 | 0.31 | yes |
| split | whole | −282.8347 | −266.8761 | −0.657 | O–H 0.97, O–H 0.98 | H–S 2.25, O–Rb 2.75 | −0.04 | 0.38 | yes, though still falling |
| whole | whole | −282.8327 | −266.8761 | −0.655 | O–H 0.97, O–H 0.98 | H–S 2.28, O–Rb 2.77 | 0.10 | 0.25 | yes |
| split | whole | −282.7919 | −266.8761 | −0.614 | O–H 0.96, O–H 0.98 | H–S 2.20, O–Rb 2.88 | 0.52 | 0.36 | yes, though still falling |
| whole | whole | −282.7449 | −266.8761 | −0.567 | O–H 0.96, O–H 0.98 | H–S 2.14, O–K 2.71 | 0.34 | 0.35 | yes |
| whole | whole | −282.7442 | −266.8761 | −0.566 | O–H 0.96, O–H 0.98 | H–S 2.14, O–K 2.73 | 0.35 | 0.32 | yes |
| whole | whole | −282.7399 | −266.8761 | −0.562 | O–H 0.96, O–H 0.98 | H–S 2.32, O–Rb 2.80 | 1.10 | 0.39 | yes |
| whole | whole | −282.7359 | −266.8761 | −0.558 | O–H 0.96, O–H 0.98 | H–S 2.29, O–Rb 2.82 | 1.52 | 0.13 | yes |
| whole | whole | −282.7331 | −266.8761 | −0.555 | O–H 0.96, O–H 0.98 | H–S 2.27, O–Rb 2.81 | 1.70 | 0.32 | yes |
| whole | whole | −282.7314 | −266.8761 | −0.553 | O–H 0.96, O–H 0.98 | H–S 2.31, O–Rb 2.79 | 1.77 | 0.25 | yes |
| whole | whole | −282.7301 | −266.8761 | −0.552 | O–H 0.96, O–H 0.97 | H–S 2.36, O–Rb 2.81 | 1.24 | 0.24 | yes |
| split | whole | −282.7301 | −266.8761 | −0.552 | O–H 0.96, O–H 0.98 | H–S 2.27, O–Rb 2.80 | 1.89 | 0.17 | yes |
| whole | whole | −282.7028 | −266.8761 | −0.525 | O–H 0.96, O–H 0.98 | H–S 2.28, O–Rb 2.79 | 2.13 | 0.24 | yes |
| whole | whole | −282.6424 | −266.8761 | −0.464 | O–H 0.96, O–H 0.98 | H–S 2.26, O–Rb 2.85 | 0.75 | 0.27 | yes |
| split | whole | −282.6311 | −266.8761 | −0.453 | O–H 0.96, O–H 0.98 | H–S 2.15, O–K 2.95 | 0.64 | 0.32 | yes |
| split | whole | −282.6242 | −266.8761 | −0.446 | O–H 0.96, O–H 0.98 | H–S 2.28, O–K 2.63 | 0.37 | 0.74 | yes |
| whole | whole | −282.5976 | −266.8761 | −0.420 | O–H 0.96, O–H 0.97 | H–S 2.26, O–Rb 2.85 | 1.05 | 0.11 | yes |
| split | whole | −282.5698 | −266.8761 | −0.392 | O–H 0.96, O–H 0.98 | H–S 2.17, O–S 3.12 | 0.87 | 0.30 | yes |
| whole | whole | −282.4522 | −266.8761 | −0.274 | O–H 0.96, O–H 0.96 | O–Rb 2.92, H–Rb 3.54 | 1.89 | 0.15 | yes |
| split | split | −281.3520 | −266.8761 | 0.826 | O–H 0.96 | H–S 1.35, O–S 1.82 | 0.98 | 0.72 | yes |
| split | split | −281.1734 | −266.8761 | 1.005 | O–H 0.96 | H–S 1.36, O–K 2.46 | −0.70 | 1.05 | yes |
| split | split | −280.9709 | −266.8761 | 1.207 | O–H 0.98 | H–S 1.35, O–S 1.66 | −0.33 | 1.27 | yes |
| split | split | −280.6022 | −266.8761 | 1.576 | O–H 0.98 | H–S 1.35, O–S 1.69 | −0.38 | 1.49 | yes |
| split | split | −280.3151 | −266.8761 | 1.863 | H–H 0.74 | O–S 1.58, H–S 3.02 | 0.55 | 0.35 | yes |
| split | split | −280.2695 | −266.8761 | 1.909 | H–H 0.74 | O–S 1.58, H–Rb 2.97 | 1.29 | 0.38 | yes |
| split | split | −280.2563 | −266.8761 | 1.922 | H–H 0.74 | O–S 1.55, H–S 3.11 | 2.13 | 0.41 | yes |
| split | split | −280.2226 | −266.8761 | 1.955 | H–H 0.75 | O–S 1.55, H–Rb 3.10 | 2.26 | 0.44 | yes |

#### CO₂

| Started | Ended | Energy (eV) | E_slab (eV) | Adsorption energy (eV) | Its bonds (Å) | Closest contacts (Å) | Height (Å) | Face's largest move (Å) | Counts |
| --- | --- | --- | --- | --- | --- | --- | --- | --- | --- |
| whole | whole | −292.1633 | −266.8761 | −0.530 | C–O 1.16, C–O 1.16 | O–Rb 3.06, C–S 3.45 | 1.47 | 0.23 | yes |
| whole | whole | −292.1628 | −266.8761 | −0.530 | C–O 1.16, C–O 1.16 | O–Rb 3.08, C–S 3.45 | 1.50 | 0.24 | yes |
| whole | whole | −292.1621 | −266.8761 | −0.529 | C–O 1.16, C–O 1.16 | O–Rb 3.10, C–S 3.44 | 1.53 | 0.24 | yes |
| whole | whole | −292.1615 | −266.8761 | −0.528 | C–O 1.16, C–O 1.16 | O–Rb 3.07, C–S 3.46 | 1.49 | 0.18 | yes |
| whole | whole | −292.1334 | −266.8761 | −0.500 | C–O 1.16, C–O 1.16 | O–Rb 3.09, C–S 3.59 | 1.60 | 0.13 | yes |
| whole | whole | −292.0919 | −266.8761 | −0.459 | C–O 1.16, C–O 1.16 | O–Rb 3.17, C–S 3.23 | 1.22 | 0.24 | yes |
| whole | whole | −292.0765 | −266.8761 | −0.443 | C–O 1.16, C–O 1.16 | O–Rb 3.01, C–S 3.54 | 2.40 | 0.09 | yes |
| whole | whole | −292.0712 | −266.8761 | −0.438 | C–O 1.16, C–O 1.16 | O–Rb 3.00, C–S 3.46 | 2.49 | 0.14 | yes |
| whole | whole | −292.0670 | −266.8761 | −0.434 | C–O 1.16, C–O 1.16 | O–Rb 2.99, C–S 3.43 | 2.57 | 0.15 | yes |
| whole | whole | −292.0633 | −266.8761 | −0.430 | C–O 1.16, C–O 1.16 | O–K 2.90, C–S 3.55 | 1.21 | 0.12 | yes |
| whole | whole | −292.0630 | −266.8761 | −0.430 | C–O 1.16, C–O 1.16 | O–Rb 3.00, C–S 3.47 | 2.64 | 0.11 | yes |
| whole | whole | −292.0423 | −266.8761 | −0.409 | C–O 1.16, C–O 1.16 | O–Rb 3.12, C–S 3.37 | 3.07 | 0.17 | yes |
| whole | whole | −291.9730 | −266.8761 | −0.340 | C–O 1.16, C–O 1.16 | O–K 2.98, C–K 3.97 | 2.40 | 0.09 | yes |
| whole | whole | −291.8988 | −266.8761 | −0.266 | C–O 1.16, C–O 1.16 | C–S 3.22, O–S 3.39 | 1.75 | 0.15 | yes |

#### CO

| Started | Ended | Energy (eV) | E_slab (eV) | Adsorption energy (eV) | Its bonds (Å) | Closest contacts (Å) | Height (Å) | Face's largest move (Å) | Counts |
| --- | --- | --- | --- | --- | --- | --- | --- | --- | --- |
| whole | whole | −283.1178 | −266.8761 | −0.202 | O–C 1.12 | C–Rb 3.29, O–S 3.82 | 2.14 | 0.10 | yes |
| whole | whole | −283.1144 | −266.8761 | −0.199 | O–C 1.13 | C–Rb 3.36, O–Rb 3.73 | 1.61 | 0.07 | yes |
| whole | whole | −283.1047 | −266.8761 | −0.189 | O–C 1.13 | C–Rb 3.33, O–S 3.73 | 1.64 | 0.10 | yes |
| whole | whole | −283.1019 | −266.8761 | −0.186 | O–C 1.13 | C–S 3.32, O–Rb 3.50 | 1.37 | 0.14 | yes |
| whole | whole | −283.0997 | −266.8761 | −0.184 | O–C 1.13 | C–Rb 3.31, O–S 3.69 | 1.60 | 0.14 | yes |
| whole | whole | −283.0971 | −266.8761 | −0.182 | O–C 1.13 | C–Rb 3.26, O–S 4.07 | 2.84 | 0.04 | yes |
| whole | whole | −283.0449 | −266.8761 | −0.129 | O–C 1.13 | C–Rb 3.28, O–K 3.44 | 1.21 | 0.09 | yes |
| whole | whole | −283.0325 | −266.8761 | −0.117 | O–C 1.12 | C–Rb 3.44, O–Rb 4.52 | 2.36 | 0.26 | yes |
| whole | whole | −283.0308 | −266.8761 | −0.115 | O–C 1.13 | C–S 3.41, O–S 3.59 | 1.48 | 0.14 | yes |
| whole | whole | −283.0210 | −266.8761 | −0.105 | O–C 1.13 | C–S 3.45, O–S 3.69 | 3.13 | 0.18 | yes |
| whole | whole | −283.0198 | −266.8761 | −0.104 | O–C 1.13 | O–Rb 3.36, C–S 4.12 | 2.49 | 0.06 | yes |
| whole | whole | −282.9845 | −266.8761 | −0.069 | O–C 1.13 | C–S 3.39, O–S 3.59 | 3.09 | 0.17 | yes |
| whole | whole | −282.9466 | −266.8761 | −0.031 | O–C 1.13 | O–K 3.70, C–K 3.71 | 2.02 | 0.08 | yes |
| whole | whole | −282.9456 | −266.8761 | −0.030 | O–C 1.13 | C–S 3.35, O–Rb 3.48 | 1.59 | 0.14 | yes |

#### NH₃

| Started | Ended | Energy (eV) | E_slab (eV) | Adsorption energy (eV) | Its bonds (Å) | Closest contacts (Å) | Height (Å) | Face's largest move (Å) | Counts |
| --- | --- | --- | --- | --- | --- | --- | --- | --- | --- |
| whole | whole | −288.1786 | −266.8761 | −0.526 | N–H 1.01, N–H 1.02, N–H 1.02 | H–S 2.53, N–Rb 2.95 | 0.85 | 0.17 | yes |
| whole | whole | −288.1630 | −266.8761 | −0.510 | N–H 1.01, N–H 1.01, N–H 1.02 | H–S 2.74, N–Rb 2.95 | 1.36 | 0.27 | yes |
| whole | whole | −288.1471 | −266.8761 | −0.494 | N–H 1.01, N–H 1.01, N–H 1.02 | H–S 2.73, N–Rb 2.97 | 1.53 | 0.17 | yes |
| whole | whole | −288.1434 | −266.8761 | −0.491 | N–H 1.01, N–H 1.02, N–H 1.02 | H–S 2.55, N–Rb 2.96 | 1.00 | 0.22 | yes |
| whole | whole | −288.1404 | −266.8761 | −0.487 | N–H 1.01, N–H 1.01, N–H 1.02 | H–S 2.56, N–Rb 2.96 | 1.07 | 0.19 | yes |
| whole | whole | −288.1368 | −266.8761 | −0.484 | N–H 1.01, N–H 1.01, N–H 1.02 | H–S 2.51, N–Rb 2.94 | 0.94 | 0.27 | yes |
| whole | whole | −288.1077 | −266.8761 | −0.455 | N–H 1.01, N–H 1.01, N–H 1.02 | H–S 2.57, N–Rb 2.97 | 2.27 | 0.26 | yes |
| whole | whole | −288.1056 | −266.8761 | −0.453 | N–H 1.01, N–H 1.01, N–H 1.02 | H–S 2.67, N–K 2.80 | 1.03 | 0.07 | yes |
| whole | whole | −288.0967 | −266.8761 | −0.444 | N–H 1.01, N–H 1.01, N–H 1.02 | H–S 2.61, N–Rb 2.99 | 2.42 | 0.24 | yes |
| whole | whole | −288.0791 | −266.8761 | −0.426 | N–H 1.01, N–H 1.01, N–H 1.02 | H–S 2.57, N–Rb 2.98 | 2.50 | 0.24 | yes |
| whole | whole | −288.0605 | −266.8761 | −0.408 | N–H 1.01, N–H 1.01, N–H 1.02 | H–S 2.66, N–Rb 2.94 | 1.61 | 0.55 | yes |
| whole | whole | −288.0277 | −266.8761 | −0.375 | N–H 1.01, N–H 1.01, N–H 1.01 | N–K 2.82, H–K 3.27 | 1.42 | 0.08 | yes |
| whole | whole | −288.0054 | −266.8761 | −0.353 | N–H 1.01, N–H 1.01, N–H 1.02 | H–S 2.68, N–Rb 2.97 | 1.38 | 0.13 | yes |
| whole | whole | −287.8593 | −266.8761 | −0.206 | N–H 1.01, N–H 1.01, N–H 1.01 | H–S 2.76, N–S 3.48 | 1.50 | 0.12 | yes |

For the most strongly bound try, H₂O, E = −282.8358 − (−266.8761) − (−15.3019) = −0.658 eV. The whole search took 6 minutes on a machine with 60 CPU cores.

### The check in DFT

These lowest tries are run as they are in r²SCAN+rVV10, with a dipole correction, a 600 eV cutoff and a 2×1×1 mesh. Forces remain, since DFT relaxes nothing here and the held atoms never moved. For the clean slab VASP printed:

```
       N       E                     dE             d eps       ncg     rms          rms(c)
DAV:   1    -0.707829590921E+03   -0.70783E+03   -0.13872E-01  1816   0.177E+00    0.557E-01
DAV:   2    -0.707828503062E+03    0.10879E-02   -0.68884E-02  1840   0.440E-01    0.604E-01
DAV:   3    -0.707826705148E+03    0.17979E-02   -0.51423E-03  1944   0.177E-01    0.612E-01
DAV:   4    -0.707824371142E+03    0.23340E-02   -0.20705E-04  1328   0.678E-02    0.599E-01
DAV:   5    -0.707804327450E+03    0.20044E-01   -0.13213E-02  1808   0.577E-01    0.339E-01
DAV:   6    -0.707798903459E+03    0.54240E-02   -0.28047E-02  1856   0.458E-01    0.180E-01
DAV:   7    -0.707799737105E+03   -0.83365E-03   -0.79221E-03  1632   0.167E-01    0.192E-01
DAV:   8    -0.707799959914E+03   -0.22281E-03   -0.41538E-04  1544   0.708E-02    0.198E-01
DAV:   9    -0.707799898900E+03    0.61013E-04   -0.27570E-05   944   0.282E-02    0.199E-01
DAV:  10    -0.707799767125E+03    0.13178E-03   -0.60376E-04  1616   0.139E-01    0.226E-01
DAV:  11    -0.707800410682E+03   -0.64356E-03   -0.29598E-03  1952   0.188E-01    0.358E-01
DAV:  12    -0.707800505564E+03   -0.94882E-04   -0.10830E-03  1456   0.679E-02    0.379E-01
DAV:  13    -0.707800470512E+03    0.35052E-04   -0.35657E-05   880   0.292E-02
   1 F= -.70780047E+03 E0= -.70780047E+03  d E =-.152829E-56

  FREE ENERGIE OF THE ION-ELECTRON SYSTEM (eV)
  ---------------------------------------------------
  free  energy   TOTEN  =      -707.80047051 eV

  energy  without entropy=     -707.80047051  energy(sigma->0) =     -707.80047051

 dipolmoment           0.000000      0.000000     -1.229627 electrons x Angstroem
```

With H₂O:

```
       N       E                     dE             d eps       ncg     rms          rms(c)
DAV:   1    -0.725907292835E+03   -0.72591E+03   -0.21909E+01  1824   0.180E+01    0.292E+01
DAV:   2    -0.723935271615E+03    0.19720E+01   -0.20102E+01  1744   0.101E+01    0.826E+00
DAV:   3    -0.723558843422E+03    0.37643E+00   -0.23005E+00  2024   0.514E+00    0.786E+00
DAV:   4    -0.723624613295E+03   -0.65770E-01   -0.84459E-01  1888   0.210E+00    0.446E+00
DAV:   5    -0.723590458859E+03    0.34154E-01   -0.12154E-01  2344   0.104E+00    0.173E+00
DAV:   6    -0.723541859006E+03    0.48600E-01   -0.92286E-02  2272   0.109E+00    0.177E+00
DAV:   7    -0.723549578889E+03   -0.77199E-02   -0.91959E-02  1928   0.533E-01    0.646E-01
DAV:   8    -0.723549918418E+03   -0.33953E-03   -0.84841E-03  2216   0.252E-01    0.513E-01
DAV:   9    -0.723549428346E+03    0.49007E-03   -0.19267E-03  1928   0.153E-01    0.275E-01
DAV:  10    -0.723550181809E+03   -0.75346E-03   -0.23618E-03  1656   0.103E-01    0.130E-01
DAV:  11    -0.723551254643E+03   -0.10728E-02   -0.83048E-04  1816   0.771E-02    0.746E-02
DAV:  12    -0.723552249654E+03   -0.99501E-03   -0.22939E-04  1248   0.496E-02    0.137E-01
DAV:  13    -0.723553411545E+03   -0.11619E-02   -0.39534E-04  1360   0.475E-02    0.844E-02
DAV:  14    -0.723553751129E+03   -0.33958E-03   -0.16744E-04  1352   0.329E-02    0.346E-02
DAV:  15    -0.723554324613E+03   -0.57348E-03   -0.69842E-05  1040   0.310E-02    0.483E-02
DAV:  16    -0.723554896873E+03   -0.57226E-03   -0.13275E-04  1272   0.304E-02    0.309E-02
DAV:  17    -0.723555053951E+03   -0.15708E-03   -0.32882E-05  1048   0.253E-02    0.153E-02
DAV:  18    -0.723555312571E+03   -0.25862E-03   -0.46460E-05   984   0.250E-02    0.308E-02
DAV:  19    -0.723555402050E+03   -0.89478E-04   -0.29771E-05  1040   0.252E-02    0.245E-02
DAV:  20    -0.723555423375E+03   -0.21325E-04   -0.17981E-05   896   0.194E-02
   1 F= -.72355542E+03 E0= -.72355542E+03  d E =-.109311E-72

  FREE ENERGIE OF THE ION-ELECTRON SYSTEM (eV)
  ---------------------------------------------------
  free  energy   TOTEN  =      -723.55542337 eV

  energy  without entropy=     -723.55542337  energy(sigma->0) =     -723.55542337

 dipolmoment           0.000000      0.000000     -0.936427 electrons x Angstroem

 POSITION                                       TOTAL-FORCE (eV/Angst)
 -----------------------------------------------------------------------------------
      0.61653      1.83790     23.22311        -0.029743     -0.055987     -0.041320
     -0.49031      2.93395     23.08778        -0.046526     -0.010429     -0.032409
      0.43476      2.79008     23.33850         0.066284      0.028736      0.072361
     -1.79173     10.92520      8.17519         0.028750     -0.005855      0.068828
      0.27413      8.38264      8.41144         0.037821     -0.066483      0.019913
      4.10169      7.79964      9.10237        -0.065999     -0.012073      0.086142
      1.53962      4.08906      9.29070         0.006859     -0.004437     -0.070113
      1.65272     13.64120      9.93243         0.066355     -0.009066      0.150166
      2.94352      1.79118     10.98274        -0.027981      0.041100     -0.031237
      3.48658      7.23241     10.98074         0.046443     -0.050393     -0.043751
      6.56372      2.21063     11.05311        -0.034219     -0.039633     -0.038667
      3.48392     11.19063     11.61601         0.012426     -0.007442     -0.003114
     -0.03126     11.62990     11.74893        -0.073073     -0.038218     -0.069509
     -0.51967      6.41368     12.00331        -0.029005     -0.029209      0.083807
      2.87064      0.78042     12.76792        -0.037505     -0.037404      0.058272
      6.54560      1.16782     12.83389         0.057946      0.053437      0.009210
      3.17732     10.18097     13.37555        -0.055786      0.059451      0.061762
      3.80056      5.05162     13.44386         0.024613      0.081405      0.083938
     -0.25688     10.48138     13.45462        -0.022541     -0.162946      0.245843
     -2.05518     13.16767     14.28383        -0.071254      0.001434      0.166590
      1.34272      7.84570     14.77747         0.028102      0.045939      0.143417
      0.72564      3.42809     15.26566        -0.050184     -0.017716      0.255228
      0.95040     13.99258     16.23243        -0.025854      0.015231      0.247280
      4.79980     10.13512     16.84212         0.075086      0.030800      0.182641
      2.86056      5.37426     16.99481        -0.047244      0.082579      0.225608
     -0.63646      5.90986     17.18000        -0.008485      0.044934     -0.006542
      6.26653      1.15232     18.05644        -0.056538      0.141570      0.094992
      2.77695      1.44291     18.37684        -0.031489     -0.018740     -0.105930
      3.11710      6.03490     18.94088        -0.029420      0.069337     -0.022645
     -0.37753      6.67766     19.07073         0.064527     -0.059868      0.081270
      3.20873     11.70650     19.25690        -0.015681      0.144152     -0.033010
     -0.40360     11.24381     19.28322        -0.069995      0.039298     -0.023959
      6.50836      1.86706     19.98761         0.007259     -0.127279      0.078510
      3.02738      2.23011     20.25941         0.068759     -0.063053      0.046401
      1.66578      8.04243     21.27002        -0.017373     -0.011544     -0.099821
     -0.32207     11.85240     21.24824        -0.013574     -0.105676      0.089021
      3.36562     12.26677     21.22970         0.073598     -0.062910      0.087289
      4.95236      4.25541     22.00849         0.012444     -0.070536      0.009992
     -1.83227     14.25667     23.16573        -0.020217     -0.071339      0.017593
      2.35275     10.68132      8.65002        -0.004016     -0.042092     -0.075371
      4.99598      7.76072     14.62677         0.019732     -0.039870     -0.157786
     -1.91372     13.35512     17.34438        -0.026999      0.002973     -0.084587
      4.87044      7.58162     21.44787         0.022275     -0.013853      0.026372
     -1.36203      9.29619      9.65207         0.012094      0.084225     -0.015921
      1.34264      3.39043     11.36236         0.047445     -0.050643      0.071069
      4.71803      5.29323     11.43922         0.014678      0.078727     -0.026688
      1.87428     12.88141     11.97953         0.003939      0.046074     -0.051518
     -1.98471     14.18757     12.34420         0.015596      0.048471     -0.091424
      1.31512      8.92284     12.84022        -0.026035      0.032360     -0.109741
      0.90337      4.20379     17.31404         0.036836     -0.113024     -0.226017
      1.44507     14.44948     18.34901         0.001483     -0.048085     -0.174272
      1.63788      7.84723     19.12353         0.018837      0.133576     -0.054939
      4.78507     10.02768     18.99127         0.042239     -0.114217     -0.106700
      4.88956      3.57767     19.95078        -0.023977      0.050211     -0.108677
     -1.87893     13.57770     21.13263        -0.015095      0.122129     -0.132538
      4.42302      2.59566     15.41478         0.002389      0.022847     -0.162545
      1.36226     10.61652     16.45964        -0.004591     -0.057570     -0.077846
      1.29950      4.73695     21.55983        -0.006231      0.002084     -0.010774
      4.56798      0.15341     22.57981        -0.007452      0.027703     -0.008764
     -0.34755     12.52462      9.17391         0.006588     -0.019428      0.050055
      2.83156     13.58187     14.84112         0.049403     -0.002095     -0.063546
      0.75449      6.33713      9.52670         0.032491      0.044384     -0.070434
      1.14998      5.44650     13.81436        -0.009213      0.063939     -0.381460
 -----------------------------------------------------------------------------------
    total drift:                               -0.022907      0.004199     -0.022851
```

For H₂O alone:

```
  FREE ENERGIE OF THE ION-ELECTRON SYSTEM (eV)
  ---------------------------------------------------
  free  energy   TOTEN  =       -15.06444121 eV

  energy  without entropy=      -15.06444121  energy(sigma->0) =      -15.06444121
```

So E = −723.5554 − (−707.8005) − (−15.0644) = −0.691 eV, against PET-MAD's −0.658. The largest force on the molecule's atoms is 0.10 eV/Å.

With CO₂:

```
       N       E                     dE             d eps       ncg     rms          rms(c)
DAV:   1    -0.734344600416E+03   -0.73434E+03   -0.19678E+00  2320   0.136E+01    0.289E+00
DAV:   2    -0.733523511446E+03    0.82109E+00   -0.81368E-01  2064   0.626E+00    0.111E+00
DAV:   3    -0.733395342737E+03    0.12817E+00   -0.46923E-01  2112   0.318E+00    0.817E-01
DAV:   4    -0.733388246189E+03    0.70965E-02   -0.32189E-01  1920   0.126E+00    0.501E-01
DAV:   5    -0.733385976641E+03    0.22695E-02   -0.55776E-02  1960   0.529E-01    0.399E-01
DAV:   6    -0.733381579263E+03    0.43974E-02   -0.65968E-03  2000   0.276E-01    0.343E-01
DAV:   7    -0.733374797430E+03    0.67818E-02   -0.30642E-03  1984   0.368E-01    0.167E-01
DAV:   8    -0.733371192166E+03    0.36053E-02   -0.86761E-03  2016   0.525E-01    0.192E-01
DAV:   9    -0.733372367340E+03   -0.11752E-02   -0.12656E-02  1720   0.189E-01    0.163E-01
DAV:  10    -0.733372449242E+03   -0.81902E-04   -0.67099E-04  1728   0.773E-02    0.182E-01
DAV:  11    -0.733372470211E+03   -0.20969E-04   -0.39975E-05   992   0.286E-02
   1 F= -.73337247E+03 E0= -.73337247E+03  d E =-.184489E-12

  FREE ENERGIE OF THE ION-ELECTRON SYSTEM (eV)
  ---------------------------------------------------
  free  energy   TOTEN  =      -733.37247021 eV

  energy  without entropy=     -733.37247021  energy(sigma->0) =     -733.37247021

 dipolmoment           0.000000      0.000000     -1.121011 electrons x Angstroem

 POSITION                                       TOTAL-FORCE (eV/Angst)
 -----------------------------------------------------------------------------------
     -0.38665      2.61056     24.46127        -0.046441     -0.010975     -0.157625
      0.49058      3.33357     24.23089         0.181130      0.107303      0.012589
      5.89431      1.90269     24.71610        -0.133650     -0.115120      0.070998
     -1.79173     10.92520      8.17519         0.023928      0.005448      0.085033
      0.27413      8.38264      8.41144         0.044649     -0.059635      0.032145
      4.10169      7.79964      9.10237        -0.069208     -0.006077      0.095937
      1.53962      4.08906      9.29070         0.007007      0.003679     -0.066658
      1.65272     13.64120      9.93243         0.067228     -0.015556      0.151505
      2.94352      1.79118     10.98274        -0.025218      0.043013     -0.022488
      3.48658      7.23241     10.98074         0.043931     -0.044998     -0.034189
      6.56372      2.21063     11.05311        -0.036707     -0.036801     -0.030631
      3.48392     11.19063     11.61601         0.015397     -0.014208      0.000627
     -0.03126     11.62990     11.74893        -0.073326     -0.046462     -0.060653
     -0.51967      6.41368     12.00331        -0.029108     -0.021971      0.092351
      2.87064      0.78042     12.76792        -0.035697     -0.038426      0.056184
      6.54560      1.16782     12.83389         0.057808      0.050191      0.009832
      3.17732     10.18097     13.37555        -0.055626      0.058363      0.058493
      3.80056      5.05162     13.44386         0.025809      0.090300      0.082230
     -0.25688     10.48138     13.45462        -0.022159     -0.161696      0.236422
     -2.05518     13.16767     14.28383        -0.073672     -0.000049      0.154100
      1.34272      7.84570     14.77747         0.028737      0.044105      0.131498
      0.72564      3.42809     15.26566        -0.044509     -0.010565      0.255723
      0.95040     13.99258     16.23243        -0.026424      0.027925      0.244249
      4.79980     10.13512     16.84212         0.099926      0.018278      0.226843
      2.86056      5.37426     16.99481        -0.052867      0.092662      0.207680
     -0.63646      5.90986     17.18000         0.002737      0.046929     -0.029327
      6.26653      1.15232     18.05644        -0.041806      0.132759     -0.035241
      2.77695      1.44291     18.37684        -0.033718      0.027812     -0.119502
      3.11710      6.03490     18.94088        -0.066564      0.033839      0.014687
     -0.37871      6.66434     19.07534         0.067540     -0.082895      0.097429
      3.20227     11.68576     19.25824        -0.005621      0.136326     -0.042247
     -0.38806     11.27124     19.28250        -0.082684      0.043900     -0.023890
      6.49787      1.88299     19.97810        -0.016991     -0.122656      0.092216
      3.03761      2.24371     20.25312         0.081791     -0.072920      0.014705
      1.65628      7.96934     21.29839        -0.022794     -0.038137     -0.076785
     -0.32582     11.94931     21.22565        -0.028750     -0.126408      0.093509
      3.35638     12.28904     21.21805         0.099856     -0.075772      0.068618
      5.00703      4.25162     21.99005        -0.009330     -0.037090      0.046364
     -1.87114     14.50078     22.99474         0.004876     -0.073057      0.035062
      2.35275     10.68132      8.65002         0.000216     -0.040725     -0.070204
      4.99598      7.76072     14.62677         0.019754     -0.039061     -0.167019
     -1.91372     13.35512     17.34438        -0.040366      0.000226     -0.096456
      4.87162      7.57029     21.45699         0.017524     -0.018658     -0.006980
     -1.36203      9.29619      9.65207         0.010330      0.083939      0.002570
      1.34264      3.39043     11.36236         0.046738     -0.053772      0.075369
      4.71803      5.29323     11.43922         0.014014      0.075426     -0.015075
      1.87428     12.88141     11.97953         0.001295      0.044937     -0.038247
     -1.98471     14.18757     12.34420         0.015158      0.043017     -0.082953
      1.31512      8.92284     12.84022        -0.028218      0.028015     -0.102535
      0.90337      4.20379     17.31404         0.035414     -0.107217     -0.248125
      1.44507     14.44948     18.34901         0.020453     -0.065638     -0.172159
      1.63148      7.83443     19.14428         0.017077      0.136260     -0.046293
      4.80762     10.03531     18.99507         0.015088     -0.134857     -0.115211
      4.89315      3.59725     19.92831        -0.002154      0.049476     -0.073557
     -1.91942     13.64657     21.03811        -0.034300      0.145154     -0.051779
      4.42302      2.59566     15.41478         0.003654      0.025207     -0.180813
      1.36226     10.61652     16.45964        -0.005877     -0.065960     -0.091580
      1.23984      4.64006     21.56529        -0.016348      0.006496     -0.014633
      4.55837      0.15309     22.53261         0.006560      0.070734      0.029530
     -0.34755     12.52462      9.17391        -0.055070     -0.060451      0.049921
      2.83156     13.58187     14.84112         0.102055     -0.011827     -0.099012
      0.75449      6.33713      9.52670         0.039886      0.058087     -0.061609
      1.14998      5.44650     13.81436        -0.002363      0.079833     -0.390941
 -----------------------------------------------------------------------------------
    total drift:                               -0.026999      0.003097     -0.153809
```

For CO₂ alone:

```
  FREE ENERGIE OF THE ION-ELECTRON SYSTEM (eV)
  ---------------------------------------------------
  free  energy   TOTEN  =       -25.19075556 eV

  energy  without entropy=      -25.19075556  energy(sigma->0) =      -25.19075556
```

So E = −733.3725 − (−707.8005) − (−25.1908) = −0.381 eV, against PET-MAD's −0.530. The largest force on the molecule's atoms is 0.21 eV/Å.

With NH₃:

```
       N       E                     dE             d eps       ncg     rms          rms(c)
DAV:   1    -0.728523316225E+03   -0.72852E+03   -0.80339E-04  1456   0.118E-01    0.308E-01
DAV:   2    -0.728523131265E+03    0.18496E-03   -0.30044E-04  1304   0.870E-02    0.300E-01
DAV:   3    -0.728523107232E+03    0.24033E-04   -0.20004E-04  1264   0.397E-02    0.913E-02
DAV:   4    -0.728523111549E+03   -0.43166E-05   -0.44956E-05   872   0.289E-02    0.556E-02
DAV:   5    -0.728523112727E+03   -0.11782E-05   -0.13736E-05   792   0.207E-02    0.117E-02
DAV:   6    -0.728523113464E+03   -0.73666E-06   -0.79924E-06   784   0.145E-02    0.502E-03
DAV:   7    -0.728523114742E+03   -0.12779E-05   -0.51612E-06   752   0.921E-03    0.562E-03
DAV:   8    -0.728523115558E+03   -0.81635E-06   -0.34164E-06   752   0.990E-03
   1 F= -.72852312E+03 E0= -.72852312E+03  d E =-.642905E-32

  FREE ENERGIE OF THE ION-ELECTRON SYSTEM (eV)
  ---------------------------------------------------
  free  energy   TOTEN  =      -728.52311556 eV

  energy  without entropy=     -728.52311556  energy(sigma->0) =     -728.52311556

 dipolmoment           0.000000      0.000000     -1.187397 electrons x Angstroem

 POSITION                                       TOTAL-FORCE (eV/Angst)
 -----------------------------------------------------------------------------------
      1.85011      2.12377     23.49405        -0.021396     -0.031377     -0.038651
      3.07260      3.21311     23.65759         0.058457      0.023784     -0.038845
      1.90685      3.09608     24.79829        -0.002197      0.001783      0.103703
      2.07691      3.07028     23.80161        -0.033938      0.000925     -0.036101
     -1.79173     10.92520      8.17519         0.028565     -0.006003      0.069314
      0.27413      8.38264      8.41144         0.038032     -0.066823      0.021695
      4.10169      7.79964      9.10237        -0.065834     -0.012105      0.086691
      1.53962      4.08906      9.29070         0.006929     -0.003388     -0.069222
      1.65272     13.64120      9.93243         0.066190     -0.008741      0.149899
      2.94352      1.79118     10.98274        -0.027873      0.042121     -0.031199
      3.48658      7.23241     10.98074         0.046806     -0.050056     -0.044230
      6.56372      2.21063     11.05311        -0.034123     -0.038207     -0.038661
      3.48392     11.19063     11.61601         0.012451     -0.007708     -0.003315
     -0.03126     11.62990     11.74893        -0.072647     -0.038972     -0.069728
     -0.51967      6.41368     12.00331        -0.029312     -0.029239      0.083734
      2.87064      0.78042     12.76792        -0.037321     -0.036872      0.058269
      6.54560      1.16782     12.83389         0.058012      0.054308      0.009233
      3.17732     10.18097     13.37555        -0.055456      0.059394      0.061047
      3.80056      5.05162     13.44386         0.024240      0.081636      0.083774
     -0.25688     10.48138     13.45462        -0.022849     -0.162430      0.244840
     -2.05518     13.16767     14.28383        -0.071500      0.002142      0.162073
      1.34272      7.84570     14.77747         0.028463      0.044243      0.142867
      0.72564      3.42809     15.26566        -0.055138     -0.012178      0.264272
      0.95040     13.99258     16.23243        -0.041271      0.024528      0.253399
      4.79980     10.13512     16.84212         0.084042      0.030046      0.213811
      2.86056      5.37426     16.99481        -0.037278      0.082873      0.228416
     -0.63646      5.90986     17.18000        -0.019126      0.052706     -0.045268
      6.26653      1.15232     18.05644        -0.055486      0.088107     -0.019491
      2.77695      1.44291     18.37684        -0.029984      0.032368     -0.105683
      3.11710      6.03490     18.94088        -0.078592      0.064421      0.001010
     -0.38039      6.69658     19.06133         0.069599     -0.055989      0.080522
      3.20693     11.70393     19.25766         0.008637      0.156166     -0.019869
     -0.39582     11.25526     19.28295        -0.073953      0.040920     -0.034311
      6.49442      1.86001     19.98486        -0.001759     -0.104188      0.110121
      3.01113      2.23758     20.25923         0.080225     -0.056060      0.065854
      1.66348      8.02731     21.27404        -0.025510     -0.026942     -0.076186
     -0.31576     11.89264     21.23787         0.012509     -0.127114      0.109394
      3.37494     12.30111     21.21977         0.062715     -0.085632      0.079243
      5.03066      4.21137     22.02639        -0.040575     -0.042268      0.021438
     -1.83807     14.38061     23.08806        -0.009275     -0.094435      0.035778
      2.35275     10.68132      8.65002        -0.004867     -0.042702     -0.069541
      4.99598      7.76072     14.62677         0.020258     -0.037902     -0.158007
     -1.91372     13.35512     17.34438        -0.033288     -0.000185     -0.087807
      4.85255      7.54455     21.44043         0.015978     -0.014874      0.009920
     -1.36203      9.29619      9.65207         0.012265      0.084448     -0.016525
      1.34264      3.39043     11.36236         0.047131     -0.051470      0.070222
      4.71803      5.29323     11.43922         0.014874      0.078746     -0.027475
      1.87428     12.88141     11.97953         0.003597      0.046126     -0.051721
     -1.98471     14.18757     12.34420         0.015348      0.046350     -0.089031
      1.31512      8.92284     12.84022        -0.025899      0.033555     -0.109595
      0.90337      4.20379     17.31404         0.043226     -0.118823     -0.215608
      1.44507     14.44948     18.34901         0.033963     -0.066766     -0.175195
      1.64383      7.85456     19.12632         0.027695      0.114837     -0.062295
      4.79541     10.03203     18.99322         0.021182     -0.116672     -0.099235
      4.88794      3.57620     19.96417        -0.031427      0.058176     -0.112174
     -1.87285     13.61768     21.08941        -0.027653      0.148837     -0.135896
      4.42302      2.59566     15.41478         0.003241      0.020946     -0.163117
      1.36226     10.61652     16.45964        -0.004290     -0.053737     -0.079003
      1.16664      4.71118     21.52366         0.020419     -0.034656     -0.017353
      4.62164      0.21105     22.54186         0.025880      0.028610     -0.016876
     -0.34755     12.52462      9.17391         0.005969     -0.021255      0.051596
      2.83156     13.58187     14.84112         0.049409     -0.000425     -0.064590
      0.75449      6.33713      9.52670         0.032505      0.045327     -0.068405
      1.14998      5.44650     13.81436        -0.008994      0.067765     -0.381928
 -----------------------------------------------------------------------------------
    total drift:                               -0.024788      0.002571      0.012713
```

For NH₃ alone:

```
  FREE ENERGIE OF THE ION-ELECTRON SYSTEM (eV)
  ---------------------------------------------------
  free  energy   TOTEN  =       -20.19720939 eV

  energy  without entropy=      -20.19720939  energy(sigma->0) =      -20.19720939
```

So E = −728.5231 − (−707.8005) − (−20.1972) = −0.525 eV, against PET-MAD's −0.526. The largest force on the molecule's atoms is 0.10 eV/Å.

### Result

| Molecule | PET-MAD (eV) | DFT at that geometry, where checked (eV) | Closest contacts (Å) |
| --- | --- | --- | --- |
| H₂O | −0.66 | −0.69 | H–S 2.29, O–Rb 2.78 |
| CO₂ | −0.53 | −0.38 | O–Rb 3.06, C–S 3.45 |
| NH₃ | −0.53 | −0.53 | H–S 2.53, N–Rb 2.95 |
| CO | −0.20 |  | C–Rb 3.29, O–S 3.82 |
| H₂O, split | 0.83 |  | H–S 1.35, O–S 1.82 |

DFT differs from PET-MAD by −0.03, +0.15 and 0.00 eV. The largest in size, 0.15 eV, is taken as PET-MAD's error bar for the molecules that were checked.

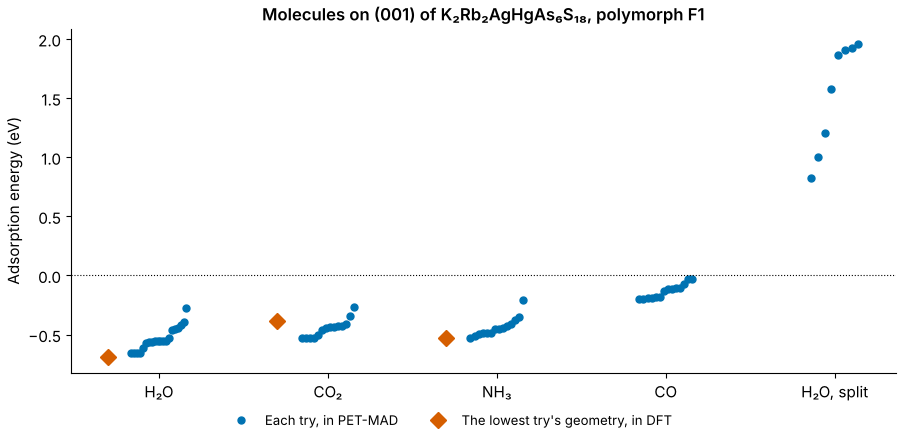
The adsorption energy at the end of each try that counts. Below zero the molecule is bound.

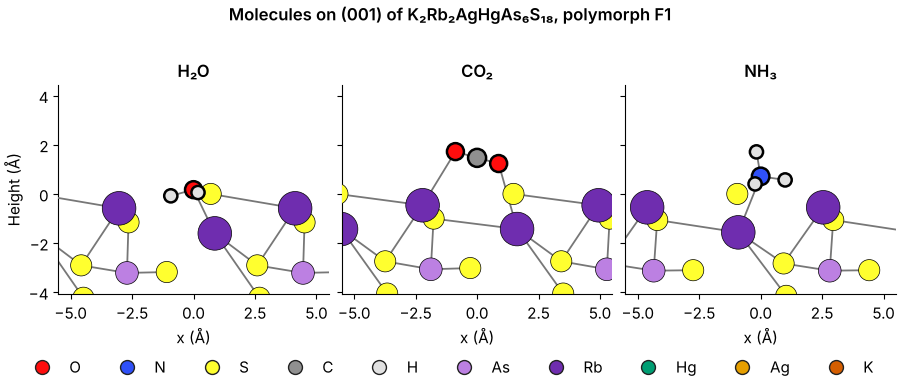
The geometries of the most strongly bound molecules in PET-MAD, seen along y, with a slice of the slab 7.2 Å deep. The molecule's atoms have heavy outlines and are drawn in front, and heights are from the face's outermost atom, which can lie outside the slice.

### Limits

These are static energies at 0 K for one molecule in each cell, with no zero-point energy or entropy. No barrier to splitting was calculated, and a search from random starts can miss the lowest site. Molecules with a spin, such as O₂, were left out, as PET-MAD has none. CO₂ was only started straight, and its lowest try stayed nearly so. Bent and bonded to the face, it might bind far more strongly. Spin–orbit coupling is left out, though it is strong in Hg.
